# Simulated properties of BaMgZnCd2O5, polymorph F1 (part 2 of 3)

The nominal charges in BaMgZnCd2O5 are Ba +2, Mg +2, Zn +2, Cd +2 and O -2. A structure search gave the polymorphs and their orderings their names. “The learned potential” is the interatomic potential of that search. PET-MAD and PET-OMat are open learned potentials, and are named wherever they're used. Our DFT code, like VASP, is a plane-wave DFT code. These logs supplement a report on the compound, whose other calculations supply the inputs that aren't derived here.

## Molecular dynamics of BaMgZnCd2O5, polymorph F1

Classical molecular dynamics in a learned interatomic potential, by velocity Verlet with stochastic rescaling of the velocities and of the cell, which sample the constant-temperature, constant-pressure ensemble. It asks whether the structure survives heat, where it melts, and how its atoms move. The nuclei are classical, which overstates the heat capacity and the expansion of light or stiffly bound atoms near room temperature, and understates their motion. The potential has no explicit electrons. The runs last tens of picoseconds in small boxes, so surviving them shows that nothing happens quickly, and says nothing of slow decomposition.

Polymorph F1 has several orderings. Those run were F1-1 (78%) and F1-18 (22%), with the shares that they stand for at 300 K, by which the averages are weighted. No run is long enough for the orderings to come to equilibrium, so each keeps the one that it began with unless atoms are seen to move.

### Ordering F1-1

#### The box

Relaxed again in the learned potential, the cell has 20 atoms, with a = 3.455, b = 4.484 and c = 17.403 Å, α = 90.0°, β = 84.3° and γ = 90.0°. Its volume is 13.413 Å³ per atom, 0.6% less than in r²SCAN+rVV10. This is the smallest cell with its shortest edges, and all directions below refer to it.

| Atom | Element | x | y | z |
| --- | --- | --- | --- | --- |
| 1 | O | 0.7759 | 0.2571 | 0.4482 |
| 2 | O | 0.3186 | 0.7573 | 0.3628 |
| 3 | O | 0.6814 | 0.2573 | 0.6372 |
| 4 | O | 0.2241 | 0.7571 | 0.5518 |
| 5 | O | 0.5555 | 0.2664 | 0.8889 |
| 6 | O | 0.6160 | 0.7595 | 0.7681 |
| 7 | O | 0.9693 | 0.2683 | 0.0615 |
| 8 | O | 0.0307 | 0.7683 | 0.9385 |
| 9 | O | 0.3840 | 0.2595 | 0.2319 |
| 10 | O | 0.4445 | 0.7664 | 0.1111 |
| 11 | Mg | 0.5584 | 0.7505 | 0.8833 |
| 12 | Mg | 0.4416 | 0.2505 | 0.1167 |
| 13 | Zn | 0.0259 | 0.2471 | 0.9482 |
| 14 | Zn | 0.9741 | 0.7471 | 0.0518 |
| 15 | Cd | 0.3206 | 0.2570 | 0.3588 |
| 16 | Cd | 0.7740 | 0.7571 | 0.4520 |
| 17 | Cd | 0.2260 | 0.2571 | 0.5480 |
| 18 | Cd | 0.6794 | 0.7570 | 0.6412 |
| 19 | Ba | 0.1187 | 0.2557 | 0.7626 |
| 20 | Ba | 0.8813 | 0.7557 | 0.2374 |

It was repeated 4×3×1 times, which gives 240 atoms and a box 13.5 Å wide at its narrowest. The time step was 2 fs, set by the lightest atom.

#### Heating until it flows

Three independent runs began at 100 K and were heated at 20 K/ps at zero pressure, with the cell free to change size and shape. The first run's table has every element. Each row is a mean over 2 ps. An element's order is the projection of its 20 strongest Bragg amplitudes on those of the crystal at rest, Re Σ F(hkl) F₀(hkl)* / Σ |F₀(hkl)|². Vibration lowers it gently, and melting takes it to 0. Its move is the mean squared shift, in Å², of its atoms' mean positions since two rows before. The order counts as lost from where its mean over the atoms stays under 0.25, which sliding layers or turning groups can bring about too. The box flows from where every element's move stays over 1.5 Å².

| T (K) | Enthalpy (meV/atom) | V (Å³/atom) | O order | Mg order | Zn order | Cd order | Ba order | Mean order | O move | Mg move | Zn move | Cd move | Ba move |
| --- | --- | --- | --- | --- | --- | --- | --- | --- | --- | --- | --- | --- | --- |
| 120 | 0.0 | 13.481 | 0.99 | 1.00 | 0.99 | 0.99 | 0.99 | 0.99 | 0.00 | 0.00 | 0.00 | 0.00 | 0.00 |
| 160 | 11.5 | 13.487 | 0.98 | 0.99 | 0.99 | 0.99 | 0.99 | 0.99 | 0.00 | 0.00 | 0.00 | 0.00 | 0.00 |
| 200 | 20.7 | 13.511 | 0.97 | 0.99 | 0.99 | 0.99 | 0.99 | 0.98 | 0.00 | 0.00 | 0.00 | 0.00 | 0.00 |
| 240 | 32.4 | 13.533 | 0.97 | 0.99 | 0.99 | 0.99 | 0.98 | 0.98 | 0.00 | 0.00 | 0.00 | 0.00 | 0.00 |
| 280 | 42.5 | 13.570 | 0.96 | 0.99 | 0.98 | 0.98 | 0.98 | 0.97 | 0.00 | 0.00 | 0.00 | 0.00 | 0.00 |
| 320 | 53.0 | 13.561 | 0.96 | 0.99 | 0.98 | 0.98 | 0.98 | 0.97 | 0.00 | 0.00 | 0.00 | 0.00 | 0.00 |
| 360 | 66.8 | 13.608 | 0.95 | 0.98 | 0.98 | 0.98 | 0.98 | 0.97 | 0.00 | 0.00 | 0.00 | 0.00 | 0.00 |
| 400 | 69.5 | 13.616 | 0.95 | 0.98 | 0.98 | 0.98 | 0.98 | 0.96 | 0.00 | 0.00 | 0.00 | 0.00 | 0.00 |
| 440 | 83.9 | 13.612 | 0.94 | 0.98 | 0.98 | 0.97 | 0.97 | 0.96 | 0.00 | 0.00 | 0.00 | 0.00 | 0.00 |
| 480 | 99.1 | 13.689 | 0.94 | 0.98 | 0.97 | 0.97 | 0.97 | 0.95 | 0.00 | 0.00 | 0.00 | 0.00 | 0.00 |
| 520 | 106.4 | 13.679 | 0.93 | 0.98 | 0.97 | 0.97 | 0.96 | 0.95 | 0.00 | 0.00 | 0.00 | 0.00 | 0.00 |
| 560 | 117.6 | 13.756 | 0.93 | 0.97 | 0.97 | 0.97 | 0.96 | 0.95 | 0.00 | 0.00 | 0.00 | 0.00 | 0.00 |
| 600 | 130.6 | 13.764 | 0.92 | 0.97 | 0.96 | 0.97 | 0.96 | 0.94 | 0.00 | 0.00 | 0.00 | 0.00 | 0.00 |
| 640 | 142.9 | 13.737 | 0.91 | 0.97 | 0.96 | 0.95 | 0.96 | 0.94 | 0.00 | 0.00 | 0.00 | 0.00 | 0.00 |
| 680 | 150.7 | 13.782 | 0.91 | 0.97 | 0.96 | 0.96 | 0.96 | 0.94 | 0.00 | 0.00 | 0.00 | 0.00 | 0.00 |
| 720 | 161.0 | 13.797 | 0.91 | 0.97 | 0.96 | 0.96 | 0.96 | 0.93 | 0.00 | 0.00 | 0.00 | 0.00 | 0.00 |
| 760 | 176.4 | 13.842 | 0.89 | 0.97 | 0.96 | 0.96 | 0.95 | 0.92 | 0.00 | 0.00 | 0.00 | 0.00 | 0.00 |
| 800 | 182.5 | 13.833 | 0.89 | 0.97 | 0.95 | 0.95 | 0.95 | 0.92 | 0.00 | 0.00 | 0.00 | 0.00 | 0.00 |
| 840 | 191.1 | 13.867 | 0.89 | 0.96 | 0.95 | 0.95 | 0.95 | 0.92 | 0.00 | 0.00 | 0.00 | 0.00 | 0.00 |
| 880 | 196.1 | 13.870 | 0.89 | 0.96 | 0.95 | 0.95 | 0.94 | 0.92 | 0.00 | 0.00 | 0.00 | 0.00 | 0.00 |
| 920 | 215.4 | 13.998 | 0.88 | 0.96 | 0.95 | 0.94 | 0.94 | 0.91 | 0.00 | 0.00 | 0.00 | 0.00 | 0.00 |
| 960 | 232.7 | 13.958 | 0.86 | 0.95 | 0.95 | 0.93 | 0.94 | 0.90 | 0.00 | 0.00 | 0.00 | 0.00 | 0.00 |
| 1000 | 250.7 | 14.062 | 0.86 | 0.96 | 0.94 | 0.93 | 0.93 | 0.90 | 0.00 | 0.00 | 0.00 | 0.00 | 0.00 |
| 1040 | 251.2 | 14.042 | 0.86 | 0.96 | 0.94 | 0.93 | 0.92 | 0.90 | 0.00 | 0.00 | 0.00 | 0.00 | 0.00 |
| 1080 | 257.6 | 14.055 | 0.86 | 0.95 | 0.94 | 0.93 | 0.93 | 0.90 | 0.00 | 0.00 | 0.00 | 0.00 | 0.00 |
| 1120 | 280.2 | 14.104 | 0.84 | 0.95 | 0.93 | 0.92 | 0.92 | 0.88 | 0.00 | 0.00 | 0.00 | 0.00 | 0.00 |
| 1160 | 278.6 | 14.091 | 0.84 | 0.95 | 0.93 | 0.92 | 0.94 | 0.89 | 0.00 | 0.00 | 0.00 | 0.00 | 0.00 |
| 1200 | 294.3 | 14.113 | 0.84 | 0.96 | 0.94 | 0.91 | 0.94 | 0.89 | 0.00 | 0.00 | 0.00 | 0.00 | 0.00 |
| 1240 | 306.3 | 14.124 | 0.83 | 0.95 | 0.92 | 0.91 | 0.93 | 0.88 | 0.00 | 0.00 | 0.00 | 0.00 | 0.00 |
| 1280 | 317.1 | 14.135 | 0.83 | 0.94 | 0.92 | 0.91 | 0.92 | 0.88 | 0.00 | 0.00 | 0.00 | 0.00 | 0.00 |
| 1320 | 319.5 | 14.153 | 0.83 | 0.94 | 0.92 | 0.91 | 0.92 | 0.87 | 0.00 | 0.00 | 0.00 | 0.00 | 0.00 |
| 1360 | 331.0 | 14.171 | 0.82 | 0.94 | 0.92 | 0.91 | 0.92 | 0.87 | 0.00 | 0.00 | 0.00 | 0.00 | 0.00 |
| 1400 | 356.4 | 14.228 | 0.80 | 0.94 | 0.90 | 0.90 | 0.91 | 0.86 | 0.00 | 0.00 | 0.01 | 0.00 | 0.00 |
| 1440 | 356.6 | 14.342 | 0.79 | 0.93 | 0.91 | 0.89 | 0.91 | 0.85 | 0.00 | 0.00 | 0.01 | 0.00 | 0.00 |
| 1480 | 375.3 | 14.323 | 0.79 | 0.93 | 0.90 | 0.89 | 0.90 | 0.85 | 0.00 | 0.00 | 0.00 | 0.00 | 0.00 |
| 1520 | 388.9 | 14.305 | 0.78 | 0.94 | 0.91 | 0.89 | 0.91 | 0.84 | 0.00 | 0.00 | 0.00 | 0.00 | 0.01 |
| 1560 | 399.1 | 14.387 | 0.78 | 0.93 | 0.91 | 0.88 | 0.90 | 0.84 | 0.00 | 0.01 | 0.00 | 0.00 | 0.00 |
| 1600 | 404.7 | 14.353 | 0.77 | 0.93 | 0.90 | 0.88 | 0.91 | 0.83 | 0.01 | 0.00 | 0.00 | 0.00 | 0.01 |
| 1640 | 419.7 | 14.419 | 0.76 | 0.92 | 0.89 | 0.88 | 0.88 | 0.83 | 0.00 | 0.01 | 0.01 | 0.00 | 0.01 |
| 1680 | 417.9 | 14.432 | 0.76 | 0.91 | 0.89 | 0.88 | 0.90 | 0.83 | 0.01 | 0.00 | 0.00 | 0.01 | 0.01 |
| 1720 | 421.9 | 14.451 | 0.77 | 0.92 | 0.90 | 0.88 | 0.89 | 0.83 | 0.01 | 0.01 | 0.01 | 0.01 | 0.00 |
| 1760 | 440.4 | 14.539 | 0.75 | 0.92 | 0.89 | 0.86 | 0.89 | 0.82 | 0.00 | 0.00 | 0.01 | 0.00 | 0.01 |
| 1800 | 462.8 | 14.586 | 0.75 | 0.91 | 0.88 | 0.85 | 0.87 | 0.81 | 0.00 | 0.01 | 0.01 | 0.00 | 0.00 |
| 1840 | 476.8 | 14.592 | 0.73 | 0.90 | 0.88 | 0.86 | 0.89 | 0.81 | 0.00 | 0.00 | 0.01 | 0.01 | 0.01 |
| 1880 | 490.5 | 14.645 | 0.73 | 0.92 | 0.86 | 0.85 | 0.88 | 0.80 | 0.01 | 0.01 | 0.01 | 0.01 | 0.01 |
| 1920 | 507.9 | 14.700 | 0.70 | 0.91 | 0.86 | 0.84 | 0.87 | 0.78 | 0.01 | 0.01 | 0.01 | 0.01 | 0.01 |
| 1960 | 525.3 | 14.806 | 0.70 | 0.91 | 0.87 | 0.83 | 0.89 | 0.78 | 0.01 | 0.01 | 0.01 | 0.01 | 0.01 |
| 2000 | 511.3 | 14.706 | 0.70 | 0.91 | 0.87 | 0.84 | 0.86 | 0.78 | 0.01 | 0.01 | 0.01 | 0.01 | 0.01 |
| 2040 | 534.9 | 14.832 | 0.69 | 0.90 | 0.88 | 0.82 | 0.85 | 0.77 | 0.01 | 0.01 | 0.01 | 0.01 | 0.01 |
| 2080 | 554.2 | 14.786 | 0.67 | 0.90 | 0.86 | 0.82 | 0.86 | 0.76 | 0.01 | 0.01 | 0.01 | 0.01 | 0.01 |
| 2120 | 572.7 | 14.906 | 0.69 | 0.88 | 0.84 | 0.81 | 0.86 | 0.77 | 0.01 | 0.01 | 0.01 | 0.01 | 0.01 |
| 2160 | 584.8 | 14.999 | 0.66 | 0.87 | 0.85 | 0.81 | 0.84 | 0.75 | 0.01 | 0.01 | 0.01 | 0.01 | 0.02 |
| 2200 | 597.0 | 14.989 | 0.66 | 0.88 | 0.85 | 0.79 | 0.84 | 0.74 | 0.01 | 0.02 | 0.02 | 0.01 | 0.02 |
| 2240 | 610.3 | 15.016 | 0.63 | 0.89 | 0.84 | 0.78 | 0.84 | 0.73 | 0.01 | 0.01 | 0.01 | 0.02 | 0.01 |
| 2280 | 591.5 | 14.959 | 0.65 | 0.87 | 0.81 | 0.82 | 0.85 | 0.74 | 0.02 | 0.02 | 0.02 | 0.02 | 0.02 |
| 2320 | 622.0 | 14.983 | 0.65 | 0.87 | 0.84 | 0.80 | 0.84 | 0.74 | 0.01 | 0.01 | 0.02 | 0.02 | 0.02 |
| 2360 | 682.1 | 15.464 | 0.58 | 0.86 | 0.77 | 0.74 | 0.80 | 0.68 | 0.03 | 0.02 | 0.03 | 0.02 | 0.02 |
| 2400 | 676.3 | 15.206 | 0.59 | 0.86 | 0.81 | 0.77 | 0.82 | 0.70 | 0.02 | 0.02 | 0.02 | 0.02 | 0.03 |
| 2440 | 685.9 | 15.268 | 0.59 | 0.87 | 0.79 | 0.76 | 0.81 | 0.69 | 0.03 | 0.02 | 0.02 | 0.03 | 0.02 |
| 2480 | 731.7 | 15.575 | 0.55 | 0.82 | 0.77 | 0.71 | 0.78 | 0.66 | 0.02 | 0.03 | 0.02 | 0.03 | 0.03 |
| 2520 | 684.3 | 15.279 | 0.59 | 0.86 | 0.76 | 0.74 | 0.79 | 0.68 | 0.02 | 0.03 | 0.04 | 0.02 | 0.03 |
| 2560 | 698.5 | 15.298 | 0.59 | 0.82 | 0.77 | 0.76 | 0.79 | 0.69 | 0.04 | 0.05 | 0.06 | 0.04 | 0.05 |
| 2600 | 754.2 | 15.624 | 0.49 | 0.80 | 0.73 | 0.66 | 0.76 | 0.60 | 0.05 | 0.04 | 0.04 | 0.06 | 0.05 |
| 2640 | 738.0 | 15.486 | 0.54 | 0.83 | 0.77 | 0.68 | 0.77 | 0.64 | 0.05 | 0.05 | 0.05 | 0.08 | 0.03 |
| 2680 | 786.1 | 15.675 | 0.52 | 0.82 | 0.72 | 0.69 | 0.74 | 0.63 | 0.07 | 0.05 | 0.07 | 0.07 | 0.06 |
| 2720 | 876.9 | 16.546 | 0.31 | 0.59 | 0.56 | 0.49 | 0.59 | 0.43 | 0.70 | 0.33 | 0.30 | 0.40 | 0.26 |
| 2760 | 986.6 | 17.372 | 0.03 | 0.08 | 0.11 | 0.08 | 0.11 | 0.06 | 8.13 | 6.91 | 7.71 | 7.04 | 5.24 |
| 2800 | 1015.6 | 18.310 | 0.00 | -0.02 | 0.02 | 0.02 | 0.04 | 0.01 | 19.29 | 12.43 | 20.36 | 17.41 | 12.76 |
| 2840 | 1041.4 | 18.991 | 0.01 | 0.00 | 0.06 | 0.03 | 0.03 | 0.02 | 21.16 | 15.25 | 18.73 | 16.81 | 13.02 |
| 2880 | 1006.7 | 18.313 | -0.01 | 0.04 | 0.01 | 0.05 | -0.01 | 0.01 | 21.72 | 13.19 | 18.65 | 16.25 | 12.67 |
| 2920 | 1069.7 | 18.431 | 0.01 | 0.00 | 0.02 | 0.02 | 0.00 | 0.01 | 21.07 | 15.54 | 18.97 | 14.79 | 13.65 |

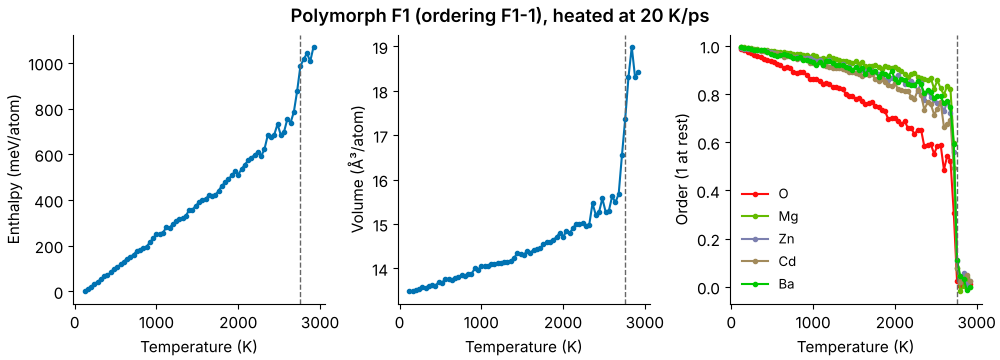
The enthalpy (from the first point), volume and each element's order as polymorph F1 (ordering F1-1) is heated at 20 K/ps in the learned potential. The dashed line, at 2760 K, is where the order's mean over the atoms falls under 0.25 for good.

Heated at 20 K/ps, the crystal lost its order at about 2760 K and flowed from there. A perfect crystal with no surface superheats at this rate, so it would melt below where it flowed.

Another run, with the order's mean over the atoms, and the least move among the elements:

| T (K) | Enthalpy (meV/atom) | V (Å³/atom) | Mean order | Move |
| --- | --- | --- | --- | --- |
| 120 | 0.0 | 13.459 | 0.99 | 0.00 |
| 160 | 10.6 | 13.509 | 0.99 | 0.00 |
| 200 | 21.7 | 13.498 | 0.98 | 0.00 |
| 240 | 32.3 | 13.540 | 0.98 | 0.00 |
| 280 | 41.6 | 13.565 | 0.97 | 0.00 |
| 320 | 51.9 | 13.591 | 0.97 | 0.00 |
| 360 | 63.9 | 13.589 | 0.97 | 0.00 |
| 400 | 74.7 | 13.634 | 0.96 | 0.00 |
| 440 | 88.4 | 13.651 | 0.96 | 0.00 |
| 480 | 98.2 | 13.677 | 0.95 | 0.00 |
| 520 | 105.3 | 13.667 | 0.95 | 0.00 |
| 560 | 114.9 | 13.683 | 0.95 | 0.00 |
| 600 | 125.2 | 13.716 | 0.94 | 0.00 |
| 640 | 140.2 | 13.784 | 0.94 | 0.00 |
| 680 | 153.2 | 13.806 | 0.93 | 0.00 |
| 720 | 162.2 | 13.801 | 0.93 | 0.00 |
| 760 | 165.9 | 13.828 | 0.92 | 0.00 |
| 800 | 177.0 | 13.834 | 0.92 | 0.00 |
| 840 | 188.9 | 13.925 | 0.92 | 0.00 |
| 880 | 198.9 | 13.920 | 0.92 | 0.00 |
| 920 | 211.1 | 14.011 | 0.91 | 0.00 |
| 960 | 230.8 | 13.977 | 0.90 | 0.00 |
| 1000 | 238.7 | 13.972 | 0.90 | 0.00 |
| 1040 | 254.9 | 14.077 | 0.89 | 0.00 |
| 1080 | 258.3 | 14.056 | 0.89 | 0.00 |
| 1120 | 273.0 | 14.098 | 0.89 | 0.00 |
| 1160 | 287.1 | 14.164 | 0.88 | 0.00 |
| 1200 | 298.9 | 14.210 | 0.87 | 0.00 |
| 1240 | 301.1 | 14.181 | 0.88 | 0.00 |
| 1280 | 303.6 | 14.135 | 0.88 | 0.00 |
| 1320 | 321.6 | 14.205 | 0.87 | 0.00 |
| 1360 | 344.6 | 14.226 | 0.86 | 0.00 |
| 1400 | 354.3 | 14.256 | 0.86 | 0.00 |
| 1440 | 368.8 | 14.308 | 0.85 | 0.00 |
| 1480 | 368.5 | 14.423 | 0.85 | 0.00 |
| 1520 | 363.4 | 14.266 | 0.86 | 0.00 |
| 1560 | 398.0 | 14.412 | 0.83 | 0.00 |
| 1600 | 408.0 | 14.413 | 0.83 | 0.00 |
| 1640 | 421.0 | 14.465 | 0.82 | 0.00 |
| 1680 | 427.7 | 14.424 | 0.84 | 0.00 |
| 1720 | 446.3 | 14.540 | 0.82 | 0.00 |
| 1760 | 470.7 | 14.588 | 0.81 | 0.00 |
| 1800 | 474.1 | 14.589 | 0.82 | 0.00 |
| 1840 | 485.4 | 14.714 | 0.78 | 0.01 |
| 1880 | 477.6 | 14.645 | 0.80 | 0.01 |
| 1920 | 514.0 | 14.891 | 0.78 | 0.01 |
| 1960 | 529.6 | 14.698 | 0.78 | 0.00 |
| 2000 | 524.9 | 14.706 | 0.78 | 0.01 |
| 2040 | 544.6 | 14.878 | 0.77 | 0.01 |
| 2080 | 556.2 | 14.835 | 0.77 | 0.01 |
| 2120 | 570.1 | 14.933 | 0.76 | 0.01 |
| 2160 | 595.1 | 15.067 | 0.71 | 0.01 |
| 2200 | 608.6 | 15.042 | 0.74 | 0.01 |
| 2240 | 588.8 | 15.003 | 0.74 | 0.01 |
| 2280 | 614.0 | 15.105 | 0.71 | 0.02 |
| 2320 | 642.3 | 15.277 | 0.72 | 0.02 |
| 2360 | 669.7 | 15.254 | 0.71 | 0.02 |
| 2400 | 652.5 | 15.174 | 0.71 | 0.01 |
| 2440 | 669.6 | 15.222 | 0.71 | 0.02 |
| 2480 | 673.7 | 15.238 | 0.70 | 0.03 |
| 2520 | 719.0 | 15.625 | 0.66 | 0.03 |
| 2560 | 784.0 | 15.920 | 0.60 | 0.04 |
| 2600 | 754.6 | 15.854 | 0.59 | 0.04 |
| 2640 | 779.0 | 15.772 | 0.61 | 0.07 |
| 2680 | 859.0 | 16.643 | 0.37 | 0.46 |
| 2720 | 951.2 | 17.720 | 0.06 | 4.60 |
| 2760 | 1000.1 | 18.170 | 0.02 | 9.73 |
| 2800 | 1029.3 | 18.643 | 0.02 | 12.48 |
| 2840 | 1035.5 | 18.736 | 0.01 | 10.80 |
| 2880 | 1046.1 | 18.199 | 0.00 | 9.87 |

Another run, with the order's mean over the atoms, and the least move among the elements:

| T (K) | Enthalpy (meV/atom) | V (Å³/atom) | Mean order | Move |
| --- | --- | --- | --- | --- |
| 120 | 0.0 | 13.457 | 0.99 | 0.00 |
| 160 | 9.2 | 13.500 | 0.99 | 0.00 |
| 200 | 19.9 | 13.519 | 0.98 | 0.00 |
| 240 | 33.0 | 13.556 | 0.98 | 0.00 |
| 280 | 41.0 | 13.563 | 0.97 | 0.00 |
| 320 | 51.0 | 13.579 | 0.97 | 0.00 |
| 360 | 61.8 | 13.606 | 0.97 | 0.00 |
| 400 | 73.3 | 13.606 | 0.96 | 0.00 |
| 440 | 86.3 | 13.638 | 0.96 | 0.00 |
| 480 | 98.3 | 13.676 | 0.95 | 0.00 |
| 520 | 109.7 | 13.678 | 0.95 | 0.00 |
| 560 | 115.9 | 13.695 | 0.95 | 0.00 |
| 600 | 125.5 | 13.741 | 0.94 | 0.00 |
| 640 | 133.7 | 13.775 | 0.94 | 0.00 |
| 680 | 147.8 | 13.798 | 0.94 | 0.00 |
| 720 | 163.2 | 13.847 | 0.93 | 0.00 |
| 760 | 173.1 | 13.818 | 0.93 | 0.00 |
| 800 | 184.3 | 13.881 | 0.92 | 0.00 |
| 840 | 192.8 | 13.912 | 0.92 | 0.00 |
| 880 | 198.7 | 13.946 | 0.92 | 0.00 |
| 920 | 216.4 | 13.881 | 0.91 | 0.00 |
| 960 | 227.8 | 13.979 | 0.91 | 0.00 |
| 1000 | 234.6 | 13.936 | 0.90 | 0.00 |
| 1040 | 253.5 | 13.983 | 0.89 | 0.00 |
| 1080 | 264.9 | 14.040 | 0.89 | 0.00 |
| 1120 | 277.9 | 14.053 | 0.89 | 0.00 |
| 1160 | 289.7 | 14.085 | 0.88 | 0.00 |
| 1200 | 292.2 | 14.099 | 0.88 | 0.00 |
| 1240 | 309.3 | 14.173 | 0.88 | 0.00 |
| 1280 | 316.7 | 14.148 | 0.87 | 0.00 |
| 1320 | 332.8 | 14.311 | 0.86 | 0.00 |
| 1360 | 324.1 | 14.180 | 0.87 | 0.00 |
| 1400 | 356.0 | 14.329 | 0.86 | 0.00 |
| 1440 | 353.1 | 14.194 | 0.86 | 0.00 |
| 1480 | 351.1 | 14.252 | 0.86 | 0.00 |
| 1520 | 391.5 | 14.422 | 0.84 | 0.00 |
| 1560 | 409.4 | 14.448 | 0.84 | 0.00 |
| 1600 | 408.7 | 14.369 | 0.83 | 0.00 |
| 1640 | 418.0 | 14.551 | 0.81 | 0.00 |
| 1680 | 436.5 | 14.498 | 0.81 | 0.00 |
| 1720 | 449.0 | 14.627 | 0.82 | 0.01 |
| 1760 | 464.9 | 14.626 | 0.81 | 0.01 |
| 1800 | 466.8 | 14.566 | 0.81 | 0.01 |
| 1840 | 474.4 | 14.524 | 0.80 | 0.01 |
| 1880 | 491.0 | 14.613 | 0.80 | 0.01 |
| 1920 | 511.6 | 14.707 | 0.78 | 0.01 |
| 1960 | 529.2 | 14.682 | 0.78 | 0.01 |
| 2000 | 519.5 | 14.719 | 0.77 | 0.01 |
| 2040 | 546.7 | 14.814 | 0.76 | 0.01 |
| 2080 | 579.1 | 14.926 | 0.74 | 0.01 |
| 2120 | 589.5 | 14.981 | 0.74 | 0.01 |
| 2160 | 572.1 | 14.978 | 0.75 | 0.01 |
| 2200 | 615.1 | 15.113 | 0.75 | 0.01 |
| 2240 | 626.1 | 15.111 | 0.73 | 0.01 |
| 2280 | 619.9 | 15.159 | 0.72 | 0.01 |
| 2320 | 618.9 | 14.973 | 0.73 | 0.01 |
| 2360 | 655.1 | 15.118 | 0.73 | 0.01 |
| 2400 | 678.7 | 15.146 | 0.71 | 0.02 |
| 2440 | 705.4 | 15.379 | 0.68 | 0.01 |
| 2480 | 712.7 | 15.418 | 0.68 | 0.02 |
| 2520 | 732.3 | 15.485 | 0.67 | 0.03 |
| 2560 | 735.7 | 15.522 | 0.65 | 0.03 |
| 2600 | 747.2 | 15.572 | 0.65 | 0.04 |
| 2640 | 774.4 | 15.878 | 0.59 | 0.12 |
| 2680 | 847.3 | 16.205 | 0.48 | 0.14 |
| 2720 | 908.0 | 17.076 | 0.18 | 2.19 |
| 2760 | 969.0 | 17.568 | 0.02 | 7.90 |
| 2800 | 1009.6 | 18.363 | 0.02 | 11.10 |
| 2840 | 1053.1 | 19.002 | 0.01 | 12.65 |
| 2880 | 1079.3 | 18.928 | 0.01 | 11.47 |
| 2920 | 1123.9 | 19.369 | 0.01 | 10.92 |

Read in the same way, the runs give:

| Run | Order lost (K) | Flows (K) |
| --- | --- | --- |
| 1 | 2760 | 2760 |
| 2 | 2720 | 2720 |
| 3 | 2720 | 2720 |

Over 3 independent heating runs the order was lost at 2733 ± 20 K. That error is the runs' scatter, and leaves out the potential's own. It is the standard error of the mean, or half the step between rows if that is larger.

#### The crystal beside its own melt

A second copy of the box was melted, and cooled to 1920 K. That melt and the crystal were each followed there for 8 ps at zero pressure. The enthalpy is from the crystal at rest. Errors are from five blocks, and are doubled, since blocks so short are correlated.

|  | Enthalpy (meV/atom) | V (Å³/atom) |
| --- | --- | --- |
| Crystal | 530.4 ± 11.5 | 14.632 ± 0.063 |
| Melt | 718.1 ± 7.9 | 16.660 ± 0.036 |

So the heat of melting at that temperature is 718.1 − 530.4 = 188 ± 14 meV per atom, and the volume changes by 16.660/14.632 − 1 = 14%. A melt that is thick at that temperature may not have had time to settle, which those errors leave out.

A surface takes away the barrier to melting, so such a melt was stacked on a slab of the crystal 35.4 Å thick, cut across the c axis where that leaves the least dipole. That gave 720 atoms, 56.7 Å long, with two interfaces of 199 Å². Copies settled for 4 ps at each temperature and then ran for 40 ps at zero pressure. Melting takes up heat and freezing gives it out, so the enthalpy shows which side grows. The table has it in meV per atom, from the mean of each run's first three values.

| Time (ps) | 1550 K | 1740 K | 1930 K | 2130 K | 2320 K | 2510 K |
| --- | --- | --- | --- | --- | --- | --- |
| 1 | 6.5 | 1.9 | 7.3 | -4.2 | -12.6 | 3.6 |
| 3 | -3.2 | -7.0 | -4.4 | 0.3 | 1.5 | -10.7 |
| 5 | -3.3 | 5.2 | -2.9 | 3.9 | 11.0 | 7.1 |
| 7 | -17.1 | -1.0 | -12.2 | -20.9 | 7.8 | 19.7 |
| 9 | -21.8 | 7.0 | -11.3 | 2.8 | 13.4 | 22.1 |
| 11 | -5.9 | 0.9 | -0.5 | 10.9 | 51.2 | 10.9 |
| 13 | -17.3 | -10.5 | 7.9 | 15.9 | 74.1 | 24.4 |
| 15 | -22.3 | -13.4 | -1.6 | 42.9 | 111.8 | 10.8 |
| 17 | -14.7 | -14.0 | -7.2 | 25.5 | 116.5 | 44.4 |
| 19 | -28.7 | -10.3 | -7.6 | 46.4 | 105.1 | 19.5 |
| 21 | -39.1 | -14.1 | -12.5 | 42.2 | 105.3 | 20.3 |
| 23 | -22.9 | -8.7 | -15.0 | 43.6 | 93.2 | -7.8 |
| 25 | -29.2 | -16.5 | -3.0 | 44.0 | 102.2 | 1.4 |
| 27 | -26.8 | -19.3 | -3.2 | 56.8 | 112.9 | 5.9 |
| 29 | -24.1 | -7.2 | 2.9 | 64.5 | 103.3 | 5.5 |
| 31 | -18.3 | 2.3 | 2.5 | 80.0 | 110.7 | -6.7 |
| 33 | -31.7 | -11.4 | 2.8 | 70.8 | 103.9 | 0.8 |
| 35 | -28.6 | -7.5 | 0.8 | 80.1 | 114.1 | -2.2 |
| 37 | -29.3 | -14.2 | 4.7 | 75.3 | 113.9 | 2.8 |
| 39 | -39.2 | -17.5 | 13.7 | 75.4 | 93.2 | 0.9 |

The mean of the last three values, over the heat of melting of 188 meV per atom, is the run's rise, which is about the share of the box that melted between those times. It misses what melted sooner, so it can be small in a hot run whose slab has gone. Its error is from the scatter between successive values, taken 1.6 times since they are correlated. The table also gives the share of each element's atoms in the slab that ended within 1.5 Å of where they began, and the share of the melt's atoms within 0.7 Å of the crystal's lattice, carried on beyond its faces, at the start and at the end. A run melts if its rise is over 6% and over twice its error. If instead no element kept 30% of its places, its slab counts as gone, by melting while it settled, provided that a colder run melted. Otherwise it has only left its places, as sliding would do too. It grows if half the melt ends on the lattice, or if the enthalpy fell by 6% and the share on the lattice rose by 10 points, since a cold melt also gives out heat by relaxing.

| T (K) | Rise (%) | O kept (%) | Mg kept (%) | Zn kept (%) | Cd kept (%) | Ba kept (%) | Melt on the lattice (%) | Verdict |
| --- | --- | --- | --- | --- | --- | --- | --- | --- |
| 1550 | -17 ± 5 | 100 | 100 | 100 | 95 | 98 | 7 to 14 | steady |
| 1740 | -7 ± 4 | 98 | 100 | 100 | 99 | 98 | 5 to 14 | steady |
| 1930 | 3 ± 3 | 87 | 98 | 90 | 81 | 81 | 7 to 8 | steady |
| 2130 | 41 ± 6 | 0 | 4 | 4 | 0 | 4 | 5 to 5 | melts |
| 2320 | 57 ± 7 | 0 | 0 | 4 | 0 | 0 | 2 to 2 | melts |
| 2510 | 0 ± 7 | 0 | 0 | 0 | 0 | 2 | 5 to 1 | slab gone |

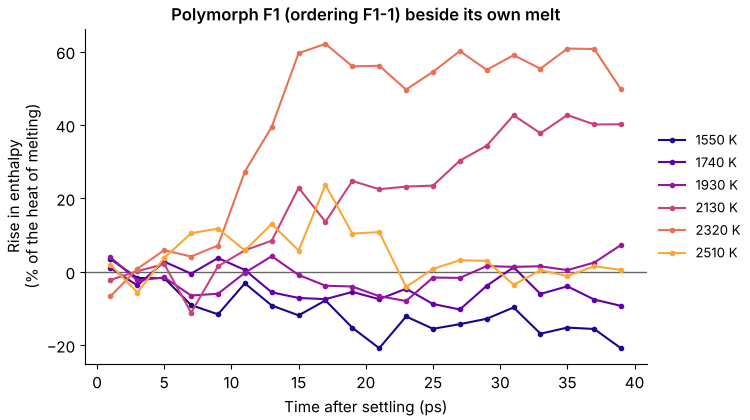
The enthalpy of a box of polymorph F1 (ordering F1-1) and its melt against time, at 6 temperatures, from each run's start and as a share of the heat of melting. A rising line is melting, and a falling one is growth or a relaxing melt. A level line is a slab that neither melts nor grows, or one that has already gone. At 2510 K the slab had gone, but any rise from the run's start to its end is too small or too uncertain to show by itself that it melted.

Beside its own melt it melted from 2130 K, and at 1930 K did not clearly melt in 40 ps. It was never seen to grow, so the melting point may be well below 2130 K, and below runs in which the slab stood. A complex crystal grows far more slowly than it melts, and a slab this thin can melt a little below the bulk. This is melting to a liquid of the same composition, and a real sample may first split into other compounds, which takes longer than any of these runs.

#### Runs at fixed temperatures

Independent runs began from the crystal at rest. Each settled for 10 ps and was measured for 20 ps at zero pressure, and then ran for 20 ps in its mean cell with a weak thermostat, so that the vibrations are undisturbed. The temperatures were chosen from the runs above. The enthalpy is measured from the crystal at rest, and errors are from five blocks.

| T set (K) | T found (K) | Enthalpy (meV/atom) | V (Å³/atom) | a (Å) | b (Å) | c (Å) | α (°) | β (°) | γ (°) |
| --- | --- | --- | --- | --- | --- | --- | --- | --- | --- |
| 300 | 302 | 79.0 ± 0.9 | 13.578 ± 0.005 | 3.468 ± 0.002 | 4.511 ± 0.002 | 17.447 ± 0.009 | 90.01 ± 0.03 | 84.15 ± 0.12 | 89.96 ± 0.04 |
| 700 | 700 | 185.1 ± 0.8 | 13.805 ± 0.009 | 3.493 ± 0.003 | 4.540 ± 0.007 | 17.500 ± 0.014 | 89.89 ± 0.02 | 84.25 ± 0.07 | 90.11 ± 0.07 |
| 1125 | 1123 | 302.0 ± 3.9 | 14.089 ± 0.020 | 3.529 ± 0.008 | 4.565 ± 0.008 | 17.583 ± 0.017 | 90.07 ± 0.08 | 84.21 ± 0.06 | 89.93 ± 0.13 |
| 1550 | 1582 | 435.6 ± 4.4 | 14.444 ± 0.021 | 3.554 ± 0.004 | 4.619 ± 0.010 | 17.691 ± 0.059 | 90.04 ± 0.11 | 84.22 ± 0.20 | 90.25 ± 0.12 |
| 1950 | 1946 | 546.3 ± 6.1 | 14.736 ± 0.028 | 3.590 ± 0.010 | 4.628 ± 0.005 | 17.829 ± 0.050 | 90.35 ± 0.14 | 84.50 ± 0.25 | 90.12 ± 0.11 |

A run that is still changing shows a drift. These are successive tenths of each measured stretch, as the enthalpy in meV per atom and V in Å³ per atom.

| Tenth | 300 K | 700 K | 1125 K | 1550 K | 1950 K |
| --- | --- | --- | --- | --- | --- |
| 1 | 79.1, 13.579 | 180.9, 13.805 | 287.9, 14.117 | 444.1, 14.527 | 553.9, 14.731 |
| 2 | 77.8, 13.584 | 189.0, 13.807 | 292.7, 14.066 | 455.8, 14.517 | 540.7, 14.625 |
| 3 | 77.2, 13.582 | 187.1, 13.842 | 295.9, 14.070 | 435.9, 14.430 | 554.3, 14.834 |
| 4 | 78.1, 13.549 | 185.9, 13.802 | 295.4, 13.995 | 428.3, 14.385 | 537.2, 14.732 |
| 5 | 79.0, 13.593 | 180.4, 13.824 | 303.8, 14.121 | 424.7, 14.431 | 523.1, 14.764 |
| 6 | 77.2, 13.576 | 186.0, 13.826 | 307.5, 14.100 | 425.6, 14.381 | 525.1, 14.565 |
| 7 | 79.3, 13.562 | 182.8, 13.758 | 307.6, 14.041 | 444.7, 14.410 | 541.3, 14.745 |
| 8 | 76.7, 13.572 | 184.3, 13.794 | 308.0, 14.085 | 436.5, 14.462 | 579.3, 14.870 |
| 9 | 82.1, 13.589 | 182.4, 13.770 | 308.5, 14.151 | 435.6, 14.418 | 566.6, 14.768 |
| 10 | 83.2, 13.591 | 192.6, 13.817 | 312.7, 14.149 | 425.1, 14.480 | 541.5, 14.725 |

Straight lines were put through the runs at 300, 700, 1125, 1550 and 1950 K. They take the two coldest runs, and further ones for as long as the framework stands, no element diffuses and the relaxed frame stays within 3 meV per atom of the coldest's (below). A line's slope is Σ (T − T̄) y / Σ (T − T̄)², where T is the temperature found and Σ (T − T̄)² = 1740691 K². With y = ln V, the volume's expansion is 87.247/1740691 = 50 ± 2 × 10⁻⁶/K. The same for a, b and c gives 21 ± 1, 16 ± 1 and 13 ± 2 × 10⁻⁶/K. With y the enthalpy in meV, the heat capacity is 494638/1740691 = 0.2842 meV/K per atom, or 3.30 ± 0.05 k. The errors are from the blocks' errors, or from the points' scatter about the line where that is larger. These are means over that range with classical nuclei, and a classical harmonic crystal has exactly 3 k.

#### Whether it survives

The last frame of each run was relaxed at 0 K, cell and all. A crystal that only vibrated returns to its starting energy, one that gathered defects ends above it, and an end below it is a lower structure or distortion that this box can hold. The framework counts as standing if the order's mean over the atoms is over 0.2 and some element's is over 0.3.

| T (K) | O order | Mg order | Zn order | Cd order | Ba order | Mean order | Relaxed energy (meV/atom) | Relaxed V (Å³/atom) | Atoms off their sites |
| --- | --- | --- | --- | --- | --- | --- | --- | --- | --- |
| 300 | 0.96 | 0.99 | 0.98 | 0.98 | 0.99 | 0.97 | 0.0 | 13.406 | 0 |
| 700 | 0.91 | 0.97 | 0.96 | 0.96 | 0.96 | 0.94 | 0.0 | 13.416 | 0 |
| 1125 | 0.85 | 0.96 | 0.94 | 0.92 | 0.93 | 0.89 | 0.0 | 13.405 | 0 |
| 1550 | 0.78 | 0.93 | 0.90 | 0.89 | 0.90 | 0.84 | 0.0 | 13.404 | 0 |
| 1950 | 0.70 | 0.89 | 0.86 | 0.83 | 0.86 | 0.77 | 0.0 | 13.411 | 0 |

The framework stood for 50 ps at 300, 700, 1125, 1550 and 1950 K. Relaxed at 0 K, the last frame from 300, 700, 1125, 1550 and 1950 K returned to the starting structure. No element's own diffusion was resolved while the framework stood.

#### Thermal motion

The atoms' paths were followed over the last 40 ps of each run.

The mean squared displacement of O, in Å²:

| Time (ps) | 300 K | 700 K | 1125 K | 1550 K | 1950 K |
| --- | --- | --- | --- | --- | --- |
| 0.05 | 0.043 | 0.102 | 0.169 | 0.245 | 0.315 |
| 0.10 | 0.043 | 0.103 | 0.182 | 0.279 | 0.379 |
| 0.15 | 0.041 | 0.097 | 0.172 | 0.270 | 0.380 |
| 0.25 | 0.040 | 0.095 | 0.175 | 0.280 | 0.399 |
| 0.45 | 0.038 | 0.091 | 0.163 | 0.261 | 0.379 |
| 0.75 | 0.040 | 0.094 | 0.166 | 0.259 | 0.364 |
| 1.35 | 0.040 | 0.094 | 0.167 | 0.264 | 0.377 |
| 2.30 | 0.039 | 0.091 | 0.165 | 0.263 | 0.373 |
| 4.00 | 0.039 | 0.094 | 0.164 | 0.262 | 0.380 |
| 6.00 | 0.040 | 0.094 | 0.168 | 0.262 | 0.369 |
| 8.00 | 0.041 | 0.095 | 0.169 | 0.257 | 0.371 |
| 10.00 | 0.039 | 0.091 | 0.166 | 0.262 | 0.364 |
| 12.00 | 0.041 | 0.094 | 0.174 | 0.265 | 0.388 |
| 14.00 | 0.039 | 0.092 | 0.168 | 0.262 | 0.377 |
| 16.00 | 0.041 | 0.092 | 0.172 | 0.262 | 0.375 |

The mean squared displacement of Mg, in Å²:

| Time (ps) | 300 K | 700 K | 1125 K | 1550 K | 1950 K |
| --- | --- | --- | --- | --- | --- |
| 0.05 | 0.035 | 0.080 | 0.135 | 0.188 | 0.245 |
| 0.10 | 0.038 | 0.086 | 0.145 | 0.212 | 0.284 |
| 0.15 | 0.041 | 0.094 | 0.165 | 0.237 | 0.319 |
| 0.25 | 0.038 | 0.085 | 0.155 | 0.235 | 0.332 |
| 0.45 | 0.034 | 0.079 | 0.142 | 0.218 | 0.311 |
| 0.75 | 0.037 | 0.084 | 0.148 | 0.216 | 0.296 |
| 1.35 | 0.037 | 0.083 | 0.146 | 0.220 | 0.305 |
| 2.30 | 0.036 | 0.080 | 0.142 | 0.222 | 0.302 |
| 4.00 | 0.034 | 0.081 | 0.138 | 0.219 | 0.326 |
| 6.00 | 0.036 | 0.083 | 0.142 | 0.221 | 0.309 |
| 8.00 | 0.036 | 0.083 | 0.148 | 0.223 | 0.299 |
| 10.00 | 0.035 | 0.087 | 0.139 | 0.223 | 0.304 |
| 12.00 | 0.037 | 0.082 | 0.142 | 0.225 | 0.316 |
| 14.00 | 0.038 | 0.085 | 0.137 | 0.213 | 0.318 |
| 16.00 | 0.037 | 0.086 | 0.155 | 0.238 | 0.307 |

The mean squared displacement of Zn, in Å²:

| Time (ps) | 300 K | 700 K | 1125 K | 1550 K | 1950 K |
| --- | --- | --- | --- | --- | --- |
| 0.05 | 0.022 | 0.050 | 0.084 | 0.114 | 0.145 |
| 0.10 | 0.049 | 0.115 | 0.197 | 0.277 | 0.359 |
| 0.15 | 0.055 | 0.128 | 0.228 | 0.341 | 0.458 |
| 0.25 | 0.040 | 0.092 | 0.174 | 0.281 | 0.410 |
| 0.45 | 0.040 | 0.090 | 0.164 | 0.247 | 0.360 |
| 0.75 | 0.040 | 0.092 | 0.169 | 0.256 | 0.351 |
| 1.35 | 0.041 | 0.094 | 0.166 | 0.254 | 0.367 |
| 2.30 | 0.038 | 0.086 | 0.159 | 0.251 | 0.356 |
| 4.00 | 0.040 | 0.090 | 0.156 | 0.255 | 0.367 |
| 6.00 | 0.042 | 0.092 | 0.165 | 0.241 | 0.374 |
| 8.00 | 0.040 | 0.093 | 0.164 | 0.253 | 0.370 |
| 10.00 | 0.037 | 0.088 | 0.161 | 0.249 | 0.338 |
| 12.00 | 0.042 | 0.093 | 0.163 | 0.237 | 0.393 |
| 14.00 | 0.040 | 0.099 | 0.169 | 0.276 | 0.347 |
| 16.00 | 0.040 | 0.097 | 0.173 | 0.260 | 0.364 |

The mean squared displacement of Cd, in Å²:

| Time (ps) | 300 K | 700 K | 1125 K | 1550 K | 1950 K |
| --- | --- | --- | --- | --- | --- |
| 0.05 | 0.014 | 0.033 | 0.055 | 0.078 | 0.098 |
| 0.10 | 0.038 | 0.092 | 0.154 | 0.225 | 0.290 |
| 0.15 | 0.050 | 0.122 | 0.213 | 0.324 | 0.435 |
| 0.25 | 0.039 | 0.098 | 0.190 | 0.315 | 0.473 |
| 0.45 | 0.033 | 0.079 | 0.140 | 0.226 | 0.342 |
| 0.75 | 0.036 | 0.080 | 0.148 | 0.232 | 0.340 |
| 1.35 | 0.034 | 0.082 | 0.152 | 0.249 | 0.357 |
| 2.30 | 0.032 | 0.078 | 0.152 | 0.240 | 0.358 |
| 4.00 | 0.029 | 0.079 | 0.149 | 0.240 | 0.359 |
| 6.00 | 0.035 | 0.081 | 0.145 | 0.240 | 0.342 |
| 8.00 | 0.033 | 0.081 | 0.150 | 0.228 | 0.353 |
| 10.00 | 0.033 | 0.080 | 0.147 | 0.241 | 0.367 |
| 12.00 | 0.032 | 0.082 | 0.157 | 0.238 | 0.378 |
| 14.00 | 0.035 | 0.079 | 0.153 | 0.239 | 0.355 |
| 16.00 | 0.033 | 0.075 | 0.157 | 0.228 | 0.347 |

The mean squared displacement of Ba, in Å²:

| Time (ps) | 300 K | 700 K | 1125 K | 1550 K | 1950 K |
| --- | --- | --- | --- | --- | --- |
| 0.05 | 0.013 | 0.029 | 0.049 | 0.066 | 0.082 |
| 0.10 | 0.039 | 0.090 | 0.154 | 0.207 | 0.260 |
| 0.15 | 0.061 | 0.139 | 0.245 | 0.334 | 0.423 |
| 0.25 | 0.063 | 0.144 | 0.272 | 0.395 | 0.524 |
| 0.45 | 0.031 | 0.073 | 0.141 | 0.238 | 0.345 |
| 0.75 | 0.049 | 0.108 | 0.202 | 0.280 | 0.366 |
| 1.35 | 0.046 | 0.111 | 0.196 | 0.279 | 0.354 |
| 2.30 | 0.041 | 0.094 | 0.188 | 0.277 | 0.364 |
| 4.00 | 0.041 | 0.098 | 0.178 | 0.268 | 0.381 |
| 6.00 | 0.044 | 0.103 | 0.173 | 0.270 | 0.353 |
| 8.00 | 0.043 | 0.102 | 0.193 | 0.276 | 0.356 |
| 10.00 | 0.046 | 0.105 | 0.173 | 0.271 | 0.385 |
| 12.00 | 0.043 | 0.096 | 0.178 | 0.267 | 0.352 |
| 14.00 | 0.044 | 0.101 | 0.177 | 0.265 | 0.335 |
| 16.00 | 0.043 | 0.097 | 0.185 | 0.299 | 0.399 |

U is the variance of an atom's position along one direction, for the atoms that kept to one site, with their mean position over each picosecond within 1 Å of it, and B = 8π²U is the thermal factor that diffraction would measure. Their errors are from the scatter among copies of one site, and from how far the run was off its temperature, and are doubled, since the copies don't move independently. The counts and the furthest move compare an atom's mean position in the last picosecond with that in the first, so they leave out vibration and fast turning. D is a sixth of the slope of the mean squared displacement, between a tenth and four tenths of the run. It is resolved if it's over three times its error, from resampling the atoms, and ten atoms went beyond 2 Å, or if it's over twice its error and five went beyond 6 Å. The element then diffuses if two went beyond 6 Å, and otherwise D is an upper limit. Short of that, it changes place if any atom went beyond 2 Å, and strays if over a quarter of its atoms didn't keep to one site. Otherwise it vibrates, off its site if half its atoms ended over 0.5 Å from any.

| T (K) | Element | Atoms | Kept one site | Median from a site (Å) | U (Å²) | B (Å²) | Over 2 Å | Over 6 Å | Furthest (Å) | D (cm²/s) | Verdict |
| --- | --- | --- | --- | --- | --- | --- | --- | --- | --- | --- | --- |
| 300 | O | 120 | 120 | 0.02 | 0.0065 ± 0.0001 | 0.51 ± 0.01 | 0 | 0 | 0.1 | not resolved | vibrates |
| 300 | Mg | 24 | 24 | 0.02 | 0.0059 ± 0.0001 | 0.47 ± 0.01 | 0 | 0 | 0.1 | not resolved | vibrates |
| 300 | Zn | 24 | 24 | 0.03 | 0.0065 ± 0.0001 | 0.52 ± 0.01 | 0 | 0 | 0.1 | not resolved | vibrates |
| 300 | Cd | 48 | 48 | 0.01 | 0.0054 ± 0.0001 | 0.43 ± 0.01 | 0 | 0 | 0.0 | not resolved | vibrates |
| 300 | Ba | 24 | 24 | 0.01 | 0.0070 ± 0.0002 | 0.55 ± 0.02 | 0 | 0 | 0.0 | not resolved | vibrates |
| 700 | O | 120 | 120 | 0.03 | 0.0155 ± 0.0001 | 1.23 ± 0.01 | 0 | 0 | 0.1 | not resolved | vibrates |
| 700 | Mg | 24 | 24 | 0.05 | 0.0136 ± 0.0002 | 1.07 ± 0.02 | 0 | 0 | 0.1 | not resolved | vibrates |
| 700 | Zn | 24 | 24 | 0.06 | 0.0150 ± 0.0002 | 1.18 ± 0.02 | 0 | 0 | 0.1 | not resolved | vibrates |
| 700 | Cd | 48 | 48 | 0.02 | 0.0134 ± 0.0002 | 1.06 ± 0.02 | 0 | 0 | 0.1 | not resolved | vibrates |
| 700 | Ba | 24 | 24 | 0.03 | 0.0162 ± 0.0003 | 1.28 ± 0.03 | 0 | 0 | 0.1 | not resolved | vibrates |
| 1125 | O | 120 | 120 | 0.04 | 0.0276 ± 0.0002 | 2.18 ± 0.02 | 0 | 0 | 0.1 | not resolved | vibrates |
| 1125 | Mg | 24 | 24 | 0.04 | 0.0241 ± 0.0004 | 1.90 ± 0.03 | 0 | 0 | 0.1 | not resolved | vibrates |
| 1125 | Zn | 24 | 24 | 0.06 | 0.0271 ± 0.0005 | 2.14 ± 0.04 | 0 | 0 | 0.1 | not resolved | vibrates |
| 1125 | Cd | 48 | 48 | 0.04 | 0.0248 ± 0.0004 | 1.96 ± 0.03 | 0 | 0 | 0.1 | not resolved | vibrates |
| 1125 | Ba | 24 | 24 | 0.05 | 0.0301 ± 0.0009 | 2.38 ± 0.07 | 0 | 0 | 0.1 | not resolved | vibrates |
| 1550 | O | 120 | 120 | 0.06 | 0.0436 ± 0.0018 | 3.45 ± 0.14 | 0 | 0 | 0.2 | not resolved | vibrates |
| 1550 | Mg | 24 | 24 | 0.07 | 0.0364 ± 0.0016 | 2.87 ± 0.13 | 0 | 0 | 0.1 | not resolved | vibrates |
| 1550 | Zn | 24 | 24 | 0.09 | 0.0418 ± 0.0019 | 3.30 ± 0.15 | 0 | 0 | 0.2 | not resolved | vibrates |
| 1550 | Cd | 48 | 48 | 0.05 | 0.0404 ± 0.0018 | 3.19 ± 0.14 | 0 | 0 | 0.2 | not resolved | vibrates |
| 1550 | Ba | 24 | 24 | 0.06 | 0.0447 ± 0.0021 | 3.53 ± 0.17 | 0 | 0 | 0.2 | not resolved | vibrates |
| 1950 | O | 120 | 120 | 0.09 | 0.0621 ± 0.0005 | 4.90 ± 0.04 | 0 | 0 | 0.3 | not resolved | vibrates |
| 1950 | Mg | 24 | 24 | 0.08 | 0.0509 ± 0.0007 | 4.02 ± 0.06 | 0 | 0 | 0.2 | not resolved | vibrates |
| 1950 | Zn | 24 | 24 | 0.09 | 0.0598 ± 0.0017 | 4.72 ± 0.14 | 0 | 0 | 0.3 | not resolved | vibrates |
| 1950 | Cd | 48 | 48 | 0.09 | 0.0595 ± 0.0009 | 4.70 ± 0.07 | 0 | 0 | 0.3 | not resolved | vibrates |
| 1950 | Ba | 24 | 24 | 0.07 | 0.0608 ± 0.0013 | 4.80 ± 0.10 | 0 | 0 | 0.3 | not resolved | vibrates |

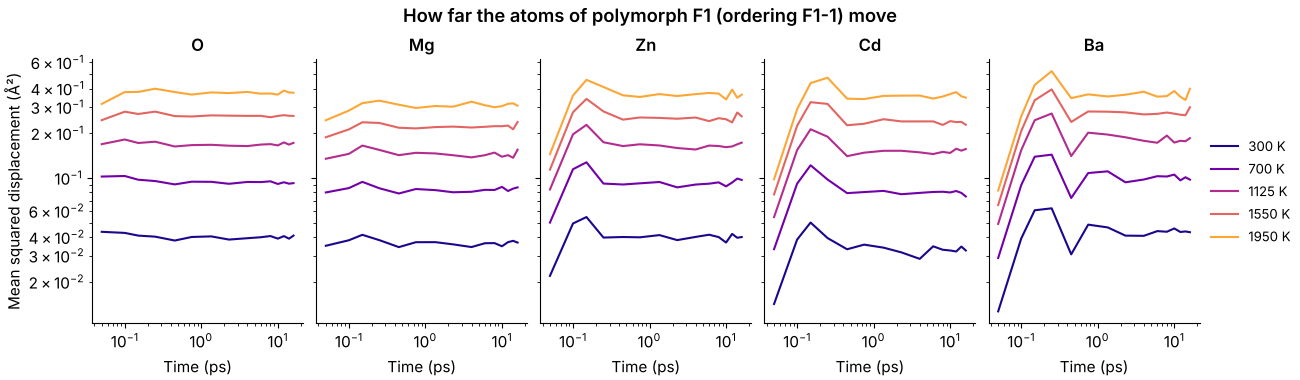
Each element's mean squared displacement against time in polymorph F1 (ordering F1-1), with no defects put in. A level line is bounded motion, such as vibration or a group's turning, and one that keeps rising is hopping, diffusion or the sliding of layers or chains.

#### Radial distributions

g(r) is the density of one element's atoms at a distance r from another's, over their mean density. It was gathered in the mean cell in steps of 0.05 Å, and is printed in steps of 0.1 Å from the first that isn't empty.

At 300 K:

| r (Å) | O–O | O–Mg | O–Zn | O–Cd | O–Ba | Mg–Mg | Mg–Zn | Mg–Cd | Mg–Ba | Zn–Zn | Zn–Cd | Zn–Ba | Cd–Cd | Cd–Ba | Ba–Ba |
| --- | --- | --- | --- | --- | --- | --- | --- | --- | --- | --- | --- | --- | --- | --- | --- |
| 1.85 | 0 | 0.81 | 0.87 | 0 | 0 | 0 | 0 | 0 | 0 | 0 | 0 | 0 | 0 | 0 | 0 |
| 1.95 | 0 | 9.01 | 7.81 | 0 | 0 | 0 | 0 | 0 | 0 | 0 | 0 | 0 | 0 | 0 | 0 |
| 2.05 | 0 | 7.02 | 7.39 | 0.11 | 0 | 0 | 0 | 0 | 0 | 0 | 0 | 0 | 0 | 0 | 0 |
| 2.15 | 0 | 2.91 | 3.34 | 3.21 | 0 | 0 | 0 | 0 | 0 | 0 | 0 | 0 | 0 | 0 | 0 |
| 2.25 | 0 | 2.52 | 2.46 | 8.61 | 0 | 0 | 0 | 0 | 0 | 0 | 0 | 0 | 0 | 0 | 0 |
| 2.35 | 0 | 1.56 | 1.65 | 6.44 | 0 | 0 | 0 | 0 | 0 | 0 | 0 | 0 | 0 | 0 | 0 |
| 2.45 | 0 | 0.76 | 0.80 | 2.62 | 0.03 | 0 | 0 | 0 | 0 | 0 | 0 | 0 | 0 | 0 | 0 |
| 2.55 | 0 | 0.26 | 0.28 | 0.93 | 0.44 | 0 | 0 | 0 | 0 | 0.06 | 0 | 0 | 0 | 0 | 0 |
| 2.65 | 0 | 0.07 | 0.10 | 0.29 | 3.21 | 0 | 0 | 0 | 0 | 0.30 | 0 | 0 | 0 | 0 | 0 |
| 2.75 | 0.09 | 0 | 0.01 | 0.06 | 6.81 | 0 | 0.16 | 0 | 0 | 4.37 | 0 | 0 | 0 | 0 | 0 |
| 2.85 | 0.78 | 0 | 0 | 0.01 | 6.63 | 0 | 1.98 | 0 | 0 | 11.29 | 0 | 0 | 0 | 0 | 0 |
| 2.95 | 2.19 | 0 | 0 | 0 | 3.30 | 0 | 10.73 | 0 | 0 | 8.02 | 0 | 0.02 | 0.03 | 0 | 0 |
| 3.05 | 2.71 | 0 | 0 | 0 | 1.07 | 0 | 18.04 | 0 | 0 | 1.97 | 0 | 0.69 | 0.59 | 0 | 0 |
| 3.15 | 3.21 | 0 | 0 | 0 | 0.28 | 0 | 11.90 | 0 | 0.02 | 0.15 | 0 | 3.33 | 5.55 | 0 | 0 |
| 3.25 | 3.11 | 0 | 0 | 0 | 0.04 | 0.15 | 5.34 | 0 | 0.31 | 0.62 | 0 | 4.39 | 14.72 | 0.05 | 0.27 |
| 3.35 | 3.02 | 0 | 0 | 0 | 0.01 | 2.99 | 8.09 | 0 | 3.05 | 3.23 | 0 | 1.69 | 13.22 | 1.16 | 3.62 |
| 3.45 | 3.26 | 0 | 0 | 0 | 0.02 | 8.78 | 6.64 | 0 | 10.01 | 7.52 | 0 | 0.24 | 6.48 | 5.01 | 7.84 |
| 3.55 | 1.69 | 0 | 0 | 0 | 0.11 | 5.43 | 1.93 | 0 | 12.69 | 5.13 | 0 | 0.01 | 2.65 | 7.13 | 5.15 |
| 3.65 | 0.40 | 0.03 | 0.02 | 0.02 | 0.48 | 0.59 | 0.10 | 0 | 6.86 | 1.32 | 0 | 0 | 0.72 | 4.76 | 1.01 |
| 3.75 | 0.05 | 0.19 | 0.22 | 0.14 | 0.98 | 0.01 | 0.01 | 0 | 1.50 | 0.06 | 0 | 0 | 0.09 | 2.20 | 0.06 |
| 3.85 | 0.02 | 0.78 | 1.27 | 0.63 | 0.95 | 0 | 0 | 0 | 0.20 | 0 | 0 | 0 | 0.02 | 0.74 | 0 |
| 3.95 | 0.10 | 1.80 | 3.20 | 1.54 | 0.40 | 0 | 0 | 0.01 | 0.01 | 0 | 0 | 0 | 0 | 0.10 | 0 |
| 4.05 | 0.28 | 3.24 | 4.46 | 2.45 | 0.16 | 0.02 | 0 | 0.34 | 0 | 0 | 0 | 0 | 0 | 0.01 | 0 |
| 4.15 | 0.39 | 4.08 | 4.23 | 2.51 | 0.38 | 0.07 | 0 | 1.24 | 0 | 0.09 | 0 | 0 | 0 | 0 | 0.06 |
| 4.25 | 0.38 | 2.89 | 3.08 | 1.38 | 0.73 | 0.45 | 0 | 1.12 | 0 | 0.99 | 0 | 0 | 0.01 | 0 | 0.41 |
| 4.35 | 0.64 | 0.89 | 1.22 | 0.34 | 0.72 | 1.92 | 0 | 0.32 | 0 | 4.31 | 0 | 0 | 0.36 | 0 | 1.49 |
| 4.45 | 1.21 | 0.12 | 0.27 | 0.06 | 0.33 | 3.68 | 0 | 0.03 | 0 | 10.22 | 0 | 0.08 | 1.97 | 0 | 3.16 |
| 4.55 | 1.73 | 0.06 | 0.05 | 0.11 | 0.08 | 6.02 | 0 | 0 | 0 | 10.04 | 0 | 0.82 | 2.47 | 0 | 3.23 |
| 4.65 | 1.76 | 0.36 | 0.17 | 0.48 | 0.01 | 5.15 | 0 | 0 | 0 | 5.01 | 0 | 2.80 | 1.53 | 0 | 1.61 |
| 4.75 | 1.34 | 1.25 | 0.67 | 0.94 | 0 | 2.59 | 0 | 0 | 0 | 1.09 | 0 | 3.42 | 1.72 | 0.01 | 0.56 |
| 4.85 | 0.64 | 2.09 | 1.41 | 1.08 | 0.04 | 0.67 | 0 | 0 | 0 | 0.16 | 0 | 1.95 | 1.39 | 0.16 | 0.10 |
| 4.95 | 0.21 | 1.88 | 1.52 | 1.39 | 0.28 | 0.11 | 0 | 0 | 0 | 0.01 | 0 | 0.49 | 0.49 | 0.73 | 0 |
| 5.05 | 0.04 | 1.14 | 1.19 | 2.55 | 1.23 | 0.01 | 0 | 0 | 0 | 0 | 0 | 0.07 | 0.08 | 1.42 | 0.01 |
| 5.15 | 0.01 | 0.97 | 1.12 | 2.79 | 2.47 | 0 | 0 | 0.03 | 0 | 0 | 0 | 0.03 | 0.01 | 1.29 | 0 |
| 5.25 | 0.01 | 1.38 | 1.28 | 2.03 | 2.91 | 0 | 0.02 | 0.23 | 0 | 0 | 0 | 0.33 | 0 | 0.48 | 0.02 |
| 5.35 | 0.11 | 0.94 | 0.82 | 1.80 | 2.53 | 0.08 | 0.20 | 0.96 | 0 | 0.09 | 0 | 1.72 | 0.09 | 0.08 | 0.15 |
| 5.45 | 0.59 | 0.23 | 0.30 | 1.61 | 2.28 | 0.51 | 1.26 | 1.39 | 0 | 0.64 | 0 | 4.10 | 0.82 | 0.01 | 0.76 |
| 5.55 | 1.69 | 0.01 | 0.29 | 0.80 | 2.59 | 2.65 | 3.76 | 0.81 | 0 | 2.24 | 0 | 4.77 | 3.05 | 0.04 | 2.36 |
| 5.65 | 2.76 | 0.05 | 0.50 | 0.25 | 2.64 | 6.45 | 6.96 | 0.20 | 0.01 | 4.43 | 0 | 2.45 | 5.15 | 0.26 | 4.11 |
| 5.75 | 2.80 | 0.36 | 0.46 | 0.12 | 1.83 | 8.61 | 7.93 | 0.03 | 0.10 | 3.74 | 0.04 | 0.66 | 4.95 | 0.84 | 3.42 |
| 5.85 | 2.24 | 1.24 | 0.41 | 0.31 | 0.74 | 5.82 | 6.30 | 0.01 | 0.90 | 1.67 | 0.40 | 0.13 | 3.97 | 1.76 | 1.83 |
| 5.95 | 1.82 | 2.24 | 0.71 | 0.65 | 0.20 | 1.85 | 3.77 | 0.16 | 2.97 | 0.46 | 1.52 | 0.01 | 2.99 | 3.06 | 0.60 |

At 700 K:

| r (Å) | O–O | O–Mg | O–Zn | O–Cd | O–Ba | Mg–Mg | Mg–Zn | Mg–Cd | Mg–Ba | Zn–Zn | Zn–Cd | Zn–Ba | Cd–Cd | Cd–Ba | Ba–Ba |
| --- | --- | --- | --- | --- | --- | --- | --- | --- | --- | --- | --- | --- | --- | --- | --- |
| 1.75 | 0 | 0.07 | 0.07 | 0 | 0 | 0 | 0 | 0 | 0 | 0 | 0 | 0 | 0 | 0 | 0 |
| 1.85 | 0 | 1.96 | 2.14 | 0 | 0 | 0 | 0 | 0 | 0 | 0 | 0 | 0 | 0 | 0 | 0 |
| 1.95 | 0 | 7.45 | 6.52 | 0.02 | 0 | 0 | 0 | 0 | 0 | 0 | 0 | 0 | 0 | 0 | 0 |
| 2.05 | 0 | 6.78 | 6.53 | 0.75 | 0 | 0 | 0 | 0 | 0 | 0 | 0 | 0 | 0 | 0 | 0 |
| 2.15 | 0 | 3.77 | 4.02 | 3.99 | 0 | 0 | 0 | 0 | 0 | 0 | 0 | 0 | 0 | 0 | 0 |
| 2.25 | 0 | 2.03 | 2.37 | 6.54 | 0 | 0 | 0 | 0 | 0 | 0 | 0 | 0 | 0 | 0 | 0 |
| 2.35 | 0 | 1.31 | 1.37 | 5.49 | 0.06 | 0 | 0 | 0 | 0 | 0 | 0 | 0 | 0 | 0 | 0 |
| 2.45 | 0 | 0.80 | 0.85 | 3.14 | 0.34 | 0 | 0 | 0 | 0 | 0.03 | 0 | 0 | 0 | 0 | 0 |
| 2.55 | 0 | 0.48 | 0.53 | 1.42 | 1.57 | 0 | 0 | 0 | 0 | 0.33 | 0 | 0 | 0 | 0 | 0 |
| 2.65 | 0.04 | 0.26 | 0.26 | 0.62 | 3.58 | 0 | 0.13 | 0 | 0 | 1.81 | 0 | 0 | 0 | 0 | 0 |
| 2.75 | 0.29 | 0.13 | 0.13 | 0.26 | 4.93 | 0 | 0.89 | 0 | 0 | 5.12 | 0 | 0 | 0 | 0 | 0 |
| 2.85 | 0.94 | 0.05 | 0.05 | 0.11 | 4.79 | 0 | 4.02 | 0 | 0 | 8.07 | 0 | 0.01 | 0.03 | 0 | 0 |
| 2.95 | 1.88 | 0.01 | 0.02 | 0.04 | 3.29 | 0 | 9.93 | 0 | 0 | 6.14 | 0 | 0.33 | 0.42 | 0 | 0 |
| 3.05 | 2.55 | 0 | 0 | 0.01 | 1.92 | 0 | 12.53 | 0 | 0.05 | 3.42 | 0 | 1.25 | 2.08 | 0.01 | 0 |
| 3.15 | 2.92 | 0 | 0 | 0 | 0.89 | 0.15 | 11.39 | 0 | 0.25 | 1.61 | 0 | 2.60 | 6.08 | 0.09 | 0.05 |
| 3.25 | 3.05 | 0 | 0 | 0 | 0.42 | 1.00 | 8.64 | 0 | 1.41 | 1.68 | 0 | 2.96 | 10.08 | 0.56 | 0.88 |
| 3.35 | 2.93 | 0 | 0 | 0 | 0.17 | 2.60 | 7.51 | 0 | 4.17 | 3.39 | 0 | 2.09 | 11.01 | 2.09 | 2.98 |
| 3.45 | 2.74 | 0 | 0.01 | 0.01 | 0.15 | 5.79 | 5.93 | 0 | 7.93 | 4.37 | 0 | 0.87 | 7.77 | 3.89 | 5.48 |
| 3.55 | 1.90 | 0.03 | 0.06 | 0.03 | 0.29 | 5.17 | 3.24 | 0 | 8.56 | 4.35 | 0 | 0.29 | 4.06 | 5.23 | 4.87 |
| 3.65 | 0.92 | 0.13 | 0.21 | 0.11 | 0.53 | 2.51 | 0.97 | 0 | 6.83 | 2.70 | 0 | 0.06 | 1.82 | 4.38 | 2.76 |
| 3.75 | 0.34 | 0.41 | 0.58 | 0.34 | 0.66 | 0.67 | 0.18 | 0 | 3.66 | 0.97 | 0 | 0 | 0.63 | 2.96 | 0.77 |
| 3.85 | 0.16 | 0.95 | 1.51 | 0.75 | 0.66 | 0.10 | 0.02 | 0.02 | 1.48 | 0.33 | 0 | 0 | 0.20 | 1.36 | 0.15 |
| 3.95 | 0.17 | 1.70 | 2.55 | 1.29 | 0.51 | 0.02 | 0 | 0.09 | 0.40 | 0.17 | 0 | 0 | 0.05 | 0.53 | 0.05 |
| 4.05 | 0.24 | 2.62 | 3.56 | 1.80 | 0.45 | 0.17 | 0 | 0.48 | 0.11 | 0.19 | 0 | 0 | 0.01 | 0.18 | 0.11 |
| 4.15 | 0.38 | 3.01 | 3.71 | 1.87 | 0.47 | 0.45 | 0 | 0.94 | 0.02 | 0.78 | 0 | 0 | 0.01 | 0.05 | 0.28 |
| 4.25 | 0.52 | 2.75 | 2.93 | 1.50 | 0.51 | 1.01 | 0 | 0.88 | 0 | 2.27 | 0 | 0.01 | 0.14 | 0 | 0.75 |
| 4.35 | 0.75 | 1.60 | 1.77 | 0.92 | 0.53 | 1.99 | 0 | 0.49 | 0 | 4.35 | 0 | 0.08 | 0.58 | 0 | 1.55 |
| 4.45 | 1.07 | 0.76 | 0.83 | 0.44 | 0.37 | 3.21 | 0 | 0.15 | 0 | 6.46 | 0 | 0.34 | 1.41 | 0 | 2.12 |
| 4.55 | 1.36 | 0.43 | 0.44 | 0.30 | 0.21 | 4.10 | 0 | 0.04 | 0 | 7.16 | 0 | 1.06 | 2.07 | 0 | 2.17 |
| 4.65 | 1.40 | 0.66 | 0.42 | 0.46 | 0.07 | 4.03 | 0 | 0.01 | 0 | 5.91 | 0 | 2.06 | 1.90 | 0.02 | 1.81 |
| 4.75 | 1.19 | 1.14 | 0.69 | 0.76 | 0.06 | 3.32 | 0 | 0 | 0 | 3.17 | 0 | 2.42 | 1.53 | 0.10 | 0.94 |
| 4.85 | 0.87 | 1.44 | 1.06 | 1.07 | 0.17 | 1.69 | 0 | 0 | 0 | 1.23 | 0 | 1.88 | 1.08 | 0.29 | 0.52 |
| 4.95 | 0.47 | 1.47 | 1.14 | 1.53 | 0.56 | 0.68 | 0 | 0 | 0 | 0.42 | 0 | 1.13 | 0.74 | 0.66 | 0.25 |
| 5.05 | 0.24 | 1.25 | 1.21 | 2.02 | 1.24 | 0.17 | 0.01 | 0.03 | 0 | 0.13 | 0 | 0.58 | 0.38 | 0.92 | 0.14 |
| 5.15 | 0.10 | 1.15 | 1.23 | 2.36 | 2.00 | 0.06 | 0.04 | 0.12 | 0 | 0.06 | 0 | 0.50 | 0.20 | 1.01 | 0.03 |
| 5.25 | 0.11 | 1.24 | 1.11 | 2.19 | 2.35 | 0.10 | 0.23 | 0.38 | 0 | 0.13 | 0 | 0.84 | 0.13 | 0.65 | 0.11 |
| 5.35 | 0.28 | 1.02 | 0.89 | 1.92 | 2.38 | 0.31 | 0.67 | 0.68 | 0 | 0.34 | 0 | 1.82 | 0.41 | 0.37 | 0.47 |
| 5.45 | 0.74 | 0.55 | 0.61 | 1.45 | 2.47 | 1.37 | 1.80 | 0.92 | 0 | 1.00 | 0 | 3.15 | 1.10 | 0.16 | 1.08 |
| 5.55 | 1.41 | 0.24 | 0.43 | 1.04 | 2.41 | 2.83 | 3.38 | 0.84 | 0.02 | 1.82 | 0.01 | 3.08 | 2.40 | 0.20 | 1.82 |
| 5.65 | 2.07 | 0.24 | 0.44 | 0.60 | 2.24 | 4.68 | 5.06 | 0.46 | 0.06 | 2.72 | 0.04 | 2.52 | 3.87 | 0.40 | 2.70 |
| 5.75 | 2.42 | 0.57 | 0.46 | 0.38 | 1.86 | 5.75 | 5.95 | 0.21 | 0.30 | 2.94 | 0.19 | 1.55 | 4.30 | 0.92 | 2.67 |
| 5.85 | 2.32 | 1.11 | 0.50 | 0.38 | 1.16 | 5.70 | 5.92 | 0.14 | 1.11 | 2.36 | 0.59 | 0.70 | 3.90 | 1.61 | 2.21 |
| 5.95 | 1.95 | 1.54 | 0.56 | 0.52 | 0.67 | 3.42 | 4.60 | 0.24 | 2.15 | 1.19 | 1.17 | 0.24 | 3.11 | 2.48 | 1.38 |

At 1125 K:

| r (Å) | O–O | O–Mg | O–Zn | O–Cd | O–Ba | Mg–Mg | Mg–Zn | Mg–Cd | Mg–Ba | Zn–Zn | Zn–Cd | Zn–Ba | Cd–Cd | Cd–Ba | Ba–Ba |
| --- | --- | --- | --- | --- | --- | --- | --- | --- | --- | --- | --- | --- | --- | --- | --- |
| 1.65 | 0 | 0.01 | 0.01 | 0 | 0 | 0 | 0 | 0 | 0 | 0 | 0 | 0 | 0 | 0 | 0 |
| 1.75 | 0 | 0.35 | 0.32 | 0 | 0 | 0 | 0 | 0 | 0 | 0 | 0 | 0 | 0 | 0 | 0 |
| 1.85 | 0 | 2.62 | 2.98 | 0 | 0 | 0 | 0 | 0 | 0 | 0 | 0 | 0 | 0 | 0 | 0 |
| 1.95 | 0 | 6.41 | 5.83 | 0.15 | 0 | 0 | 0 | 0 | 0 | 0 | 0 | 0 | 0 | 0 | 0 |
| 2.05 | 0 | 6.12 | 5.83 | 1.45 | 0 | 0 | 0 | 0 | 0 | 0 | 0 | 0 | 0 | 0 | 0 |
| 2.15 | 0 | 4.01 | 4.00 | 4.00 | 0 | 0 | 0 | 0 | 0 | 0 | 0 | 0 | 0 | 0 | 0 |
| 2.25 | 0 | 2.31 | 2.27 | 5.41 | 0.02 | 0 | 0 | 0 | 0 | 0 | 0 | 0 | 0 | 0 | 0 |
| 2.35 | 0 | 1.33 | 1.55 | 4.74 | 0.22 | 0 | 0 | 0 | 0 | 0 | 0 | 0 | 0 | 0 | 0 |
| 2.45 | 0 | 0.92 | 0.95 | 3.00 | 0.89 | 0 | 0 | 0 | 0 | 0.16 | 0 | 0 | 0 | 0 | 0 |
| 2.55 | 0.02 | 0.54 | 0.55 | 1.83 | 2.12 | 0 | 0.06 | 0 | 0 | 0.80 | 0 | 0 | 0 | 0 | 0 |
| 2.65 | 0.15 | 0.30 | 0.37 | 0.96 | 3.33 | 0 | 0.57 | 0 | 0 | 2.70 | 0 | 0.01 | 0.01 | 0 | 0 |
| 2.75 | 0.45 | 0.20 | 0.24 | 0.50 | 3.74 | 0 | 1.97 | 0 | 0 | 5.02 | 0 | 0.05 | 0.03 | 0 | 0 |
| 2.85 | 1.05 | 0.13 | 0.13 | 0.24 | 3.77 | 0 | 5.10 | 0 | 0 | 5.45 | 0 | 0.18 | 0.31 | 0 | 0 |
| 2.95 | 1.74 | 0.05 | 0.07 | 0.12 | 2.96 | 0 | 7.96 | 0 | 0.03 | 5.70 | 0 | 0.44 | 0.91 | 0.02 | 0 |
| 3.05 | 2.28 | 0.02 | 0.03 | 0.07 | 2.27 | 0.06 | 10.34 | 0 | 0.16 | 4.36 | 0 | 1.26 | 2.84 | 0.10 | 0.02 |
| 3.15 | 2.61 | 0.01 | 0.01 | 0.03 | 1.32 | 0.24 | 10.30 | 0 | 0.77 | 2.22 | 0 | 2.23 | 5.48 | 0.28 | 0.37 |
| 3.25 | 2.93 | 0.01 | 0.01 | 0.01 | 0.79 | 0.94 | 9.25 | 0 | 2.05 | 2.56 | 0 | 2.48 | 8.26 | 1.01 | 0.99 |
| 3.35 | 2.79 | 0.01 | 0.03 | 0.01 | 0.49 | 2.59 | 8.02 | 0 | 4.35 | 2.97 | 0 | 1.98 | 8.74 | 2.18 | 2.53 |
| 3.45 | 2.44 | 0.03 | 0.08 | 0.04 | 0.39 | 3.82 | 5.76 | 0 | 5.84 | 3.44 | 0 | 1.16 | 7.29 | 3.23 | 3.58 |
| 3.55 | 1.93 | 0.11 | 0.15 | 0.08 | 0.43 | 4.60 | 3.94 | 0 | 7.39 | 3.48 | 0 | 0.56 | 5.14 | 4.09 | 4.51 |
| 3.65 | 1.26 | 0.26 | 0.34 | 0.20 | 0.44 | 3.20 | 1.85 | 0 | 5.83 | 2.65 | 0 | 0.18 | 2.87 | 3.75 | 2.98 |
| 3.75 | 0.67 | 0.51 | 0.86 | 0.42 | 0.57 | 1.76 | 0.69 | 0.01 | 4.45 | 1.66 | 0 | 0.03 | 1.51 | 3.06 | 1.83 |
| 3.85 | 0.40 | 0.86 | 1.47 | 0.74 | 0.58 | 0.62 | 0.23 | 0.05 | 2.39 | 0.97 | 0 | 0.02 | 0.64 | 1.97 | 0.82 |
| 3.95 | 0.28 | 1.54 | 2.26 | 1.13 | 0.53 | 0.24 | 0.04 | 0.19 | 1.07 | 0.68 | 0 | 0 | 0.25 | 0.99 | 0.42 |
| 4.05 | 0.29 | 2.11 | 2.89 | 1.38 | 0.52 | 0.36 | 0.01 | 0.48 | 0.49 | 0.67 | 0 | 0 | 0.14 | 0.49 | 0.37 |
| 4.15 | 0.40 | 2.55 | 3.05 | 1.52 | 0.47 | 0.76 | 0 | 0.74 | 0.28 | 1.48 | 0 | 0.01 | 0.11 | 0.25 | 0.71 |
| 4.25 | 0.55 | 2.47 | 2.65 | 1.37 | 0.40 | 1.27 | 0 | 0.60 | 0.04 | 2.50 | 0 | 0.09 | 0.33 | 0.05 | 0.93 |
| 4.35 | 0.73 | 1.90 | 2.09 | 1.08 | 0.45 | 2.08 | 0 | 0.50 | 0.01 | 3.45 | 0 | 0.19 | 0.65 | 0.01 | 1.13 |
| 4.45 | 0.96 | 1.27 | 1.42 | 0.77 | 0.34 | 2.83 | 0 | 0.30 | 0 | 5.18 | 0 | 0.51 | 1.19 | 0.01 | 1.43 |
| 4.55 | 1.13 | 0.84 | 0.89 | 0.59 | 0.27 | 3.29 | 0 | 0.16 | 0 | 5.58 | 0 | 1.09 | 1.62 | 0.01 | 1.58 |
| 4.65 | 1.16 | 0.79 | 0.68 | 0.57 | 0.22 | 3.63 | 0 | 0.06 | 0 | 4.72 | 0 | 1.49 | 1.58 | 0.06 | 1.60 |
| 4.75 | 1.10 | 1.03 | 0.72 | 0.77 | 0.20 | 2.91 | 0 | 0.02 | 0 | 3.97 | 0 | 1.76 | 1.50 | 0.13 | 1.16 |
| 4.85 | 0.89 | 1.25 | 0.90 | 1.04 | 0.35 | 1.92 | 0 | 0.01 | 0 | 2.54 | 0 | 1.78 | 1.16 | 0.35 | 0.75 |
| 4.95 | 0.63 | 1.29 | 1.00 | 1.44 | 0.68 | 1.22 | 0.01 | 0.02 | 0 | 1.46 | 0 | 1.50 | 0.89 | 0.53 | 0.53 |
| 5.05 | 0.41 | 1.26 | 1.13 | 1.80 | 1.17 | 0.54 | 0.05 | 0.06 | 0 | 0.62 | 0 | 1.04 | 0.54 | 0.70 | 0.34 |
| 5.15 | 0.29 | 1.20 | 1.11 | 2.01 | 1.68 | 0.24 | 0.18 | 0.17 | 0 | 0.27 | 0 | 1.00 | 0.41 | 0.75 | 0.32 |
| 5.25 | 0.28 | 1.16 | 1.07 | 2.03 | 1.99 | 0.27 | 0.43 | 0.36 | 0 | 0.35 | 0 | 1.22 | 0.42 | 0.70 | 0.38 |
| 5.35 | 0.43 | 0.93 | 0.88 | 1.85 | 2.23 | 0.56 | 0.88 | 0.53 | 0 | 0.56 | 0 | 1.80 | 0.58 | 0.54 | 0.76 |
| 5.45 | 0.79 | 0.71 | 0.77 | 1.53 | 2.21 | 1.38 | 1.78 | 0.67 | 0 | 0.99 | 0.01 | 2.41 | 1.22 | 0.39 | 1.08 |
| 5.55 | 1.18 | 0.52 | 0.60 | 1.15 | 2.23 | 2.59 | 2.83 | 0.70 | 0.02 | 1.53 | 0.03 | 2.46 | 2.12 | 0.40 | 1.53 |
| 5.65 | 1.71 | 0.51 | 0.53 | 0.84 | 2.04 | 3.80 | 4.11 | 0.54 | 0.14 | 1.93 | 0.11 | 2.09 | 2.86 | 0.55 | 1.88 |
| 5.75 | 2.02 | 0.64 | 0.47 | 0.63 | 1.78 | 5.12 | 4.86 | 0.41 | 0.42 | 2.18 | 0.31 | 1.73 | 3.46 | 0.91 | 2.06 |
| 5.85 | 2.08 | 0.89 | 0.50 | 0.52 | 1.40 | 4.82 | 5.25 | 0.31 | 0.92 | 2.14 | 0.64 | 1.06 | 3.49 | 1.40 | 1.61 |
| 5.95 | 1.87 | 1.22 | 0.56 | 0.51 | 1.06 | 3.73 | 4.33 | 0.33 | 1.69 | 1.56 | 0.92 | 0.76 | 3.15 | 1.90 | 1.56 |

At 1550 K:

| r (Å) | O–O | O–Mg | O–Zn | O–Cd | O–Ba | Mg–Mg | Mg–Zn | Mg–Cd | Mg–Ba | Zn–Zn | Zn–Cd | Zn–Ba | Cd–Cd | Cd–Ba | Ba–Ba |
| --- | --- | --- | --- | --- | --- | --- | --- | --- | --- | --- | --- | --- | --- | --- | --- |
| 1.65 | 0 | 0.03 | 0.02 | 0 | 0 | 0 | 0 | 0 | 0 | 0 | 0 | 0 | 0 | 0 | 0 |
| 1.75 | 0 | 0.53 | 0.62 | 0 | 0 | 0 | 0 | 0 | 0 | 0 | 0 | 0 | 0 | 0 | 0 |
| 1.85 | 0 | 2.97 | 3.06 | 0.02 | 0 | 0 | 0 | 0 | 0 | 0 | 0 | 0 | 0 | 0 | 0 |
| 1.95 | 0 | 5.83 | 5.43 | 0.44 | 0 | 0 | 0 | 0 | 0 | 0 | 0 | 0 | 0 | 0 | 0 |
| 2.05 | 0 | 5.61 | 5.43 | 1.89 | 0 | 0 | 0 | 0 | 0 | 0 | 0 | 0 | 0 | 0 | 0 |
| 2.15 | 0 | 3.96 | 3.65 | 4.01 | 0.02 | 0 | 0 | 0 | 0 | 0 | 0 | 0 | 0 | 0 | 0 |
| 2.25 | 0 | 2.40 | 2.54 | 4.63 | 0.08 | 0 | 0 | 0 | 0 | 0 | 0 | 0 | 0 | 0 | 0 |
| 2.35 | 0 | 1.46 | 1.56 | 4.09 | 0.49 | 0 | 0 | 0 | 0 | 0 | 0 | 0 | 0 | 0 | 0 |
| 2.45 | 0.01 | 0.93 | 0.99 | 2.86 | 1.26 | 0 | 0.06 | 0 | 0 | 0.35 | 0 | 0 | 0 | 0 | 0 |
| 2.55 | 0.06 | 0.67 | 0.67 | 1.87 | 2.21 | 0 | 0.24 | 0 | 0 | 1.44 | 0 | 0 | 0 | 0 | 0 |
| 2.65 | 0.21 | 0.43 | 0.51 | 1.15 | 2.93 | 0 | 0.78 | 0 | 0 | 1.93 | 0 | 0.01 | 0.03 | 0 | 0 |
| 2.75 | 0.50 | 0.28 | 0.33 | 0.78 | 3.36 | 0 | 2.08 | 0 | 0 | 3.94 | 0 | 0.01 | 0.13 | 0 | 0 |
| 2.85 | 1.07 | 0.17 | 0.22 | 0.44 | 3.19 | 0 | 5.04 | 0 | 0.02 | 5.80 | 0 | 0.15 | 0.56 | 0.01 | 0 |
| 2.95 | 1.57 | 0.11 | 0.15 | 0.27 | 2.70 | 0.02 | 7.24 | 0 | 0.04 | 5.36 | 0 | 0.43 | 1.54 | 0.04 | 0 |
| 3.05 | 2.15 | 0.08 | 0.06 | 0.13 | 2.05 | 0.10 | 8.88 | 0 | 0.34 | 4.45 | 0 | 1.17 | 3.12 | 0.14 | 0.14 |
| 3.15 | 2.51 | 0.04 | 0.06 | 0.09 | 1.52 | 0.31 | 9.52 | 0 | 1.06 | 3.30 | 0 | 1.71 | 5.07 | 0.58 | 0.42 |
| 3.25 | 2.65 | 0.04 | 0.03 | 0.06 | 1.09 | 0.85 | 9.01 | 0 | 2.01 | 2.54 | 0 | 2.14 | 6.92 | 1.33 | 1.14 |
| 3.35 | 2.56 | 0.05 | 0.07 | 0.06 | 0.78 | 2.01 | 7.70 | 0 | 3.62 | 3.00 | 0 | 1.85 | 7.09 | 2.05 | 2.52 |
| 3.45 | 2.40 | 0.10 | 0.12 | 0.10 | 0.56 | 3.56 | 6.24 | 0 | 5.29 | 3.04 | 0 | 1.38 | 6.69 | 2.83 | 3.31 |
| 3.55 | 1.91 | 0.15 | 0.26 | 0.15 | 0.51 | 3.98 | 4.52 | 0 | 5.75 | 2.94 | 0 | 0.88 | 5.22 | 3.39 | 3.22 |
| 3.65 | 1.42 | 0.30 | 0.51 | 0.29 | 0.54 | 3.67 | 2.60 | 0 | 5.70 | 2.57 | 0 | 0.51 | 3.65 | 3.33 | 3.04 |
| 3.75 | 0.95 | 0.49 | 0.84 | 0.50 | 0.51 | 1.99 | 1.51 | 0.03 | 4.43 | 1.95 | 0 | 0.20 | 2.22 | 3.03 | 1.99 |
| 3.85 | 0.65 | 0.85 | 1.37 | 0.72 | 0.59 | 1.10 | 0.62 | 0.10 | 2.91 | 1.38 | 0 | 0.07 | 1.29 | 2.22 | 1.44 |
| 3.95 | 0.46 | 1.30 | 1.85 | 0.93 | 0.61 | 0.69 | 0.33 | 0.28 | 2.12 | 1.09 | 0 | 0.02 | 0.77 | 1.30 | 0.79 |
| 4.05 | 0.41 | 1.75 | 2.47 | 1.13 | 0.49 | 0.75 | 0.11 | 0.50 | 1.09 | 1.35 | 0 | 0.01 | 0.37 | 0.81 | 0.64 |
| 4.15 | 0.48 | 2.23 | 2.55 | 1.23 | 0.46 | 0.85 | 0.03 | 0.49 | 0.48 | 1.87 | 0 | 0.01 | 0.34 | 0.38 | 0.52 |
| 4.25 | 0.54 | 2.20 | 2.52 | 1.19 | 0.49 | 1.16 | 0.01 | 0.57 | 0.22 | 2.31 | 0 | 0.14 | 0.44 | 0.23 | 0.91 |
| 4.35 | 0.71 | 1.96 | 2.13 | 1.11 | 0.43 | 1.96 | 0.01 | 0.46 | 0.13 | 3.16 | 0 | 0.25 | 0.68 | 0.09 | 1.03 |
| 4.45 | 0.83 | 1.50 | 1.68 | 0.92 | 0.35 | 2.16 | 0 | 0.31 | 0.04 | 4.08 | 0 | 0.50 | 0.94 | 0.02 | 1.26 |
| 4.55 | 0.98 | 1.26 | 1.27 | 0.76 | 0.29 | 2.46 | 0 | 0.24 | 0.01 | 4.51 | 0 | 0.99 | 1.36 | 0.05 | 1.48 |
| 4.65 | 1.01 | 1.04 | 0.99 | 0.78 | 0.27 | 3.05 | 0 | 0.11 | 0.01 | 4.20 | 0 | 1.31 | 1.38 | 0.11 | 1.31 |
| 4.75 | 0.99 | 1.02 | 0.89 | 0.91 | 0.28 | 2.68 | 0 | 0.06 | 0 | 4.12 | 0 | 1.41 | 1.37 | 0.21 | 1.15 |
| 4.85 | 0.86 | 1.07 | 0.87 | 1.06 | 0.38 | 2.18 | 0.01 | 0.06 | 0 | 2.80 | 0 | 1.54 | 1.22 | 0.35 | 0.83 |
| 4.95 | 0.70 | 1.12 | 0.91 | 1.34 | 0.69 | 1.70 | 0.03 | 0.06 | 0 | 1.97 | 0 | 1.33 | 0.91 | 0.48 | 0.70 |
| 5.05 | 0.55 | 1.17 | 1.00 | 1.59 | 1.07 | 1.09 | 0.10 | 0.11 | 0 | 1.35 | 0 | 1.15 | 0.74 | 0.54 | 0.62 |
| 5.15 | 0.48 | 1.21 | 1.06 | 1.77 | 1.50 | 0.77 | 0.23 | 0.20 | 0 | 0.85 | 0 | 1.18 | 0.62 | 0.63 | 0.42 |
| 5.25 | 0.44 | 1.14 | 1.01 | 1.86 | 1.78 | 0.56 | 0.53 | 0.30 | 0 | 0.72 | 0 | 1.45 | 0.61 | 0.60 | 0.57 |
| 5.35 | 0.55 | 1.02 | 0.95 | 1.76 | 2.03 | 0.79 | 0.91 | 0.43 | 0.01 | 0.67 | 0 | 1.65 | 0.89 | 0.60 | 0.70 |
| 5.45 | 0.77 | 0.88 | 0.82 | 1.57 | 2.15 | 1.26 | 1.66 | 0.56 | 0.03 | 0.99 | 0.03 | 2.02 | 1.23 | 0.50 | 1.04 |
| 5.55 | 1.07 | 0.72 | 0.67 | 1.26 | 2.14 | 2.18 | 2.58 | 0.57 | 0.07 | 1.27 | 0.06 | 2.06 | 1.83 | 0.53 | 1.32 |
| 5.65 | 1.42 | 0.66 | 0.62 | 1.02 | 2.02 | 3.26 | 3.40 | 0.53 | 0.21 | 1.57 | 0.14 | 2.13 | 2.31 | 0.65 | 1.32 |
| 5.75 | 1.70 | 0.72 | 0.54 | 0.81 | 1.75 | 3.91 | 4.04 | 0.50 | 0.41 | 1.90 | 0.34 | 1.69 | 2.87 | 0.96 | 1.78 |
| 5.85 | 1.82 | 0.81 | 0.54 | 0.66 | 1.45 | 4.23 | 4.49 | 0.44 | 0.85 | 1.66 | 0.50 | 1.47 | 3.06 | 1.37 | 1.60 |
| 5.95 | 1.83 | 0.96 | 0.57 | 0.58 | 1.15 | 3.75 | 4.27 | 0.37 | 1.32 | 1.63 | 0.73 | 1.10 | 3.02 | 1.69 | 1.61 |

At 1950 K:

| r (Å) | O–O | O–Mg | O–Zn | O–Cd | O–Ba | Mg–Mg | Mg–Zn | Mg–Cd | Mg–Ba | Zn–Zn | Zn–Cd | Zn–Ba | Cd–Cd | Cd–Ba | Ba–Ba |
| --- | --- | --- | --- | --- | --- | --- | --- | --- | --- | --- | --- | --- | --- | --- | --- |
| 1.65 | 0 | 0.06 | 0.09 | 0 | 0 | 0 | 0 | 0 | 0 | 0 | 0 | 0 | 0 | 0 | 0 |
| 1.75 | 0 | 0.84 | 1.12 | 0 | 0 | 0 | 0 | 0 | 0 | 0 | 0 | 0 | 0 | 0 | 0 |
| 1.85 | 0 | 3.57 | 3.53 | 0.08 | 0 | 0 | 0 | 0 | 0 | 0 | 0 | 0 | 0 | 0 | 0 |
| 1.95 | 0 | 5.13 | 5.20 | 0.67 | 0 | 0 | 0 | 0 | 0 | 0 | 0 | 0 | 0 | 0 | 0 |
| 2.05 | 0 | 5.29 | 4.58 | 2.21 | 0.02 | 0 | 0 | 0 | 0 | 0 | 0 | 0 | 0 | 0 | 0 |
| 2.15 | 0 | 3.75 | 3.52 | 3.78 | 0.02 | 0 | 0 | 0 | 0 | 0 | 0 | 0 | 0 | 0 | 0 |
| 2.25 | 0 | 2.51 | 2.43 | 4.26 | 0.23 | 0 | 0.02 | 0 | 0 | 0.04 | 0 | 0 | 0 | 0 | 0 |
| 2.35 | 0.01 | 1.51 | 1.62 | 3.66 | 0.73 | 0 | 0.03 | 0 | 0 | 0.18 | 0 | 0 | 0 | 0 | 0 |
| 2.45 | 0.04 | 1.09 | 1.05 | 2.65 | 1.31 | 0 | 0.10 | 0 | 0 | 0.97 | 0 | 0 | 0.01 | 0 | 0 |
| 2.55 | 0.11 | 0.60 | 0.69 | 1.83 | 2.28 | 0 | 0.42 | 0 | 0 | 1.62 | 0 | 0 | 0.02 | 0 | 0 |
| 2.65 | 0.28 | 0.46 | 0.57 | 1.31 | 2.72 | 0 | 1.22 | 0 | 0 | 2.97 | 0 | 0.01 | 0.18 | 0 | 0 |
| 2.75 | 0.65 | 0.32 | 0.39 | 0.83 | 2.93 | 0 | 2.83 | 0 | 0 | 3.90 | 0 | 0.12 | 0.36 | 0.01 | 0 |
| 2.85 | 1.08 | 0.21 | 0.32 | 0.52 | 2.82 | 0 | 5.20 | 0 | 0.07 | 4.57 | 0 | 0.32 | 0.89 | 0.04 | 0 |
| 2.95 | 1.62 | 0.18 | 0.18 | 0.37 | 2.56 | 0.07 | 7.19 | 0 | 0.25 | 4.31 | 0 | 0.63 | 1.95 | 0.13 | 0.04 |
| 3.05 | 1.95 | 0.12 | 0.18 | 0.27 | 2.08 | 0.32 | 8.05 | 0 | 0.57 | 4.33 | 0 | 1.07 | 2.96 | 0.27 | 0.06 |
| 3.15 | 2.29 | 0.12 | 0.12 | 0.18 | 1.55 | 0.51 | 8.26 | 0 | 1.19 | 3.58 | 0 | 1.57 | 4.66 | 0.69 | 0.73 |
| 3.25 | 2.44 | 0.09 | 0.10 | 0.14 | 1.25 | 1.09 | 8.14 | 0 | 2.65 | 3.19 | 0 | 1.76 | 5.82 | 1.32 | 1.25 |
| 3.35 | 2.42 | 0.09 | 0.13 | 0.14 | 0.94 | 1.93 | 7.85 | 0 | 3.57 | 2.60 | 0 | 1.75 | 6.07 | 2.03 | 1.97 |
| 3.45 | 2.16 | 0.14 | 0.26 | 0.16 | 0.82 | 2.44 | 5.87 | 0 | 4.69 | 2.73 | 0 | 1.25 | 5.68 | 2.57 | 2.26 |
| 3.55 | 1.93 | 0.22 | 0.39 | 0.23 | 0.67 | 3.18 | 4.43 | 0.01 | 5.13 | 2.69 | 0 | 0.99 | 5.14 | 2.87 | 3.18 |
| 3.65 | 1.46 | 0.38 | 0.60 | 0.34 | 0.57 | 2.94 | 3.13 | 0.01 | 4.88 | 2.26 | 0 | 0.49 | 3.89 | 3.18 | 2.99 |
| 3.75 | 1.09 | 0.58 | 0.89 | 0.50 | 0.54 | 2.55 | 2.19 | 0.07 | 4.06 | 2.25 | 0 | 0.33 | 2.73 | 2.45 | 2.31 |
| 3.85 | 0.82 | 0.84 | 1.37 | 0.63 | 0.59 | 1.75 | 1.10 | 0.11 | 3.09 | 1.83 | 0 | 0.20 | 1.82 | 1.99 | 1.53 |
| 3.95 | 0.64 | 1.24 | 1.65 | 0.80 | 0.53 | 1.56 | 0.66 | 0.29 | 2.24 | 1.71 | 0 | 0.13 | 1.19 | 1.69 | 1.15 |
| 4.05 | 0.55 | 1.57 | 2.09 | 0.99 | 0.47 | 1.18 | 0.34 | 0.42 | 1.40 | 1.81 | 0 | 0.08 | 0.80 | 1.10 | 1.22 |
| 4.15 | 0.54 | 1.81 | 2.21 | 1.07 | 0.46 | 1.01 | 0.14 | 0.53 | 0.91 | 2.11 | 0 | 0.08 | 0.68 | 0.70 | 1.02 |
| 4.25 | 0.64 | 1.89 | 2.28 | 1.06 | 0.43 | 1.63 | 0.08 | 0.47 | 0.54 | 2.58 | 0 | 0.19 | 0.64 | 0.38 | 0.79 |
| 4.35 | 0.70 | 1.86 | 2.07 | 1.06 | 0.38 | 1.80 | 0.01 | 0.37 | 0.26 | 3.05 | 0 | 0.34 | 0.81 | 0.27 | 1.18 |
| 4.45 | 0.79 | 1.70 | 1.77 | 0.97 | 0.35 | 1.93 | 0 | 0.33 | 0.11 | 3.39 | 0 | 0.68 | 1.06 | 0.19 | 1.25 |
| 4.55 | 0.85 | 1.48 | 1.52 | 0.92 | 0.33 | 2.47 | 0 | 0.22 | 0.07 | 3.96 | 0 | 0.93 | 1.18 | 0.11 | 0.96 |
| 4.65 | 0.91 | 1.27 | 1.20 | 0.93 | 0.38 | 2.20 | 0.01 | 0.15 | 0.03 | 3.74 | 0 | 0.99 | 1.19 | 0.14 | 1.06 |
| 4.75 | 0.88 | 1.19 | 1.06 | 0.98 | 0.43 | 2.39 | 0.02 | 0.11 | 0 | 3.32 | 0 | 1.26 | 1.23 | 0.23 | 0.98 |
| 4.85 | 0.80 | 1.13 | 1.03 | 1.11 | 0.49 | 2.06 | 0.08 | 0.10 | 0.01 | 2.85 | 0 | 1.32 | 1.06 | 0.32 | 0.86 |
| 4.95 | 0.72 | 1.12 | 0.97 | 1.32 | 0.78 | 1.75 | 0.10 | 0.10 | 0 | 2.37 | 0 | 1.33 | 0.93 | 0.36 | 0.81 |
| 5.05 | 0.65 | 1.12 | 0.93 | 1.52 | 1.06 | 1.31 | 0.24 | 0.16 | 0.01 | 1.73 | 0 | 1.35 | 0.83 | 0.54 | 0.74 |
| 5.15 | 0.58 | 1.07 | 1.00 | 1.61 | 1.38 | 1.06 | 0.37 | 0.20 | 0.01 | 1.41 | 0 | 1.38 | 0.76 | 0.53 | 0.66 |
| 5.25 | 0.60 | 1.04 | 0.92 | 1.68 | 1.62 | 0.91 | 0.72 | 0.27 | 0.01 | 1.07 | 0 | 1.55 | 0.82 | 0.52 | 0.68 |
| 5.35 | 0.66 | 0.95 | 0.89 | 1.61 | 1.79 | 1.20 | 1.15 | 0.40 | 0.04 | 0.98 | 0.03 | 1.71 | 0.95 | 0.56 | 0.86 |
| 5.45 | 0.83 | 0.95 | 0.79 | 1.45 | 1.91 | 1.50 | 1.68 | 0.44 | 0.05 | 1.03 | 0.04 | 1.93 | 1.31 | 0.60 | 0.85 |
| 5.55 | 1.07 | 0.83 | 0.72 | 1.31 | 1.91 | 2.20 | 2.31 | 0.50 | 0.12 | 1.29 | 0.11 | 1.89 | 1.71 | 0.66 | 1.28 |
| 5.65 | 1.29 | 0.80 | 0.69 | 1.09 | 1.83 | 2.67 | 3.02 | 0.51 | 0.28 | 1.50 | 0.21 | 1.94 | 2.11 | 0.75 | 1.24 |
| 5.75 | 1.49 | 0.78 | 0.60 | 0.91 | 1.70 | 3.52 | 3.51 | 0.49 | 0.52 | 1.64 | 0.32 | 1.67 | 2.43 | 0.99 | 1.45 |
| 5.85 | 1.60 | 0.88 | 0.60 | 0.77 | 1.51 | 3.49 | 3.73 | 0.48 | 0.84 | 1.53 | 0.45 | 1.47 | 2.65 | 1.20 | 1.55 |
| 5.95 | 1.61 | 0.92 | 0.61 | 0.70 | 1.33 | 3.34 | 3.74 | 0.51 | 1.22 | 1.47 | 0.65 | 1.33 | 2.59 | 1.36 | 1.56 |

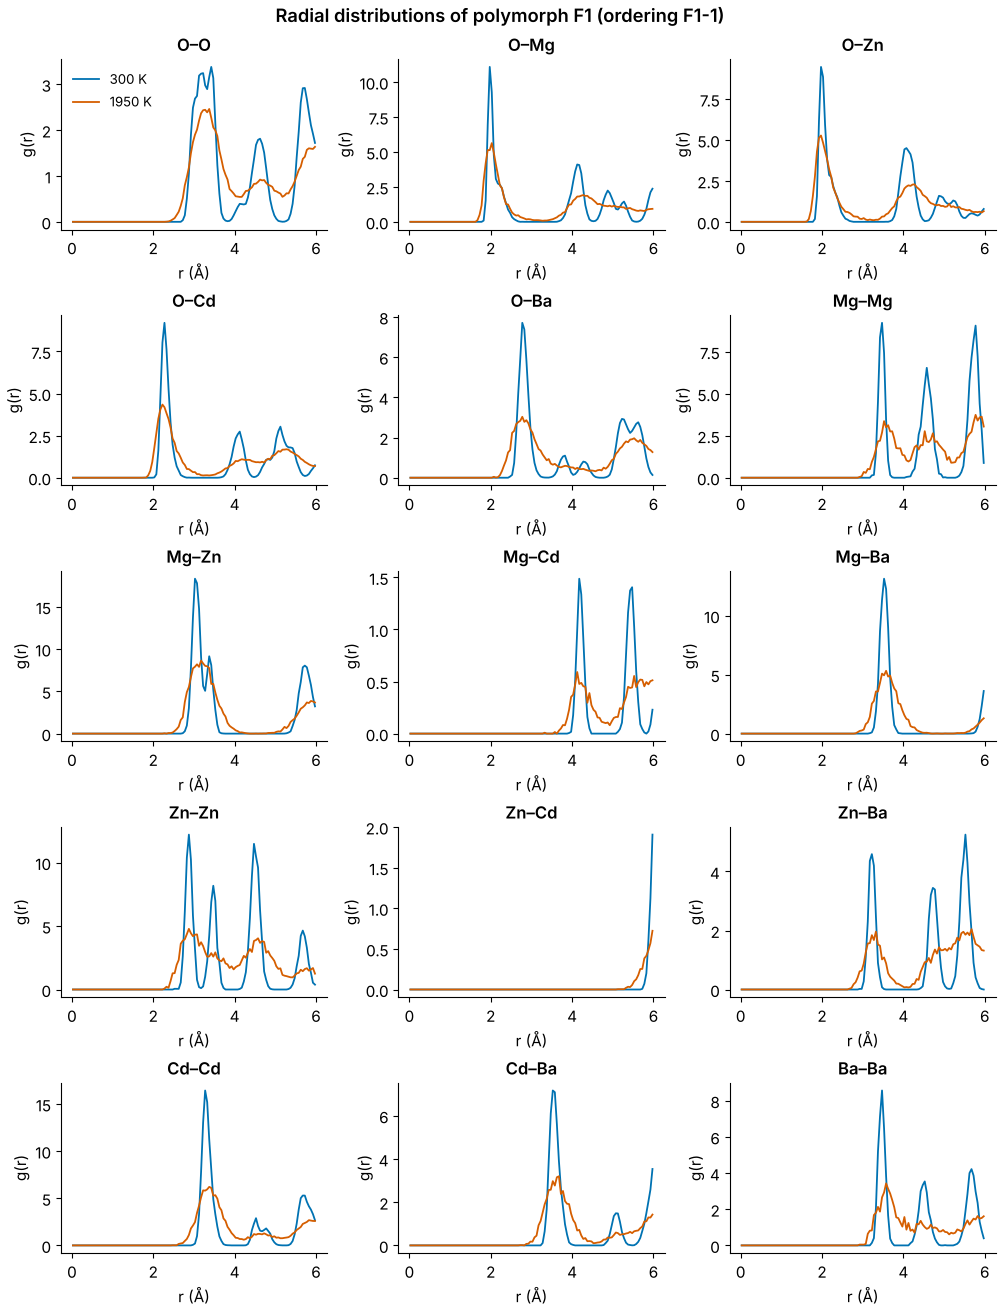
The radial distribution of each pair of elements in polymorph F1 (ordering F1-1), at 300 and 1950 K.

The number of neighbours is the integral of 4πr²ρ g(r) out to the minimum after the first peak, on the finer steps. A peak under 0.8 doesn't count, and a pair is left out unless g(r), smoothed, then falls to under 1 and under 0.6 of the peak within the range gathered.

| T (K) | Pair | Peak (Å) | Height | Minimum (Å) | Of the second round the first | Of the first round the second |
| --- | --- | --- | --- | --- | --- | --- |
| 300 | O–O | 3.23 | 3.2 | 3.85 | 10.00 | 10.00 |
| 700 | O–O | 3.28 | 3.1 | 3.95 | 10.08 | 10.08 |
| 1125 | O–O | 3.23 | 3.0 | 4.00 | 10.15 | 10.15 |
| 1550 | O–O | 3.23 | 2.7 | 4.05 | 10.21 | 10.21 |
| 1950 | O–O | 3.38 | 2.5 | 4.15 | 10.46 | 10.46 |
| 300 | O–Mg | 1.98 | 11.1 | 2.95 | 1.00 | 5.00 |
| 700 | O–Mg | 1.98 | 8.4 | 3.20 | 1.00 | 5.00 |
| 1125 | O–Mg | 1.98 | 7.0 | 3.25 | 1.00 | 5.00 |
| 1550 | O–Mg | 1.98 | 6.0 | 3.25 | 1.00 | 5.00 |
| 1950 | O–Mg | 2.02 | 5.6 | 3.30 | 1.00 | 5.01 |
| 300 | O–Zn | 1.98 | 9.5 | 2.90 | 1.00 | 5.00 |
| 700 | O–Zn | 1.98 | 7.4 | 3.20 | 1.00 | 5.00 |
| 1125 | O–Zn | 1.98 | 6.2 | 3.20 | 1.00 | 4.99 |
| 1550 | O–Zn | 2.02 | 5.7 | 3.25 | 1.00 | 5.00 |
| 1950 | O–Zn | 1.98 | 5.3 | 3.30 | 1.01 | 5.04 |
| 300 | O–Cd | 2.27 | 9.2 | 3.10 | 2.20 | 5.50 |
| 700 | O–Cd | 2.27 | 6.7 | 3.30 | 2.20 | 5.50 |
| 1125 | O–Cd | 2.27 | 5.5 | 3.35 | 2.20 | 5.50 |
| 1550 | O–Cd | 2.23 | 4.7 | 3.35 | 2.20 | 5.51 |
| 1950 | O–Cd | 2.23 | 4.3 | 3.30 | 2.18 | 5.45 |
| 300 | O–Ba | 2.78 | 7.7 | 3.40 | 1.60 | 8.00 |
| 700 | O–Ba | 2.78 | 5.1 | 3.45 | 1.60 | 8.02 |
| 1125 | O–Ba | 2.83 | 3.9 | 4.70 | 2.38 | 11.90 |
| 1550 | O–Ba | 2.73 | 3.4 | 4.70 | 2.37 | 11.85 |
| 1950 | O–Ba | 2.78 | 3.0 | 4.55 | 2.25 | 11.27 |
| 300 | Mg–Mg | 3.48 | 9.2 | 3.90 | 2.00 | 2.00 |
| 700 | Mg–Mg | 3.48 | 6.2 | 3.95 | 2.00 | 2.00 |
| 1125 | Mg–Mg | 3.53 | 5.0 | 4.00 | 2.01 | 2.01 |
| 1550 | Mg–Mg | 3.62 | 4.2 | 4.05 | 2.07 | 2.07 |
| 300 | Mg–Zn | 3.03 | 18.3 | 3.90 | 6.00 | 6.00 |
| 700 | Mg–Zn | 3.08 | 12.7 | 4.00 | 6.00 | 6.00 |
| 1125 | Mg–Zn | 3.12 | 10.7 | 4.20 | 6.00 | 6.00 |
| 1550 | Mg–Zn | 3.18 | 10.1 | 4.50 | 6.00 | 6.00 |
| 1950 | Mg–Zn | 3.18 | 8.6 | 4.50 | 6.00 | 6.00 |
| 300 | Mg–Cd | 4.17 | 1.5 | 4.60 | 1.00 | 0.50 |
| 700 | Mg–Cd | 4.17 | 1.0 | 4.85 | 1.00 | 0.50 |
| 300 | Mg–Ba | 3.53 | 13.1 | 4.10 | 4.00 | 4.00 |
| 700 | Mg–Ba | 3.53 | 9.0 | 4.30 | 4.00 | 4.00 |
| 1125 | Mg–Ba | 3.53 | 7.5 | 4.65 | 4.00 | 4.00 |
| 1550 | Mg–Ba | 3.62 | 6.1 | 4.85 | 4.00 | 4.00 |
| 1950 | Mg–Ba | 3.58 | 5.3 | 5.00 | 4.00 | 4.00 |
| 300 | Zn–Zn | 2.88 | 12.2 | 3.20 | 2.01 | 2.01 |
| 300 | Zn–Ba | 3.23 | 4.6 | 3.70 | 1.00 | 1.00 |
| 700 | Zn–Ba | 3.28 | 3.0 | 3.85 | 1.00 | 1.00 |
| 1125 | Zn–Ba | 3.28 | 2.5 | 4.05 | 1.00 | 1.00 |
| 1550 | Zn–Ba | 3.23 | 2.2 | 4.10 | 1.00 | 1.00 |
| 1950 | Zn–Ba | 3.33 | 2.0 | 4.10 | 1.00 | 1.00 |
| 300 | Cd–Cd | 3.28 | 16.4 | 4.05 | 9.00 | 9.00 |
| 700 | Cd–Cd | 3.33 | 11.3 | 4.10 | 9.00 | 9.00 |
| 1125 | Cd–Cd | 3.38 | 9.2 | 4.15 | 9.00 | 9.00 |
| 1550 | Cd–Cd | 3.33 | 7.4 | 4.15 | 8.98 | 8.98 |
| 1950 | Cd–Cd | 3.38 | 6.2 | 4.20 | 8.95 | 8.95 |
| 300 | Cd–Ba | 3.53 | 7.2 | 4.20 | 2.50 | 5.00 |
| 700 | Cd–Ba | 3.58 | 5.4 | 4.45 | 2.50 | 5.00 |
| 1125 | Cd–Ba | 3.58 | 4.3 | 4.50 | 2.50 | 5.00 |
| 1550 | Cd–Ba | 3.58 | 3.4 | 4.50 | 2.50 | 5.00 |
| 1950 | Cd–Ba | 3.68 | 3.2 | 4.60 | 2.52 | 5.03 |
| 300 | Ba–Ba | 3.48 | 8.6 | 3.90 | 2.00 | 2.00 |
| 700 | Ba–Ba | 3.43 | 5.5 | 4.00 | 2.00 | 2.00 |
| 1125 | Ba–Ba | 3.53 | 4.5 | 4.05 | 2.05 | 2.05 |
| 1550 | Ba–Ba | 3.48 | 3.9 | 4.15 | 2.12 | 2.12 |
| 1950 | Ba–Ba | 3.58 | 3.4 | 4.25 | 2.29 | 2.29 |

#### Vibrational spectra

Each element's spectrum is the power of the Fourier transform of its velocities, in overlapping windows of 4 ps, with the frequencies corrected for the time step. For comparison the 720 harmonic modes of the same box were found at 0 K by finite displacements, up to 19.1 THz, and none is imaginary beyond 0.3i THz. The difference between the two is from expansion and anharmonic motion.

The spectrum of O in 1/THz, smoothed by a Gaussian of σ = 0.15 THz, up to 21.9 THz and without the empty rows:

| THz | Harmonic | 300 K | 700 K | 1125 K | 1550 K | 1950 K |
| --- | --- | --- | --- | --- | --- | --- |
| 0.12 | 0.002 | 0.000 | 0.000 | 0.000 | 0.000 | 0.000 |
| 0.62 | 0.000 | 0.000 | 0.000 | 0.000 | 0.001 | 0.001 |
| 0.88 | 0.000 | 0.000 | 0.001 | 0.001 | 0.002 | 0.002 |
| 1.12 | 0.000 | 0.001 | 0.001 | 0.002 | 0.003 | 0.005 |
| 1.38 | 0.002 | 0.003 | 0.003 | 0.004 | 0.005 | 0.008 |
| 1.62 | 0.003 | 0.006 | 0.005 | 0.007 | 0.009 | 0.011 |
| 1.88 | 0.006 | 0.009 | 0.007 | 0.010 | 0.011 | 0.013 |
| 2.12 | 0.006 | 0.009 | 0.008 | 0.011 | 0.013 | 0.014 |
| 2.38 | 0.008 | 0.010 | 0.010 | 0.012 | 0.014 | 0.017 |
| 2.62 | 0.012 | 0.012 | 0.013 | 0.015 | 0.017 | 0.020 |
| 2.88 | 0.014 | 0.014 | 0.016 | 0.018 | 0.020 | 0.023 |
| 3.12 | 0.020 | 0.017 | 0.018 | 0.020 | 0.023 | 0.026 |
| 3.38 | 0.020 | 0.018 | 0.019 | 0.021 | 0.026 | 0.029 |
| 3.62 | 0.018 | 0.021 | 0.022 | 0.024 | 0.029 | 0.032 |
| 3.88 | 0.026 | 0.025 | 0.027 | 0.028 | 0.033 | 0.037 |
| 4.12 | 0.021 | 0.026 | 0.031 | 0.032 | 0.036 | 0.041 |
| 4.38 | 0.017 | 0.027 | 0.032 | 0.035 | 0.040 | 0.044 |
| 4.62 | 0.029 | 0.030 | 0.033 | 0.038 | 0.042 | 0.045 |
| 4.88 | 0.029 | 0.030 | 0.034 | 0.040 | 0.045 | 0.048 |
| 5.12 | 0.032 | 0.029 | 0.035 | 0.042 | 0.048 | 0.053 |
| 5.38 | 0.021 | 0.029 | 0.038 | 0.046 | 0.054 | 0.059 |
| 5.62 | 0.014 | 0.033 | 0.045 | 0.052 | 0.059 | 0.064 |
| 5.88 | 0.019 | 0.041 | 0.054 | 0.060 | 0.067 | 0.072 |
| 6.12 | 0.047 | 0.057 | 0.062 | 0.068 | 0.075 | 0.076 |
| 6.38 | 0.061 | 0.071 | 0.069 | 0.074 | 0.080 | 0.077 |
| 6.62 | 0.072 | 0.076 | 0.077 | 0.079 | 0.082 | 0.078 |
| 6.88 | 0.085 | 0.084 | 0.086 | 0.085 | 0.083 | 0.079 |
| 7.12 | 0.114 | 0.096 | 0.094 | 0.087 | 0.086 | 0.080 |
| 7.38 | 0.119 | 0.099 | 0.100 | 0.088 | 0.088 | 0.084 |
| 7.62 | 0.103 | 0.100 | 0.104 | 0.090 | 0.087 | 0.086 |
| 7.88 | 0.108 | 0.099 | 0.102 | 0.093 | 0.087 | 0.085 |
| 8.12 | 0.085 | 0.095 | 0.097 | 0.091 | 0.085 | 0.084 |
| 8.38 | 0.097 | 0.096 | 0.095 | 0.088 | 0.082 | 0.082 |
| 8.62 | 0.136 | 0.098 | 0.095 | 0.086 | 0.080 | 0.082 |
| 8.88 | 0.109 | 0.098 | 0.092 | 0.082 | 0.081 | 0.081 |
| 9.12 | 0.091 | 0.098 | 0.084 | 0.079 | 0.081 | 0.081 |
| 9.38 | 0.100 | 0.091 | 0.078 | 0.078 | 0.080 | 0.080 |
| 9.62 | 0.087 | 0.081 | 0.073 | 0.078 | 0.079 | 0.077 |
| 9.88 | 0.070 | 0.074 | 0.072 | 0.080 | 0.078 | 0.077 |
| 10.12 | 0.072 | 0.073 | 0.073 | 0.079 | 0.076 | 0.078 |
| 10.38 | 0.087 | 0.073 | 0.074 | 0.076 | 0.075 | 0.077 |
| 10.62 | 0.064 | 0.067 | 0.073 | 0.074 | 0.074 | 0.077 |
| 10.88 | 0.059 | 0.059 | 0.070 | 0.075 | 0.073 | 0.075 |
| 11.12 | 0.042 | 0.059 | 0.067 | 0.075 | 0.074 | 0.075 |
| 11.38 | 0.063 | 0.062 | 0.068 | 0.073 | 0.076 | 0.075 |
| 11.62 | 0.058 | 0.061 | 0.072 | 0.073 | 0.076 | 0.075 |
| 11.88 | 0.032 | 0.061 | 0.074 | 0.075 | 0.075 | 0.075 |
| 12.12 | 0.032 | 0.073 | 0.075 | 0.078 | 0.074 | 0.074 |
| 12.38 | 0.081 | 0.084 | 0.076 | 0.079 | 0.074 | 0.073 |
| 12.62 | 0.090 | 0.088 | 0.078 | 0.076 | 0.072 | 0.072 |
| 12.88 | 0.076 | 0.090 | 0.079 | 0.073 | 0.070 | 0.070 |
| 13.12 | 0.082 | 0.091 | 0.076 | 0.071 | 0.068 | 0.067 |
| 13.38 | 0.124 | 0.079 | 0.072 | 0.071 | 0.068 | 0.067 |
| 13.62 | 0.095 | 0.063 | 0.068 | 0.068 | 0.067 | 0.066 |
| 13.88 | 0.036 | 0.059 | 0.066 | 0.065 | 0.066 | 0.063 |
| 14.12 | 0.030 | 0.065 | 0.065 | 0.065 | 0.065 | 0.062 |
| 14.38 | 0.051 | 0.068 | 0.061 | 0.064 | 0.064 | 0.062 |
| 14.62 | 0.102 | 0.061 | 0.056 | 0.064 | 0.064 | 0.060 |
| 14.88 | 0.094 | 0.048 | 0.054 | 0.067 | 0.064 | 0.055 |
| 15.12 | 0.041 | 0.042 | 0.057 | 0.068 | 0.064 | 0.051 |
| 15.38 | 0.012 | 0.047 | 0.064 | 0.068 | 0.060 | 0.049 |
| 15.62 | 0.064 | 0.055 | 0.073 | 0.066 | 0.056 | 0.047 |
| 15.88 | 0.047 | 0.069 | 0.081 | 0.062 | 0.051 | 0.045 |
| 16.12 | 0.053 | 0.095 | 0.082 | 0.056 | 0.046 | 0.042 |
| 16.38 | 0.104 | 0.110 | 0.072 | 0.050 | 0.042 | 0.038 |
| 16.62 | 0.154 | 0.096 | 0.056 | 0.044 | 0.037 | 0.033 |
| 16.88 | 0.137 | 0.071 | 0.044 | 0.038 | 0.032 | 0.030 |
| 17.12 | 0.068 | 0.050 | 0.035 | 0.031 | 0.028 | 0.027 |
| 17.38 | 0.041 | 0.032 | 0.029 | 0.026 | 0.025 | 0.024 |
| 17.62 | 0.023 | 0.026 | 0.026 | 0.023 | 0.022 | 0.021 |
| 17.88 | 0.018 | 0.024 | 0.022 | 0.020 | 0.020 | 0.020 |
| 18.12 | 0.023 | 0.018 | 0.018 | 0.017 | 0.017 | 0.017 |
| 18.38 | 0.009 | 0.012 | 0.015 | 0.015 | 0.014 | 0.016 |
| 18.62 | 0.004 | 0.010 | 0.012 | 0.012 | 0.013 | 0.014 |
| 18.88 | 0.008 | 0.010 | 0.009 | 0.011 | 0.011 | 0.013 |
| 19.12 | 0.010 | 0.008 | 0.008 | 0.010 | 0.010 | 0.011 |
| 19.38 | 0.002 | 0.005 | 0.006 | 0.008 | 0.009 | 0.010 |
| 19.62 | 0.000 | 0.003 | 0.005 | 0.007 | 0.008 | 0.009 |
| 19.88 | 0.000 | 0.003 | 0.005 | 0.006 | 0.008 | 0.008 |
| 20.12 | 0.000 | 0.002 | 0.004 | 0.006 | 0.007 | 0.008 |
| 20.38 | 0.000 | 0.002 | 0.003 | 0.005 | 0.006 | 0.007 |
| 20.62 | 0.000 | 0.001 | 0.003 | 0.004 | 0.005 | 0.006 |
| 20.88 | 0.000 | 0.001 | 0.003 | 0.004 | 0.005 | 0.006 |
| 21.12 | 0.000 | 0.001 | 0.002 | 0.004 | 0.004 | 0.005 |
| 21.38 | 0.000 | 0.001 | 0.002 | 0.003 | 0.004 | 0.005 |
| 21.62 | 0.000 | 0.001 | 0.002 | 0.003 | 0.004 | 0.005 |
| 21.88 | 0.000 | 0.001 | 0.002 | 0.003 | 0.003 | 0.004 |

The spectrum of Mg in 1/THz, smoothed by a Gaussian of σ = 0.15 THz, up to 21.9 THz and without the empty rows:

| THz | Harmonic | 300 K | 700 K | 1125 K | 1550 K | 1950 K |
| --- | --- | --- | --- | --- | --- | --- |
| 0.12 | 0.004 | 0.000 | 0.000 | 0.000 | 0.000 | 0.000 |
| 0.38 | 0.000 | 0.000 | 0.000 | 0.000 | 0.000 | 0.001 |
| 0.62 | 0.000 | 0.000 | 0.000 | 0.001 | 0.001 | 0.001 |
| 0.88 | 0.000 | 0.001 | 0.001 | 0.001 | 0.002 | 0.004 |
| 1.12 | 0.001 | 0.002 | 0.003 | 0.003 | 0.005 | 0.008 |
| 1.38 | 0.004 | 0.005 | 0.006 | 0.007 | 0.010 | 0.013 |
| 1.62 | 0.007 | 0.009 | 0.010 | 0.013 | 0.016 | 0.017 |
| 1.88 | 0.013 | 0.013 | 0.014 | 0.017 | 0.020 | 0.018 |
| 2.12 | 0.015 | 0.014 | 0.016 | 0.018 | 0.020 | 0.020 |
| 2.38 | 0.017 | 0.014 | 0.016 | 0.019 | 0.022 | 0.025 |
| 2.62 | 0.014 | 0.014 | 0.019 | 0.024 | 0.027 | 0.030 |
| 2.88 | 0.011 | 0.019 | 0.028 | 0.030 | 0.033 | 0.035 |
| 3.12 | 0.036 | 0.030 | 0.037 | 0.036 | 0.036 | 0.040 |
| 3.38 | 0.040 | 0.040 | 0.038 | 0.039 | 0.039 | 0.040 |
| 3.62 | 0.040 | 0.045 | 0.042 | 0.041 | 0.041 | 0.039 |
| 3.88 | 0.046 | 0.048 | 0.049 | 0.042 | 0.040 | 0.042 |
| 4.12 | 0.070 | 0.051 | 0.051 | 0.041 | 0.039 | 0.044 |
| 4.38 | 0.066 | 0.047 | 0.045 | 0.039 | 0.042 | 0.045 |
| 4.62 | 0.027 | 0.037 | 0.038 | 0.039 | 0.044 | 0.045 |
| 4.88 | 0.025 | 0.032 | 0.037 | 0.039 | 0.043 | 0.045 |
| 5.12 | 0.040 | 0.032 | 0.038 | 0.038 | 0.044 | 0.046 |
| 5.38 | 0.018 | 0.035 | 0.039 | 0.038 | 0.047 | 0.050 |
| 5.62 | 0.016 | 0.050 | 0.042 | 0.045 | 0.054 | 0.059 |
| 5.88 | 0.061 | 0.070 | 0.049 | 0.057 | 0.062 | 0.068 |
| 6.12 | 0.130 | 0.085 | 0.063 | 0.067 | 0.075 | 0.078 |
| 6.38 | 0.171 | 0.094 | 0.083 | 0.076 | 0.092 | 0.093 |
| 6.62 | 0.121 | 0.103 | 0.099 | 0.089 | 0.106 | 0.106 |
| 6.88 | 0.078 | 0.121 | 0.120 | 0.102 | 0.114 | 0.108 |
| 7.12 | 0.116 | 0.138 | 0.125 | 0.106 | 0.115 | 0.107 |
| 7.38 | 0.119 | 0.115 | 0.106 | 0.103 | 0.118 | 0.111 |
| 7.62 | 0.035 | 0.080 | 0.094 | 0.107 | 0.120 | 0.117 |
| 7.88 | 0.057 | 0.070 | 0.095 | 0.118 | 0.122 | 0.125 |
| 8.12 | 0.070 | 0.075 | 0.102 | 0.125 | 0.124 | 0.133 |
| 8.38 | 0.099 | 0.090 | 0.116 | 0.134 | 0.129 | 0.137 |
| 8.62 | 0.115 | 0.111 | 0.134 | 0.148 | 0.133 | 0.136 |
| 8.88 | 0.097 | 0.136 | 0.139 | 0.149 | 0.133 | 0.133 |
| 9.12 | 0.121 | 0.157 | 0.132 | 0.136 | 0.129 | 0.129 |
| 9.38 | 0.163 | 0.150 | 0.123 | 0.125 | 0.124 | 0.124 |
| 9.62 | 0.129 | 0.130 | 0.115 | 0.126 | 0.121 | 0.115 |
| 9.88 | 0.097 | 0.114 | 0.110 | 0.128 | 0.112 | 0.106 |
| 10.12 | 0.112 | 0.107 | 0.117 | 0.121 | 0.096 | 0.096 |
| 10.38 | 0.112 | 0.123 | 0.117 | 0.100 | 0.081 | 0.085 |
| 10.62 | 0.131 | 0.123 | 0.096 | 0.082 | 0.068 | 0.072 |
| 10.88 | 0.141 | 0.082 | 0.072 | 0.074 | 0.061 | 0.062 |
| 11.12 | 0.041 | 0.053 | 0.059 | 0.062 | 0.061 | 0.061 |
| 11.38 | 0.035 | 0.052 | 0.050 | 0.051 | 0.061 | 0.063 |
| 11.62 | 0.045 | 0.045 | 0.044 | 0.046 | 0.058 | 0.062 |
| 11.88 | 0.027 | 0.034 | 0.043 | 0.046 | 0.056 | 0.059 |
| 12.12 | 0.027 | 0.034 | 0.048 | 0.047 | 0.055 | 0.053 |
| 12.38 | 0.025 | 0.048 | 0.058 | 0.053 | 0.053 | 0.047 |
| 12.62 | 0.059 | 0.058 | 0.059 | 0.054 | 0.048 | 0.041 |
| 12.88 | 0.067 | 0.054 | 0.050 | 0.045 | 0.041 | 0.037 |
| 13.12 | 0.064 | 0.041 | 0.041 | 0.039 | 0.035 | 0.036 |
| 13.38 | 0.042 | 0.030 | 0.034 | 0.036 | 0.031 | 0.035 |
| 13.62 | 0.035 | 0.023 | 0.030 | 0.032 | 0.031 | 0.033 |
| 13.88 | 0.014 | 0.021 | 0.029 | 0.030 | 0.031 | 0.031 |
| 14.12 | 0.011 | 0.024 | 0.029 | 0.030 | 0.032 | 0.030 |
| 14.38 | 0.008 | 0.027 | 0.028 | 0.031 | 0.032 | 0.029 |
| 14.62 | 0.032 | 0.024 | 0.025 | 0.032 | 0.033 | 0.028 |
| 14.88 | 0.040 | 0.018 | 0.025 | 0.035 | 0.036 | 0.028 |
| 15.12 | 0.018 | 0.016 | 0.027 | 0.039 | 0.037 | 0.026 |
| 15.38 | 0.003 | 0.019 | 0.036 | 0.041 | 0.036 | 0.026 |
| 15.62 | 0.011 | 0.025 | 0.048 | 0.041 | 0.033 | 0.026 |
| 15.88 | 0.012 | 0.037 | 0.058 | 0.037 | 0.029 | 0.025 |
| 16.12 | 0.030 | 0.056 | 0.059 | 0.033 | 0.026 | 0.023 |
| 16.38 | 0.056 | 0.074 | 0.051 | 0.030 | 0.023 | 0.021 |
| 16.62 | 0.111 | 0.074 | 0.040 | 0.028 | 0.021 | 0.019 |
| 16.88 | 0.126 | 0.062 | 0.032 | 0.024 | 0.020 | 0.018 |
| 17.12 | 0.078 | 0.045 | 0.027 | 0.020 | 0.019 | 0.017 |
| 17.38 | 0.043 | 0.029 | 0.024 | 0.018 | 0.018 | 0.015 |
| 17.62 | 0.031 | 0.025 | 0.024 | 0.018 | 0.016 | 0.014 |
| 17.88 | 0.020 | 0.028 | 0.021 | 0.017 | 0.014 | 0.013 |
| 18.12 | 0.038 | 0.022 | 0.017 | 0.014 | 0.012 | 0.012 |
| 18.38 | 0.017 | 0.014 | 0.015 | 0.011 | 0.010 | 0.010 |
| 18.62 | 0.007 | 0.013 | 0.012 | 0.010 | 0.009 | 0.009 |
| 18.88 | 0.016 | 0.014 | 0.008 | 0.009 | 0.008 | 0.009 |
| 19.12 | 0.021 | 0.010 | 0.007 | 0.008 | 0.007 | 0.007 |
| 19.38 | 0.003 | 0.005 | 0.006 | 0.006 | 0.007 | 0.007 |
| 19.62 | 0.000 | 0.003 | 0.005 | 0.005 | 0.006 | 0.006 |
| 19.88 | 0.000 | 0.003 | 0.004 | 0.005 | 0.006 | 0.006 |
| 20.12 | 0.000 | 0.002 | 0.003 | 0.004 | 0.005 | 0.006 |
| 20.38 | 0.000 | 0.001 | 0.003 | 0.004 | 0.004 | 0.005 |
| 20.62 | 0.000 | 0.001 | 0.002 | 0.003 | 0.004 | 0.005 |
| 20.88 | 0.000 | 0.001 | 0.002 | 0.003 | 0.004 | 0.004 |
| 21.12 | 0.000 | 0.001 | 0.002 | 0.003 | 0.003 | 0.004 |
| 21.38 | 0.000 | 0.001 | 0.002 | 0.003 | 0.003 | 0.004 |
| 21.62 | 0.000 | 0.001 | 0.002 | 0.002 | 0.003 | 0.004 |
| 21.88 | 0.000 | 0.001 | 0.001 | 0.002 | 0.003 | 0.003 |

The spectrum of Zn in 1/THz, smoothed by a Gaussian of σ = 0.15 THz, up to 21.9 THz and without the empty rows:

| THz | Harmonic | 300 K | 700 K | 1125 K | 1550 K | 1950 K |
| --- | --- | --- | --- | --- | --- | --- |
| 0.12 | 0.010 | 0.000 | 0.000 | 0.000 | 0.000 | 0.001 |
| 0.38 | 0.001 | 0.000 | 0.000 | 0.001 | 0.001 | 0.002 |
| 0.62 | 0.000 | 0.001 | 0.001 | 0.002 | 0.003 | 0.005 |
| 0.88 | 0.000 | 0.003 | 0.003 | 0.004 | 0.008 | 0.013 |
| 1.12 | 0.001 | 0.009 | 0.009 | 0.011 | 0.017 | 0.026 |
| 1.38 | 0.011 | 0.019 | 0.019 | 0.022 | 0.029 | 0.042 |
| 1.62 | 0.021 | 0.032 | 0.033 | 0.041 | 0.053 | 0.065 |
| 1.88 | 0.035 | 0.048 | 0.050 | 0.065 | 0.083 | 0.087 |
| 2.12 | 0.048 | 0.066 | 0.071 | 0.092 | 0.117 | 0.114 |
| 2.38 | 0.120 | 0.096 | 0.097 | 0.122 | 0.147 | 0.157 |
| 2.62 | 0.121 | 0.112 | 0.115 | 0.148 | 0.176 | 0.194 |
| 2.88 | 0.087 | 0.119 | 0.151 | 0.186 | 0.213 | 0.218 |
| 3.12 | 0.168 | 0.175 | 0.204 | 0.227 | 0.237 | 0.237 |
| 3.38 | 0.280 | 0.250 | 0.230 | 0.235 | 0.237 | 0.235 |
| 3.62 | 0.262 | 0.261 | 0.238 | 0.230 | 0.224 | 0.221 |
| 3.88 | 0.186 | 0.234 | 0.251 | 0.226 | 0.202 | 0.207 |
| 4.12 | 0.295 | 0.232 | 0.249 | 0.212 | 0.178 | 0.190 |
| 4.38 | 0.298 | 0.209 | 0.212 | 0.196 | 0.172 | 0.180 |
| 4.62 | 0.137 | 0.163 | 0.185 | 0.183 | 0.171 | 0.170 |
| 4.88 | 0.145 | 0.159 | 0.185 | 0.175 | 0.166 | 0.160 |
| 5.12 | 0.212 | 0.155 | 0.167 | 0.161 | 0.164 | 0.151 |
| 5.38 | 0.081 | 0.134 | 0.148 | 0.148 | 0.153 | 0.134 |
| 5.62 | 0.095 | 0.133 | 0.146 | 0.150 | 0.131 | 0.116 |
| 5.88 | 0.090 | 0.131 | 0.158 | 0.140 | 0.108 | 0.098 |
| 6.12 | 0.121 | 0.151 | 0.148 | 0.104 | 0.086 | 0.076 |
| 6.38 | 0.194 | 0.152 | 0.097 | 0.073 | 0.069 | 0.059 |
| 6.62 | 0.125 | 0.096 | 0.061 | 0.057 | 0.058 | 0.050 |
| 6.88 | 0.075 | 0.061 | 0.052 | 0.049 | 0.052 | 0.047 |
| 7.12 | 0.063 | 0.057 | 0.046 | 0.042 | 0.046 | 0.045 |
| 7.38 | 0.050 | 0.045 | 0.038 | 0.037 | 0.041 | 0.041 |
| 7.62 | 0.027 | 0.032 | 0.032 | 0.034 | 0.038 | 0.039 |
| 7.88 | 0.034 | 0.026 | 0.029 | 0.033 | 0.035 | 0.037 |
| 8.12 | 0.017 | 0.023 | 0.027 | 0.032 | 0.033 | 0.036 |
| 8.38 | 0.018 | 0.025 | 0.027 | 0.032 | 0.031 | 0.033 |
| 8.62 | 0.030 | 0.030 | 0.030 | 0.033 | 0.029 | 0.031 |
| 8.88 | 0.032 | 0.035 | 0.031 | 0.032 | 0.029 | 0.031 |
| 9.12 | 0.029 | 0.036 | 0.029 | 0.029 | 0.029 | 0.029 |
| 9.38 | 0.032 | 0.035 | 0.028 | 0.029 | 0.028 | 0.026 |
| 9.62 | 0.029 | 0.036 | 0.027 | 0.030 | 0.026 | 0.024 |
| 9.88 | 0.032 | 0.035 | 0.027 | 0.029 | 0.024 | 0.022 |
| 10.12 | 0.030 | 0.031 | 0.027 | 0.026 | 0.022 | 0.021 |
| 10.38 | 0.023 | 0.031 | 0.025 | 0.021 | 0.019 | 0.018 |
| 10.62 | 0.030 | 0.029 | 0.019 | 0.017 | 0.015 | 0.016 |
| 10.88 | 0.028 | 0.019 | 0.014 | 0.015 | 0.014 | 0.014 |
| 11.12 | 0.009 | 0.012 | 0.012 | 0.013 | 0.014 | 0.014 |
| 11.38 | 0.008 | 0.010 | 0.011 | 0.012 | 0.014 | 0.013 |
| 11.62 | 0.010 | 0.010 | 0.011 | 0.012 | 0.015 | 0.012 |
| 11.88 | 0.005 | 0.010 | 0.013 | 0.013 | 0.014 | 0.012 |
| 12.12 | 0.008 | 0.015 | 0.015 | 0.013 | 0.013 | 0.012 |
| 12.38 | 0.018 | 0.018 | 0.015 | 0.015 | 0.012 | 0.011 |
| 12.62 | 0.023 | 0.019 | 0.015 | 0.014 | 0.011 | 0.011 |
| 12.88 | 0.017 | 0.019 | 0.014 | 0.012 | 0.010 | 0.010 |
| 13.12 | 0.023 | 0.015 | 0.012 | 0.010 | 0.010 | 0.009 |
| 13.38 | 0.025 | 0.011 | 0.010 | 0.009 | 0.009 | 0.009 |
| 13.62 | 0.008 | 0.008 | 0.008 | 0.008 | 0.008 | 0.009 |
| 13.88 | 0.002 | 0.007 | 0.007 | 0.008 | 0.008 | 0.008 |
| 14.12 | 0.005 | 0.007 | 0.006 | 0.008 | 0.008 | 0.008 |
| 14.38 | 0.004 | 0.007 | 0.007 | 0.007 | 0.007 | 0.008 |
| 14.62 | 0.011 | 0.007 | 0.007 | 0.006 | 0.007 | 0.008 |
| 14.88 | 0.009 | 0.005 | 0.007 | 0.006 | 0.007 | 0.007 |
| 15.12 | 0.003 | 0.006 | 0.006 | 0.006 | 0.007 | 0.007 |
| 15.38 | 0.003 | 0.007 | 0.006 | 0.006 | 0.007 | 0.007 |
| 15.62 | 0.014 | 0.007 | 0.006 | 0.006 | 0.007 | 0.007 |
| 15.88 | 0.007 | 0.006 | 0.006 | 0.006 | 0.007 | 0.007 |
| 16.12 | 0.004 | 0.006 | 0.006 | 0.006 | 0.007 | 0.007 |
| 16.38 | 0.005 | 0.006 | 0.007 | 0.006 | 0.007 | 0.006 |
| 16.62 | 0.006 | 0.006 | 0.006 | 0.006 | 0.006 | 0.005 |
| 16.88 | 0.007 | 0.007 | 0.006 | 0.005 | 0.005 | 0.005 |
| 17.12 | 0.008 | 0.006 | 0.005 | 0.005 | 0.004 | 0.005 |
| 17.38 | 0.007 | 0.005 | 0.005 | 0.004 | 0.004 | 0.004 |
| 17.62 | 0.003 | 0.005 | 0.004 | 0.004 | 0.004 | 0.004 |
| 17.88 | 0.005 | 0.005 | 0.004 | 0.003 | 0.003 | 0.004 |
| 18.12 | 0.005 | 0.003 | 0.003 | 0.003 | 0.003 | 0.003 |
| 18.38 | 0.002 | 0.002 | 0.002 | 0.002 | 0.003 | 0.003 |
| 18.62 | 0.000 | 0.002 | 0.002 | 0.002 | 0.002 | 0.003 |
| 18.88 | 0.001 | 0.002 | 0.001 | 0.002 | 0.002 | 0.003 |
| 19.12 | 0.002 | 0.001 | 0.001 | 0.002 | 0.002 | 0.002 |
| 19.38 | 0.000 | 0.001 | 0.001 | 0.002 | 0.002 | 0.002 |
| 19.62 | 0.000 | 0.001 | 0.001 | 0.001 | 0.002 | 0.002 |
| 19.88 | 0.000 | 0.001 | 0.001 | 0.001 | 0.002 | 0.002 |
| 20.12 | 0.000 | 0.000 | 0.001 | 0.001 | 0.001 | 0.002 |
| 20.38 | 0.000 | 0.000 | 0.001 | 0.001 | 0.001 | 0.002 |
| 20.62 | 0.000 | 0.000 | 0.001 | 0.001 | 0.001 | 0.001 |
| 20.88 | 0.000 | 0.000 | 0.001 | 0.001 | 0.001 | 0.001 |
| 21.12 | 0.000 | 0.000 | 0.001 | 0.001 | 0.001 | 0.001 |
| 21.38 | 0.000 | 0.000 | 0.000 | 0.001 | 0.001 | 0.001 |
| 21.62 | 0.000 | 0.000 | 0.000 | 0.001 | 0.001 | 0.001 |
| 21.88 | 0.000 | 0.000 | 0.000 | 0.001 | 0.001 | 0.001 |

The spectrum of Cd in 1/THz, smoothed by a Gaussian of σ = 0.15 THz, up to 21.9 THz and without the empty rows:

| THz | Harmonic | 300 K | 700 K | 1125 K | 1550 K | 1950 K |
| --- | --- | --- | --- | --- | --- | --- |
| 0.12 | 0.017 | 0.000 | 0.000 | 0.000 | 0.000 | 0.001 |
| 0.38 | 0.001 | 0.000 | 0.000 | 0.001 | 0.002 | 0.003 |
| 0.62 | 0.000 | 0.000 | 0.001 | 0.003 | 0.005 | 0.008 |
| 0.88 | 0.000 | 0.002 | 0.003 | 0.007 | 0.014 | 0.022 |
| 1.12 | 0.002 | 0.008 | 0.011 | 0.017 | 0.032 | 0.055 |
| 1.38 | 0.016 | 0.027 | 0.030 | 0.047 | 0.073 | 0.117 |
| 1.62 | 0.048 | 0.081 | 0.071 | 0.106 | 0.137 | 0.184 |
| 1.88 | 0.113 | 0.141 | 0.113 | 0.158 | 0.187 | 0.228 |
| 2.12 | 0.127 | 0.146 | 0.144 | 0.193 | 0.233 | 0.271 |
| 2.38 | 0.137 | 0.164 | 0.217 | 0.252 | 0.297 | 0.319 |
| 2.62 | 0.194 | 0.246 | 0.328 | 0.333 | 0.361 | 0.328 |
| 2.88 | 0.297 | 0.360 | 0.411 | 0.374 | 0.367 | 0.300 |
| 3.12 | 0.436 | 0.420 | 0.396 | 0.344 | 0.315 | 0.271 |
| 3.38 | 0.403 | 0.373 | 0.304 | 0.291 | 0.259 | 0.246 |
| 3.62 | 0.292 | 0.290 | 0.239 | 0.246 | 0.219 | 0.225 |
| 3.88 | 0.262 | 0.221 | 0.204 | 0.206 | 0.204 | 0.208 |
| 4.12 | 0.222 | 0.175 | 0.188 | 0.182 | 0.202 | 0.188 |
| 4.38 | 0.163 | 0.157 | 0.182 | 0.182 | 0.199 | 0.173 |
| 4.62 | 0.120 | 0.152 | 0.177 | 0.185 | 0.177 | 0.158 |
| 4.88 | 0.129 | 0.162 | 0.168 | 0.169 | 0.140 | 0.130 |
| 5.12 | 0.200 | 0.165 | 0.159 | 0.149 | 0.107 | 0.098 |
| 5.38 | 0.141 | 0.157 | 0.158 | 0.122 | 0.078 | 0.068 |
| 5.62 | 0.155 | 0.146 | 0.130 | 0.082 | 0.052 | 0.046 |
| 5.88 | 0.202 | 0.097 | 0.073 | 0.048 | 0.037 | 0.035 |
| 6.12 | 0.060 | 0.042 | 0.032 | 0.030 | 0.027 | 0.028 |
| 6.38 | 0.012 | 0.020 | 0.019 | 0.021 | 0.021 | 0.022 |
| 6.62 | 0.006 | 0.013 | 0.015 | 0.016 | 0.016 | 0.018 |
| 6.88 | 0.009 | 0.012 | 0.013 | 0.014 | 0.014 | 0.015 |
| 7.12 | 0.013 | 0.012 | 0.012 | 0.012 | 0.013 | 0.013 |
| 7.38 | 0.014 | 0.011 | 0.011 | 0.011 | 0.011 | 0.011 |
| 7.62 | 0.015 | 0.010 | 0.011 | 0.010 | 0.010 | 0.010 |
| 7.88 | 0.010 | 0.010 | 0.010 | 0.010 | 0.010 | 0.009 |
| 8.12 | 0.007 | 0.009 | 0.009 | 0.009 | 0.009 | 0.009 |
| 8.38 | 0.009 | 0.009 | 0.009 | 0.009 | 0.008 | 0.008 |
| 8.62 | 0.011 | 0.010 | 0.009 | 0.008 | 0.008 | 0.008 |
| 8.88 | 0.010 | 0.012 | 0.009 | 0.008 | 0.008 | 0.007 |
| 9.12 | 0.013 | 0.012 | 0.008 | 0.007 | 0.007 | 0.007 |
| 9.38 | 0.015 | 0.010 | 0.006 | 0.007 | 0.007 | 0.007 |
| 9.62 | 0.009 | 0.007 | 0.006 | 0.006 | 0.006 | 0.006 |
| 9.88 | 0.005 | 0.005 | 0.005 | 0.006 | 0.006 | 0.006 |
| 10.12 | 0.004 | 0.005 | 0.005 | 0.006 | 0.005 | 0.006 |
| 10.38 | 0.004 | 0.004 | 0.005 | 0.005 | 0.005 | 0.006 |
| 10.62 | 0.004 | 0.004 | 0.004 | 0.005 | 0.005 | 0.005 |
| 10.88 | 0.003 | 0.003 | 0.004 | 0.005 | 0.005 | 0.005 |
| 11.12 | 0.001 | 0.003 | 0.004 | 0.005 | 0.005 | 0.005 |
| 11.38 | 0.001 | 0.003 | 0.004 | 0.005 | 0.005 | 0.005 |
| 11.62 | 0.001 | 0.003 | 0.004 | 0.004 | 0.005 | 0.005 |
| 11.88 | 0.001 | 0.004 | 0.004 | 0.005 | 0.005 | 0.005 |
| 12.12 | 0.003 | 0.004 | 0.004 | 0.005 | 0.004 | 0.005 |
| 12.38 | 0.003 | 0.005 | 0.004 | 0.005 | 0.004 | 0.005 |
| 12.62 | 0.007 | 0.005 | 0.004 | 0.004 | 0.004 | 0.005 |
| 12.88 | 0.006 | 0.005 | 0.004 | 0.004 | 0.004 | 0.004 |
| 13.12 | 0.004 | 0.005 | 0.004 | 0.004 | 0.004 | 0.004 |
| 13.38 | 0.006 | 0.005 | 0.004 | 0.004 | 0.004 | 0.004 |
| 13.62 | 0.007 | 0.004 | 0.004 | 0.004 | 0.004 | 0.004 |
| 13.88 | 0.003 | 0.004 | 0.004 | 0.003 | 0.003 | 0.003 |
| 14.12 | 0.003 | 0.003 | 0.003 | 0.003 | 0.003 | 0.003 |
| 14.38 | 0.004 | 0.003 | 0.003 | 0.003 | 0.003 | 0.003 |
| 14.62 | 0.004 | 0.003 | 0.003 | 0.003 | 0.003 | 0.003 |
| 14.88 | 0.004 | 0.002 | 0.002 | 0.003 | 0.003 | 0.003 |
| 15.12 | 0.002 | 0.002 | 0.002 | 0.003 | 0.003 | 0.002 |
| 15.38 | 0.000 | 0.002 | 0.002 | 0.002 | 0.002 | 0.002 |
| 15.62 | 0.002 | 0.001 | 0.002 | 0.002 | 0.002 | 0.002 |
| 15.88 | 0.001 | 0.001 | 0.002 | 0.002 | 0.002 | 0.002 |
| 16.12 | 0.001 | 0.002 | 0.002 | 0.002 | 0.002 | 0.002 |
| 16.38 | 0.001 | 0.002 | 0.002 | 0.001 | 0.002 | 0.002 |
| 16.62 | 0.002 | 0.001 | 0.001 | 0.001 | 0.002 | 0.002 |
| 16.88 | 0.002 | 0.001 | 0.001 | 0.001 | 0.001 | 0.001 |
| 17.12 | 0.001 | 0.001 | 0.001 | 0.001 | 0.001 | 0.001 |
| 17.38 | 0.000 | 0.001 | 0.001 | 0.001 | 0.001 | 0.001 |
| 17.62 | 0.000 | 0.001 | 0.001 | 0.001 | 0.001 | 0.001 |
| 17.88 | 0.000 | 0.001 | 0.001 | 0.001 | 0.001 | 0.001 |
| 18.12 | 0.000 | 0.000 | 0.001 | 0.001 | 0.001 | 0.001 |
| 18.38 | 0.000 | 0.000 | 0.001 | 0.001 | 0.001 | 0.001 |
| 18.62 | 0.000 | 0.000 | 0.000 | 0.001 | 0.001 | 0.001 |
| 18.88 | 0.000 | 0.000 | 0.000 | 0.001 | 0.001 | 0.001 |
| 19.12 | 0.000 | 0.000 | 0.000 | 0.001 | 0.001 | 0.001 |
| 19.38 | 0.000 | 0.000 | 0.000 | 0.000 | 0.001 | 0.001 |
| 19.62 | 0.000 | 0.000 | 0.000 | 0.000 | 0.001 | 0.001 |
| 19.88 | 0.000 | 0.000 | 0.000 | 0.000 | 0.001 | 0.001 |
| 20.12 | 0.000 | 0.000 | 0.000 | 0.000 | 0.000 | 0.001 |
| 20.38 | 0.000 | 0.000 | 0.000 | 0.000 | 0.000 | 0.001 |

The spectrum of Ba in 1/THz, smoothed by a Gaussian of σ = 0.15 THz, up to 21.9 THz and without the empty rows:

| THz | Harmonic | 300 K | 700 K | 1125 K | 1550 K | 1950 K |
| --- | --- | --- | --- | --- | --- | --- |
| 0.12 | 0.021 | 0.000 | 0.000 | 0.000 | 0.001 | 0.001 |
| 0.38 | 0.001 | 0.000 | 0.001 | 0.001 | 0.002 | 0.003 |
| 0.62 | 0.000 | 0.001 | 0.002 | 0.004 | 0.007 | 0.011 |
| 0.88 | 0.000 | 0.004 | 0.007 | 0.011 | 0.021 | 0.030 |
| 1.12 | 0.006 | 0.022 | 0.024 | 0.031 | 0.054 | 0.082 |
| 1.38 | 0.037 | 0.060 | 0.071 | 0.093 | 0.147 | 0.191 |
| 1.62 | 0.118 | 0.188 | 0.198 | 0.236 | 0.307 | 0.316 |
| 1.88 | 0.391 | 0.392 | 0.349 | 0.409 | 0.409 | 0.384 |
| 2.12 | 0.505 | 0.424 | 0.383 | 0.454 | 0.406 | 0.394 |
| 2.38 | 0.324 | 0.373 | 0.409 | 0.426 | 0.379 | 0.366 |
| 2.62 | 0.448 | 0.401 | 0.440 | 0.406 | 0.353 | 0.314 |
| 2.88 | 0.349 | 0.364 | 0.376 | 0.337 | 0.319 | 0.290 |
| 3.12 | 0.310 | 0.309 | 0.303 | 0.281 | 0.286 | 0.281 |
| 3.38 | 0.293 | 0.296 | 0.259 | 0.253 | 0.244 | 0.248 |
| 3.62 | 0.271 | 0.262 | 0.230 | 0.214 | 0.199 | 0.212 |
| 3.88 | 0.219 | 0.191 | 0.194 | 0.180 | 0.171 | 0.176 |
| 4.12 | 0.151 | 0.149 | 0.169 | 0.144 | 0.144 | 0.135 |
| 4.38 | 0.154 | 0.135 | 0.140 | 0.101 | 0.114 | 0.100 |
| 4.62 | 0.095 | 0.093 | 0.096 | 0.075 | 0.082 | 0.075 |
| 4.88 | 0.039 | 0.057 | 0.065 | 0.059 | 0.059 | 0.060 |
| 5.12 | 0.045 | 0.043 | 0.046 | 0.048 | 0.045 | 0.050 |
| 5.38 | 0.028 | 0.037 | 0.037 | 0.037 | 0.034 | 0.037 |
| 5.62 | 0.029 | 0.031 | 0.030 | 0.027 | 0.026 | 0.027 |
| 5.88 | 0.017 | 0.020 | 0.024 | 0.021 | 0.021 | 0.023 |
| 6.12 | 0.012 | 0.015 | 0.018 | 0.016 | 0.017 | 0.019 |
| 6.38 | 0.018 | 0.014 | 0.012 | 0.012 | 0.014 | 0.017 |
| 6.62 | 0.015 | 0.011 | 0.009 | 0.010 | 0.012 | 0.015 |
| 6.88 | 0.008 | 0.009 | 0.009 | 0.009 | 0.011 | 0.013 |
| 7.12 | 0.007 | 0.009 | 0.009 | 0.008 | 0.011 | 0.011 |
| 7.38 | 0.007 | 0.008 | 0.008 | 0.008 | 0.010 | 0.011 |
| 7.62 | 0.003 | 0.007 | 0.007 | 0.007 | 0.009 | 0.010 |
| 7.88 | 0.005 | 0.006 | 0.007 | 0.007 | 0.007 | 0.009 |
| 8.12 | 0.005 | 0.005 | 0.006 | 0.006 | 0.007 | 0.008 |
| 8.38 | 0.006 | 0.005 | 0.006 | 0.006 | 0.006 | 0.007 |
| 8.62 | 0.005 | 0.005 | 0.005 | 0.006 | 0.005 | 0.006 |
| 8.88 | 0.003 | 0.005 | 0.005 | 0.005 | 0.005 | 0.005 |
| 9.12 | 0.002 | 0.005 | 0.004 | 0.004 | 0.004 | 0.005 |
| 9.38 | 0.004 | 0.005 | 0.003 | 0.003 | 0.004 | 0.004 |
| 9.62 | 0.003 | 0.003 | 0.003 | 0.003 | 0.003 | 0.004 |
| 9.88 | 0.003 | 0.002 | 0.002 | 0.003 | 0.003 | 0.003 |
| 10.12 | 0.001 | 0.002 | 0.002 | 0.002 | 0.003 | 0.003 |
| 10.38 | 0.001 | 0.002 | 0.002 | 0.002 | 0.002 | 0.003 |
| 10.62 | 0.001 | 0.001 | 0.002 | 0.002 | 0.002 | 0.002 |
| 10.88 | 0.001 | 0.001 | 0.001 | 0.002 | 0.002 | 0.002 |
| 11.12 | 0.001 | 0.001 | 0.001 | 0.002 | 0.002 | 0.002 |
| 11.38 | 0.001 | 0.001 | 0.001 | 0.001 | 0.002 | 0.002 |
| 11.62 | 0.001 | 0.001 | 0.001 | 0.001 | 0.002 | 0.002 |
| 11.88 | 0.000 | 0.001 | 0.001 | 0.001 | 0.002 | 0.002 |
| 12.12 | 0.000 | 0.001 | 0.001 | 0.001 | 0.001 | 0.002 |
| 12.38 | 0.001 | 0.001 | 0.001 | 0.001 | 0.001 | 0.001 |
| 12.62 | 0.001 | 0.001 | 0.001 | 0.001 | 0.001 | 0.001 |
| 12.88 | 0.001 | 0.001 | 0.001 | 0.001 | 0.001 | 0.001 |
| 13.12 | 0.001 | 0.001 | 0.001 | 0.001 | 0.001 | 0.001 |
| 13.38 | 0.000 | 0.001 | 0.001 | 0.001 | 0.001 | 0.001 |
| 13.62 | 0.001 | 0.000 | 0.001 | 0.001 | 0.001 | 0.001 |
| 13.88 | 0.000 | 0.000 | 0.001 | 0.001 | 0.001 | 0.001 |
| 14.12 | 0.000 | 0.001 | 0.001 | 0.001 | 0.001 | 0.001 |
| 14.38 | 0.000 | 0.001 | 0.001 | 0.001 | 0.001 | 0.001 |
| 14.62 | 0.000 | 0.001 | 0.001 | 0.001 | 0.001 | 0.001 |
| 14.88 | 0.001 | 0.001 | 0.001 | 0.001 | 0.001 | 0.001 |
| 15.12 | 0.000 | 0.001 | 0.001 | 0.001 | 0.001 | 0.001 |
| 15.38 | 0.000 | 0.000 | 0.001 | 0.001 | 0.001 | 0.001 |
| 15.62 | 0.001 | 0.000 | 0.001 | 0.001 | 0.001 | 0.001 |
| 15.88 | 0.000 | 0.000 | 0.001 | 0.001 | 0.001 | 0.001 |
| 16.12 | 0.000 | 0.001 | 0.001 | 0.001 | 0.001 | 0.001 |
| 16.38 | 0.000 | 0.001 | 0.001 | 0.001 | 0.001 | 0.001 |
| 16.62 | 0.001 | 0.001 | 0.001 | 0.001 | 0.001 | 0.001 |
| 16.88 | 0.001 | 0.001 | 0.001 | 0.000 | 0.000 | 0.000 |
| 17.12 | 0.001 | 0.001 | 0.000 | 0.000 | 0.000 | 0.000 |
| 17.38 | 0.001 | 0.000 | 0.000 | 0.000 | 0.000 | 0.000 |

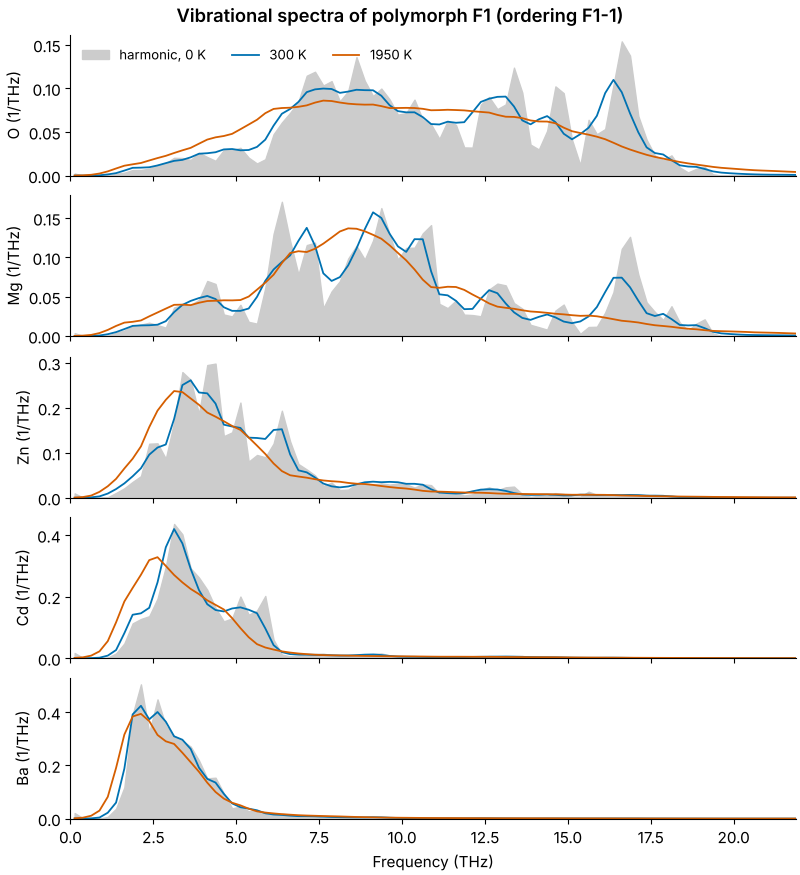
Each element's vibrational spectrum in polymorph F1 (ordering F1-1), from its velocities at 300 and 1950 K, over the harmonic spectrum of the same box at 0 K (grey). Each curve has an area of 1.

Each element's mean frequency is the first moment of its spectrum before smoothing, from 0.2 THz to a quarter above the highest harmonic mode. Broad tails count in it, so it can rise while the peaks fall. The table has it in THz, with the error from the scatter between parts of the run, and its change from the harmonic one.

| Element | Harmonic | 300 K | 700 K | 1125 K | 1550 K | 1950 K |
| --- | --- | --- | --- | --- | --- | --- |
| O | 11.07 | 10.95 ± 0.07 (−1.1%) | 10.78 ± 0.06 (−2.6%) | 10.67 ± 0.03 (−3.6%) | 10.46 ± 0.03 (−5.4%) | 10.32 ± 0.01 (−6.7%) |
| Mg | 9.89 | 9.76 ± 0.10 (−1.3%) | 9.69 ± 0.08 (−2.0%) | 9.53 ± 0.02 (−3.6%) | 9.31 ± 0.04 (−5.9%) | 9.19 ± 0.06 (−7.1%) |
| Zn | 5.54 | 5.56 ± 0.06 (+0.4%) | 5.40 ± 0.06 (−2.4%) | 5.32 ± 0.07 (−4.1%) | 5.22 ± 0.01 (−5.8%) | 5.14 ± 0.05 (−7.2%) |
| Cd | 4.13 | 4.03 ± 0.03 (−2.4%) | 3.99 ± 0.05 (−3.6%) | 3.89 ± 0.01 (−5.9%) | 3.74 ± 0.02 (−9.4%) | 3.65 ± 0.03 (−11.6%) |
| Ba | 3.11 | 3.13 ± 0.04 (+0.7%) | 3.15 ± 0.02 (+1.2%) | 3.06 ± 0.04 (−1.8%) | 3.04 ± 0.05 (−2.3%) | 3.05 ± 0.01 (−2.1%) |

### Ordering F1-18

#### The box

Relaxed again in the learned potential, the cell has 40 atoms, with a = 5.657, b = 5.657 and c = 17.460 Å, α = 93.4°, β = 93.4° and γ = 105.1°. Its volume is 13.419 Å³ per atom, 0.4% less than in r²SCAN+rVV10. This is the smallest cell with its shortest edges, and all directions below refer to it.

| Atom | Element | x | y | z |
| --- | --- | --- | --- | --- |
| 1 | O | 0.2568 | 0.0135 | 0.5512 |
| 2 | O | 0.7777 | 0.0387 | 0.6368 |
| 3 | O | 0.2122 | 0.9662 | 0.3623 |
| 4 | O | 0.7334 | 0.9913 | 0.4484 |
| 5 | O | 0.1314 | 0.9220 | 0.1113 |
| 6 | O | 0.4273 | 0.6863 | 0.2323 |
| 7 | O | 0.3505 | 0.1239 | 0.9395 |
| 8 | O | 0.6240 | 0.8967 | 0.0609 |
| 9 | O | 0.5628 | 0.3196 | 0.7678 |
| 10 | O | 0.8462 | 0.0974 | 0.8907 |
| 11 | O | 0.7593 | 0.5173 | 0.5513 |
| 12 | O | 0.2812 | 0.5350 | 0.6374 |
| 13 | O | 0.7093 | 0.4697 | 0.3625 |
| 14 | O | 0.2311 | 0.4876 | 0.4485 |
| 15 | O | 0.6511 | 0.4024 | 0.1116 |
| 16 | O | 0.9257 | 0.1883 | 0.2331 |
| 17 | O | 0.8442 | 0.6176 | 0.9395 |
| 18 | O | 0.1315 | 0.4042 | 0.0609 |
| 19 | O | 0.0581 | 0.8237 | 0.7664 |
| 20 | O | 0.3257 | 0.6169 | 0.8886 |
| 21 | Mg | 0.6088 | 0.8536 | 0.9480 |
| 22 | Mg | 0.9002 | 0.1563 | 0.1174 |
| 23 | Mg | 0.1187 | 0.3635 | 0.9480 |
| 24 | Mg | 0.0916 | 0.8478 | 0.8822 |
| 25 | Zn | 0.4113 | 0.6456 | 0.1186 |
| 26 | Zn | 0.3877 | 0.1309 | 0.0526 |
| 27 | Zn | 0.6043 | 0.3349 | 0.8817 |
| 28 | Zn | 0.8931 | 0.6363 | 0.0526 |
| 29 | Cd | 0.5307 | 0.2871 | 0.6401 |
| 30 | Cd | 0.5071 | 0.7643 | 0.5478 |
| 31 | Cd | 0.4830 | 0.2401 | 0.4514 |
| 32 | Cd | 0.4604 | 0.7168 | 0.3595 |
| 33 | Cd | 0.0303 | 0.7880 | 0.6408 |
| 34 | Cd | 0.0072 | 0.2645 | 0.5477 |
| 35 | Cd | 0.9830 | 0.7403 | 0.4515 |
| 36 | Cd | 0.9598 | 0.2170 | 0.3586 |
| 37 | Ba | 0.4296 | 0.1838 | 0.2365 |
| 38 | Ba | 0.5613 | 0.8155 | 0.7622 |
| 39 | Ba | 0.9319 | 0.6862 | 0.2366 |
| 40 | Ba | 0.0638 | 0.3181 | 0.7622 |

It was repeated 3×3×1 times, which gives 360 atoms and a box 16.3 Å wide at its narrowest. The time step was 2 fs, set by the lightest atom.

#### Heating until it flows

Three independent runs began at 100 K and were heated at 20 K/ps at zero pressure, with the cell free to change size and shape. The first run's table has every element. Each row is a mean over 2 ps. An element's order is the projection of its 20 strongest Bragg amplitudes on those of the crystal at rest, Re Σ F(hkl) F₀(hkl)* / Σ |F₀(hkl)|². Vibration lowers it gently, and melting takes it to 0. Its move is the mean squared shift, in Å², of its atoms' mean positions since two rows before. The order counts as lost from where its mean over the atoms stays under 0.25, which sliding layers or turning groups can bring about too. The box flows from where every element's move stays over 1.5 Å².

| T (K) | Enthalpy (meV/atom) | V (Å³/atom) | O order | Mg order | Zn order | Cd order | Ba order | Mean order | O move | Mg move | Zn move | Cd move | Ba move |
| --- | --- | --- | --- | --- | --- | --- | --- | --- | --- | --- | --- | --- | --- |
| 120 | 0.0 | 13.467 | 0.98 | 0.99 | 0.98 | 0.99 | 0.99 | 0.99 | 0.00 | 0.00 | 0.00 | 0.00 | 0.00 |
| 160 | 9.6 | 13.480 | 0.98 | 0.99 | 0.98 | 0.99 | 0.99 | 0.98 | 0.00 | 0.00 | 0.00 | 0.00 | 0.00 |
| 200 | 19.4 | 13.517 | 0.97 | 0.99 | 0.97 | 0.99 | 0.99 | 0.98 | 0.00 | 0.00 | 0.00 | 0.00 | 0.00 |
| 240 | 32.9 | 13.541 | 0.97 | 0.99 | 0.97 | 0.99 | 0.99 | 0.97 | 0.00 | 0.00 | 0.00 | 0.00 | 0.00 |
| 280 | 41.9 | 13.535 | 0.96 | 0.98 | 0.98 | 0.98 | 0.98 | 0.97 | 0.00 | 0.00 | 0.00 | 0.00 | 0.00 |
| 320 | 54.2 | 13.567 | 0.96 | 0.98 | 0.97 | 0.98 | 0.98 | 0.97 | 0.00 | 0.00 | 0.00 | 0.00 | 0.00 |
| 360 | 62.4 | 13.580 | 0.95 | 0.98 | 0.97 | 0.98 | 0.97 | 0.96 | 0.00 | 0.00 | 0.00 | 0.00 | 0.00 |
| 400 | 72.1 | 13.608 | 0.95 | 0.98 | 0.96 | 0.97 | 0.97 | 0.96 | 0.00 | 0.00 | 0.00 | 0.00 | 0.00 |
| 440 | 82.4 | 13.645 | 0.94 | 0.98 | 0.96 | 0.97 | 0.97 | 0.96 | 0.00 | 0.00 | 0.00 | 0.00 | 0.00 |
| 480 | 93.3 | 13.661 | 0.93 | 0.97 | 0.96 | 0.97 | 0.97 | 0.95 | 0.00 | 0.00 | 0.00 | 0.00 | 0.00 |
| 520 | 106.0 | 13.690 | 0.92 | 0.97 | 0.95 | 0.97 | 0.97 | 0.94 | 0.00 | 0.00 | 0.00 | 0.00 | 0.00 |
| 560 | 115.0 | 13.715 | 0.93 | 0.96 | 0.95 | 0.97 | 0.96 | 0.94 | 0.00 | 0.00 | 0.00 | 0.00 | 0.00 |
| 600 | 123.4 | 13.686 | 0.92 | 0.97 | 0.95 | 0.97 | 0.96 | 0.94 | 0.00 | 0.00 | 0.00 | 0.00 | 0.00 |
| 640 | 136.4 | 13.765 | 0.92 | 0.97 | 0.95 | 0.96 | 0.96 | 0.94 | 0.00 | 0.00 | 0.00 | 0.00 | 0.00 |
| 680 | 146.8 | 13.795 | 0.91 | 0.96 | 0.95 | 0.96 | 0.96 | 0.93 | 0.00 | 0.00 | 0.00 | 0.00 | 0.00 |
| 720 | 160.1 | 13.828 | 0.90 | 0.96 | 0.94 | 0.95 | 0.95 | 0.93 | 0.00 | 0.00 | 0.00 | 0.00 | 0.00 |
| 760 | 168.4 | 13.799 | 0.90 | 0.96 | 0.94 | 0.95 | 0.95 | 0.93 | 0.00 | 0.00 | 0.00 | 0.00 | 0.00 |
| 800 | 180.4 | 13.836 | 0.90 | 0.95 | 0.94 | 0.95 | 0.95 | 0.92 | 0.00 | 0.00 | 0.00 | 0.00 | 0.00 |
| 840 | 192.7 | 13.858 | 0.89 | 0.95 | 0.93 | 0.95 | 0.95 | 0.92 | 0.00 | 0.00 | 0.00 | 0.00 | 0.00 |
| 880 | 200.7 | 13.908 | 0.89 | 0.95 | 0.93 | 0.95 | 0.96 | 0.92 | 0.00 | 0.00 | 0.00 | 0.00 | 0.00 |
| 920 | 215.7 | 13.933 | 0.88 | 0.94 | 0.93 | 0.93 | 0.94 | 0.91 | 0.00 | 0.00 | 0.00 | 0.00 | 0.00 |
| 960 | 227.5 | 13.964 | 0.87 | 0.94 | 0.92 | 0.93 | 0.94 | 0.90 | 0.00 | 0.00 | 0.00 | 0.00 | 0.00 |
| 1000 | 240.6 | 14.007 | 0.86 | 0.94 | 0.92 | 0.92 | 0.94 | 0.90 | 0.00 | 0.00 | 0.00 | 0.00 | 0.00 |
| 1040 | 245.4 | 14.006 | 0.85 | 0.93 | 0.92 | 0.93 | 0.94 | 0.89 | 0.00 | 0.00 | 0.00 | 0.00 | 0.00 |
| 1080 | 259.0 | 14.041 | 0.85 | 0.93 | 0.91 | 0.93 | 0.93 | 0.89 | 0.00 | 0.00 | 0.00 | 0.00 | 0.00 |
| 1120 | 267.4 | 14.047 | 0.85 | 0.93 | 0.91 | 0.93 | 0.93 | 0.88 | 0.00 | 0.00 | 0.00 | 0.00 | 0.00 |
| 1160 | 280.6 | 14.126 | 0.84 | 0.93 | 0.91 | 0.92 | 0.93 | 0.88 | 0.00 | 0.00 | 0.00 | 0.00 | 0.00 |
| 1200 | 294.7 | 14.131 | 0.83 | 0.92 | 0.89 | 0.92 | 0.92 | 0.87 | 0.00 | 0.00 | 0.00 | 0.00 | 0.00 |
| 1240 | 301.3 | 14.164 | 0.82 | 0.92 | 0.90 | 0.91 | 0.92 | 0.87 | 0.00 | 0.00 | 0.00 | 0.00 | 0.00 |
| 1280 | 313.4 | 14.156 | 0.82 | 0.92 | 0.90 | 0.90 | 0.91 | 0.86 | 0.00 | 0.00 | 0.00 | 0.00 | 0.00 |
| 1320 | 338.7 | 14.213 | 0.80 | 0.91 | 0.89 | 0.89 | 0.92 | 0.85 | 0.00 | 0.00 | 0.00 | 0.00 | 0.00 |
| 1360 | 323.9 | 14.147 | 0.83 | 0.93 | 0.90 | 0.91 | 0.92 | 0.87 | 0.00 | 0.00 | 0.00 | 0.00 | 0.00 |
| 1400 | 347.5 | 14.264 | 0.80 | 0.92 | 0.88 | 0.89 | 0.90 | 0.85 | 0.00 | 0.00 | 0.00 | 0.00 | 0.00 |
| 1440 | 358.4 | 14.294 | 0.81 | 0.92 | 0.90 | 0.90 | 0.92 | 0.86 | 0.00 | 0.00 | 0.00 | 0.00 | 0.00 |
| 1480 | 375.5 | 14.324 | 0.78 | 0.90 | 0.88 | 0.88 | 0.90 | 0.83 | 0.00 | 0.00 | 0.00 | 0.00 | 0.00 |
| 1520 | 386.2 | 14.361 | 0.79 | 0.90 | 0.88 | 0.89 | 0.91 | 0.84 | 0.00 | 0.00 | 0.00 | 0.00 | 0.00 |
| 1560 | 405.6 | 14.417 | 0.76 | 0.91 | 0.87 | 0.88 | 0.91 | 0.82 | 0.00 | 0.00 | 0.01 | 0.01 | 0.01 |
| 1600 | 403.6 | 14.395 | 0.78 | 0.90 | 0.87 | 0.88 | 0.90 | 0.83 | 0.00 | 0.00 | 0.01 | 0.00 | 0.00 |
| 1640 | 417.0 | 14.441 | 0.77 | 0.91 | 0.86 | 0.87 | 0.89 | 0.82 | 0.01 | 0.00 | 0.01 | 0.00 | 0.00 |
| 1680 | 428.5 | 14.524 | 0.75 | 0.89 | 0.86 | 0.87 | 0.88 | 0.81 | 0.01 | 0.00 | 0.01 | 0.00 | 0.01 |
| 1720 | 456.6 | 14.588 | 0.73 | 0.88 | 0.85 | 0.86 | 0.88 | 0.80 | 0.01 | 0.00 | 0.01 | 0.01 | 0.01 |
| 1760 | 459.9 | 14.616 | 0.72 | 0.88 | 0.84 | 0.85 | 0.86 | 0.79 | 0.01 | 0.00 | 0.01 | 0.01 | 0.01 |
| 1800 | 453.1 | 14.488 | 0.73 | 0.89 | 0.86 | 0.86 | 0.88 | 0.80 | 0.01 | 0.00 | 0.01 | 0.01 | 0.01 |
| 1840 | 469.3 | 14.509 | 0.74 | 0.90 | 0.85 | 0.86 | 0.88 | 0.80 | 0.01 | 0.00 | 0.01 | 0.01 | 0.01 |
| 1880 | 493.0 | 14.739 | 0.73 | 0.87 | 0.84 | 0.84 | 0.87 | 0.79 | 0.01 | 0.00 | 0.01 | 0.01 | 0.01 |
| 1920 | 530.6 | 14.898 | 0.69 | 0.86 | 0.80 | 0.83 | 0.83 | 0.76 | 0.01 | 0.01 | 0.01 | 0.01 | 0.01 |
| 1960 | 539.1 | 14.785 | 0.69 | 0.87 | 0.82 | 0.82 | 0.86 | 0.76 | 0.02 | 0.01 | 0.01 | 0.01 | 0.01 |
| 2000 | 538.0 | 14.736 | 0.66 | 0.86 | 0.81 | 0.83 | 0.86 | 0.75 | 0.05 | 0.01 | 0.02 | 0.01 | 0.01 |
| 2040 | 542.2 | 14.743 | 0.68 | 0.85 | 0.82 | 0.82 | 0.85 | 0.75 | 0.02 | 0.01 | 0.01 | 0.01 | 0.01 |
| 2080 | 554.4 | 14.835 | 0.67 | 0.85 | 0.82 | 0.82 | 0.86 | 0.75 | 0.05 | 0.01 | 0.01 | 0.01 | 0.01 |
| 2120 | 575.2 | 14.894 | 0.68 | 0.85 | 0.82 | 0.82 | 0.86 | 0.76 | 0.01 | 0.01 | 0.01 | 0.01 | 0.01 |
| 2160 | 590.2 | 14.962 | 0.67 | 0.84 | 0.80 | 0.80 | 0.83 | 0.74 | 0.01 | 0.01 | 0.02 | 0.01 | 0.02 |
| 2200 | 598.6 | 14.919 | 0.65 | 0.85 | 0.80 | 0.80 | 0.85 | 0.73 | 0.01 | 0.01 | 0.01 | 0.01 | 0.01 |
| 2240 | 619.9 | 15.087 | 0.64 | 0.83 | 0.80 | 0.78 | 0.83 | 0.72 | 0.02 | 0.01 | 0.02 | 0.02 | 0.02 |
| 2280 | 633.5 | 15.306 | 0.60 | 0.81 | 0.75 | 0.78 | 0.82 | 0.69 | 0.02 | 0.02 | 0.03 | 0.02 | 0.02 |
| 2320 | 656.7 | 15.179 | 0.60 | 0.81 | 0.75 | 0.77 | 0.80 | 0.69 | 0.02 | 0.02 | 0.03 | 0.02 | 0.02 |
| 2360 | 661.1 | 15.156 | 0.60 | 0.81 | 0.77 | 0.75 | 0.81 | 0.69 | 0.03 | 0.04 | 0.05 | 0.02 | 0.03 |
| 2400 | 670.1 | 15.334 | 0.59 | 0.81 | 0.76 | 0.75 | 0.81 | 0.68 | 0.03 | 0.02 | 0.05 | 0.02 | 0.02 |
| 2440 | 693.3 | 15.345 | 0.58 | 0.80 | 0.74 | 0.74 | 0.79 | 0.67 | 0.03 | 0.05 | 0.04 | 0.03 | 0.03 |
| 2480 | 691.8 | 15.343 | 0.58 | 0.81 | 0.73 | 0.75 | 0.81 | 0.67 | 0.03 | 0.02 | 0.03 | 0.04 | 0.02 |
| 2520 | 733.1 | 15.699 | 0.48 | 0.74 | 0.65 | 0.68 | 0.75 | 0.59 | 0.27 | 0.08 | 0.12 | 0.04 | 0.06 |
| 2560 | 886.4 | 16.790 | 0.18 | 0.35 | 0.33 | 0.37 | 0.45 | 0.27 | 2.64 | 1.77 | 1.72 | 0.99 | 0.81 |
| 2600 | 956.9 | 18.380 | 0.00 | 0.04 | 0.08 | 0.01 | 0.04 | 0.02 | 10.28 | 7.08 | 10.05 | 9.88 | 7.45 |
| 2640 | 974.8 | 18.225 | -0.01 | 0.03 | 0.03 | 0.03 | 0.01 | 0.01 | 15.95 | 9.76 | 16.00 | 16.85 | 14.58 |
| 2680 | 977.8 | 18.585 | 0.01 | 0.02 | 0.04 | 0.02 | 0.00 | 0.01 | 17.40 | 9.09 | 15.30 | 17.25 | 14.37 |
| 2720 | 1017.6 | 19.072 | -0.01 | 0.04 | 0.04 | 0.01 | 0.00 | 0.00 | 19.91 | 13.24 | 15.87 | 20.48 | 13.86 |
| 2760 | 1041.0 | 18.942 | -0.01 | 0.03 | 0.01 | 0.02 | 0.00 | 0.00 | 23.01 | 17.36 | 16.03 | 22.04 | 14.91 |

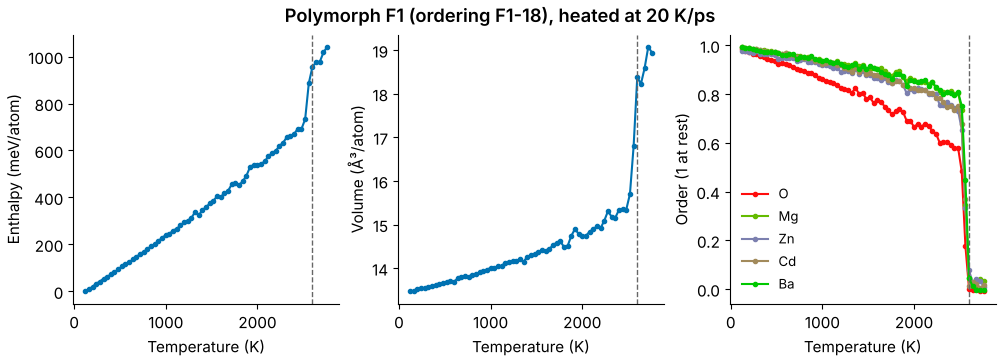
The enthalpy (from the first point), volume and each element's order as polymorph F1 (ordering F1-18) is heated at 20 K/ps in the learned potential. The dashed line, at 2600 K, is where the order's mean over the atoms falls under 0.25 for good.

Heated at 20 K/ps, the crystal lost its order at about 2600 K and flowed from there. A perfect crystal with no surface superheats at this rate, so it would melt below where it flowed.

Another run, with the order's mean over the atoms, and the least move among the elements:

| T (K) | Enthalpy (meV/atom) | V (Å³/atom) | Mean order | Move |
| --- | --- | --- | --- | --- |
| 120 | 0.0 | 13.455 | 0.99 | 0.00 |
| 160 | 10.4 | 13.469 | 0.99 | 0.00 |
| 200 | 20.6 | 13.498 | 0.98 | 0.00 |
| 240 | 30.4 | 13.529 | 0.98 | 0.00 |
| 280 | 40.2 | 13.532 | 0.97 | 0.00 |
| 320 | 53.4 | 13.545 | 0.97 | 0.00 |
| 360 | 65.1 | 13.604 | 0.96 | 0.00 |
| 400 | 73.7 | 13.616 | 0.96 | 0.00 |
| 440 | 82.8 | 13.652 | 0.96 | 0.00 |
| 480 | 94.3 | 13.650 | 0.95 | 0.00 |
| 520 | 104.4 | 13.664 | 0.95 | 0.00 |
| 560 | 114.8 | 13.708 | 0.94 | 0.00 |
| 600 | 124.5 | 13.739 | 0.94 | 0.00 |
| 640 | 136.1 | 13.728 | 0.94 | 0.00 |
| 680 | 147.8 | 13.799 | 0.93 | 0.00 |
| 720 | 160.4 | 13.814 | 0.92 | 0.00 |
| 760 | 171.7 | 13.837 | 0.92 | 0.00 |
| 800 | 181.6 | 13.853 | 0.92 | 0.00 |
| 840 | 188.3 | 13.864 | 0.91 | 0.00 |
| 880 | 203.5 | 13.909 | 0.91 | 0.00 |
| 920 | 209.4 | 13.937 | 0.91 | 0.00 |
| 960 | 216.7 | 13.932 | 0.90 | 0.00 |
| 1000 | 233.2 | 13.990 | 0.90 | 0.00 |
| 1040 | 252.1 | 14.046 | 0.89 | 0.00 |
| 1080 | 257.2 | 13.997 | 0.89 | 0.00 |
| 1120 | 274.0 | 14.087 | 0.88 | 0.00 |
| 1160 | 280.1 | 14.103 | 0.88 | 0.00 |
| 1200 | 295.3 | 14.147 | 0.87 | 0.00 |
| 1240 | 318.8 | 14.203 | 0.86 | 0.00 |
| 1280 | 317.5 | 14.206 | 0.86 | 0.00 |
| 1320 | 325.3 | 14.171 | 0.86 | 0.00 |
| 1360 | 336.4 | 14.153 | 0.86 | 0.00 |
| 1400 | 351.4 | 14.240 | 0.85 | 0.00 |
| 1440 | 360.8 | 14.236 | 0.85 | 0.00 |
| 1480 | 370.1 | 14.308 | 0.84 | 0.00 |
| 1520 | 386.9 | 14.310 | 0.83 | 0.00 |
| 1560 | 390.7 | 14.325 | 0.83 | 0.00 |
| 1600 | 426.0 | 14.499 | 0.82 | 0.00 |
| 1640 | 425.1 | 14.504 | 0.81 | 0.00 |
| 1680 | 441.9 | 14.502 | 0.81 | 0.01 |
| 1720 | 462.0 | 14.546 | 0.80 | 0.00 |
| 1760 | 451.5 | 14.519 | 0.79 | 0.00 |
| 1800 | 463.0 | 14.502 | 0.80 | 0.00 |
| 1840 | 479.9 | 14.737 | 0.80 | 0.01 |
| 1880 | 500.3 | 14.696 | 0.78 | 0.01 |
| 1920 | 523.1 | 14.767 | 0.77 | 0.01 |
| 1960 | 540.9 | 14.844 | 0.76 | 0.01 |
| 2000 | 548.0 | 14.843 | 0.75 | 0.01 |
| 2040 | 540.6 | 14.809 | 0.77 | 0.01 |
| 2080 | 550.6 | 14.821 | 0.77 | 0.01 |
| 2120 | 578.5 | 14.949 | 0.74 | 0.01 |
| 2160 | 584.5 | 14.851 | 0.72 | 0.01 |
| 2200 | 606.9 | 14.973 | 0.73 | 0.01 |
| 2240 | 623.6 | 15.091 | 0.71 | 0.01 |
| 2280 | 650.6 | 15.306 | 0.68 | 0.02 |
| 2320 | 645.1 | 15.222 | 0.70 | 0.01 |
| 2360 | 652.1 | 15.055 | 0.72 | 0.02 |
| 2400 | 677.7 | 15.274 | 0.69 | 0.02 |
| 2440 | 708.8 | 15.474 | 0.64 | 0.03 |
| 2480 | 725.4 | 15.501 | 0.63 | 0.03 |
| 2520 | 779.4 | 15.781 | 0.52 | 0.11 |
| 2560 | 833.1 | 16.696 | 0.25 | 1.33 |
| 2600 | 898.6 | 17.578 | 0.04 | 5.16 |
| 2640 | 938.6 | 17.845 | 0.01 | 10.45 |
| 2680 | 979.8 | 18.071 | 0.01 | 11.62 |
| 2720 | 979.5 | 17.974 | 0.00 | 9.35 |
| 2760 | 984.0 | 18.361 | 0.00 | 10.66 |

Another run, with the order's mean over the atoms, and the least move among the elements:

| T (K) | Enthalpy (meV/atom) | V (Å³/atom) | Mean order | Move |
| --- | --- | --- | --- | --- |
| 120 | 0.0 | 13.470 | 0.99 | 0.00 |
| 160 | 10.1 | 13.485 | 0.98 | 0.00 |
| 200 | 20.6 | 13.502 | 0.98 | 0.00 |
| 240 | 31.9 | 13.537 | 0.98 | 0.00 |
| 280 | 41.5 | 13.559 | 0.97 | 0.00 |
| 320 | 52.1 | 13.559 | 0.97 | 0.00 |
| 360 | 61.4 | 13.577 | 0.97 | 0.00 |
| 400 | 70.9 | 13.601 | 0.96 | 0.00 |
| 440 | 84.3 | 13.647 | 0.96 | 0.00 |
| 480 | 90.8 | 13.645 | 0.95 | 0.00 |
| 520 | 106.0 | 13.714 | 0.95 | 0.00 |
| 560 | 118.8 | 13.706 | 0.94 | 0.00 |
| 600 | 130.6 | 13.742 | 0.94 | 0.00 |
| 640 | 138.0 | 13.776 | 0.93 | 0.00 |
| 680 | 147.1 | 13.779 | 0.93 | 0.00 |
| 720 | 163.7 | 13.831 | 0.92 | 0.00 |
| 760 | 171.5 | 13.825 | 0.92 | 0.00 |
| 800 | 177.1 | 13.868 | 0.92 | 0.00 |
| 840 | 188.4 | 13.843 | 0.92 | 0.00 |
| 880 | 197.9 | 13.847 | 0.91 | 0.00 |
| 920 | 217.9 | 13.941 | 0.91 | 0.00 |
| 960 | 224.1 | 13.949 | 0.91 | 0.00 |
| 1000 | 234.1 | 13.976 | 0.90 | 0.00 |
| 1040 | 245.7 | 14.016 | 0.89 | 0.00 |
| 1080 | 258.0 | 14.037 | 0.89 | 0.00 |
| 1120 | 266.3 | 14.048 | 0.88 | 0.00 |
| 1160 | 275.0 | 14.090 | 0.88 | 0.00 |
| 1200 | 287.8 | 14.136 | 0.87 | 0.00 |
| 1240 | 308.0 | 14.146 | 0.86 | 0.00 |
| 1280 | 325.7 | 14.168 | 0.87 | 0.00 |
| 1320 | 335.7 | 14.165 | 0.86 | 0.00 |
| 1360 | 333.9 | 14.167 | 0.85 | 0.00 |
| 1400 | 346.0 | 14.199 | 0.86 | 0.00 |
| 1440 | 356.0 | 14.274 | 0.85 | 0.00 |
| 1480 | 367.4 | 14.388 | 0.84 | 0.00 |
| 1520 | 378.2 | 14.338 | 0.84 | 0.00 |
| 1560 | 388.0 | 14.374 | 0.83 | 0.00 |
| 1600 | 405.1 | 14.436 | 0.81 | 0.00 |
| 1640 | 415.5 | 14.472 | 0.81 | 0.00 |
| 1680 | 437.0 | 14.515 | 0.81 | 0.00 |
| 1720 | 444.2 | 14.449 | 0.81 | 0.00 |
| 1760 | 456.8 | 14.502 | 0.80 | 0.00 |
| 1800 | 466.0 | 14.585 | 0.80 | 0.00 |
| 1840 | 466.5 | 14.565 | 0.80 | 0.00 |
| 1880 | 509.1 | 14.738 | 0.78 | 0.00 |
| 1920 | 501.3 | 14.556 | 0.78 | 0.01 |
| 1960 | 511.0 | 14.678 | 0.77 | 0.01 |
| 2000 | 513.9 | 14.695 | 0.78 | 0.01 |
| 2040 | 552.0 | 14.798 | 0.76 | 0.01 |
| 2080 | 558.1 | 14.818 | 0.77 | 0.01 |
| 2120 | 563.4 | 14.792 | 0.76 | 0.01 |
| 2160 | 592.8 | 15.041 | 0.73 | 0.01 |
| 2200 | 601.5 | 15.000 | 0.71 | 0.01 |
| 2240 | 602.9 | 15.154 | 0.72 | 0.01 |
| 2280 | 645.2 | 15.279 | 0.70 | 0.02 |
| 2320 | 624.9 | 15.017 | 0.73 | 0.01 |
| 2360 | 628.7 | 15.046 | 0.71 | 0.01 |
| 2400 | 660.8 | 15.203 | 0.71 | 0.02 |
| 2440 | 689.4 | 15.456 | 0.67 | 0.02 |
| 2480 | 715.6 | 15.482 | 0.66 | 0.02 |
| 2520 | 716.0 | 15.312 | 0.66 | 0.03 |
| 2560 | 759.8 | 15.611 | 0.60 | 0.07 |
| 2600 | 847.4 | 16.631 | 0.35 | 0.63 |
| 2640 | 928.8 | 17.826 | 0.03 | 6.25 |
| 2680 | 969.8 | 18.263 | 0.01 | 12.82 |
| 2720 | 999.9 | 18.373 | 0.01 | 17.00 |
| 2760 | 991.1 | 18.375 | 0.01 | 16.57 |
| 2800 | 1023.4 | 18.652 | 0.01 | 14.98 |

Read in the same way, the runs give:

| Run | Order lost (K) | Flows (K) |
| --- | --- | --- |
| 1 | 2600 | 2600 |
| 2 | 2560 | 2600 |
| 3 | 2640 | 2640 |

Over 3 independent heating runs the order was lost at 2600 ± 23 K. That error is the runs' scatter, and leaves out the potential's own. It is the standard error of the mean, or half the step between rows if that is larger.

#### The crystal beside its own melt

A second copy of the box was melted, and cooled to 1800 K. That melt and the crystal were each followed there for 8 ps at zero pressure. The enthalpy is from the crystal at rest. Errors are from five blocks, and are doubled, since blocks so short are correlated.

|  | Enthalpy (meV/atom) | V (Å³/atom) |
| --- | --- | --- |
| Crystal | 500.3 ± 10.0 | 14.566 ± 0.037 |
| Melt | 698.7 ± 10.7 | 16.710 ± 0.190 |

So the heat of melting at that temperature is 698.7 − 500.3 = 198 ± 15 meV per atom, and the volume changes by 16.710/14.566 − 1 = 15%. A melt that is thick at that temperature may not have had time to settle, which those errors leave out.

A surface takes away the barrier to melting, so such a melt was stacked on a slab of the crystal 35.7 Å thick, cut across the c axis where that leaves the least dipole. That gave 1080 atoms, 58.3 Å long, with two interfaces of 292 Å². Copies settled for 4 ps at each temperature and then ran for 40 ps at zero pressure. Melting takes up heat and freezing gives it out, so the enthalpy shows which side grows. The table has it in meV per atom, from the mean of each run's first three values.

| Time (ps) | 1460 K | 1640 K | 1820 K | 2000 K | 2180 K | 2370 K |
| --- | --- | --- | --- | --- | --- | --- |
| 1 | -0.2 | 5.2 | 6.2 | -9.1 | -1.7 | -39.0 |
| 3 | 0.7 | -1.9 | -6.6 | -1.3 | 1.1 | 5.7 |
| 5 | -0.5 | -3.3 | 0.4 | 10.5 | 0.6 | 33.4 |
| 7 | -3.7 | -7.3 | 5.8 | 2.7 | 0.9 | 37.4 |
| 9 | -2.2 | -8.1 | -9.2 | 3.3 | 4.2 | 62.6 |
| 11 | -2.7 | -12.1 | -0.1 | 12.9 | 17.3 | 69.6 |
| 13 | -11.5 | -16.2 | -8.2 | 28.4 | 41.7 | 64.9 |
| 15 | -11.0 | -14.8 | -2.0 | 6.0 | 41.7 | 55.7 |
| 17 | -9.9 | -15.8 | 0.7 | 18.7 | 54.9 | 63.7 |
| 19 | -10.1 | -18.0 | -3.1 | 7.9 | 70.3 | 73.3 |
| 21 | -10.8 | -26.7 | -11.5 | 12.2 | 84.9 | 58.3 |
| 23 | -9.4 | -20.9 | -9.2 | 13.3 | 88.4 | 50.6 |
| 25 | -16.6 | -14.5 | -11.1 | 13.6 | 88.1 | 47.5 |
| 27 | -11.5 | -10.5 | -22.3 | 10.2 | 82.3 | 46.3 |
| 29 | -12.2 | -23.0 | -14.4 | 25.8 | 87.6 | 53.6 |
| 31 | -11.5 | -26.2 | -3.9 | 25.0 | 105.5 | 47.1 |
| 33 | -8.9 | -27.4 | -8.4 | 16.9 | 108.0 | 58.3 |
| 35 | -11.1 | -13.7 | -17.0 | 26.5 | 93.0 | 52.8 |
| 37 | -9.8 | -28.4 | -10.8 | 10.5 | 99.6 | 71.6 |
| 39 | -5.7 | -24.0 | -8.5 | 15.5 | 88.4 | 59.9 |

The mean of the last three values, over the heat of melting of 198 meV per atom, is the run's rise, which is about the share of the box that melted between those times. It misses what melted sooner, so it can be small in a hot run whose slab has gone. Its error is from the scatter between successive values, taken 1.6 times since they are correlated. The table also gives the share of each element's atoms in the slab that ended within 1.5 Å of where they began, and the share of the melt's atoms within 0.7 Å of the crystal's lattice, carried on beyond its faces, at the start and at the end. A run melts if its rise is over 6% and over twice its error. If instead no element kept 30% of its places, its slab counts as gone, by melting while it settled, provided that a colder run melted. Otherwise it has only left its places, as sliding would do too. It grows if half the melt ends on the lattice, or if the enthalpy fell by 6% and the share on the lattice rose by 10 points, since a cold melt also gives out heat by relaxing.

| T (K) | Rise (%) | O kept (%) | Mg kept (%) | Zn kept (%) | Cd kept (%) | Ba kept (%) | Melt on the lattice (%) | Verdict |
| --- | --- | --- | --- | --- | --- | --- | --- | --- |
| 1460 | -4 ± 2 | 99 | 100 | 100 | 100 | 99 | 6 to 7 | steady |
| 1640 | -11 ± 3 | 99 | 100 | 100 | 98 | 97 | 6 to 8 | steady |
| 1820 | -6 ± 4 | 95 | 100 | 99 | 98 | 89 | 9 to 9 | steady |
| 2000 | 9 ± 5 | 79 | 88 | 78 | 87 | 76 | 2 to 6 | steady |
| 2180 | 47 ± 5 | 1 | 0 | 0 | 0 | 0 | 6 to 3 | melts |
| 2370 | 31 ± 7 | 0 | 0 | 0 | 1 | 1 | 3 to 1 | melts |

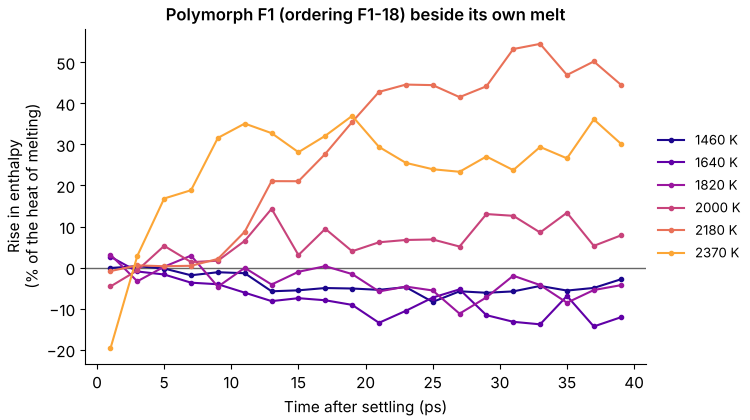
The enthalpy of a box of polymorph F1 (ordering F1-18) and its melt against time, at 6 temperatures, from each run's start and as a share of the heat of melting. A rising line is melting, and a falling one is growth or a relaxing melt. A level line is a slab that neither melts nor grows, or one that has already gone.

Beside its own melt it melted from 2180 K, and at 2000 K did not clearly melt in 40 ps. It was never seen to grow, so the melting point may be well below 2180 K, and below runs in which the slab stood. A complex crystal grows far more slowly than it melts, and a slab this thin can melt a little below the bulk. This is melting to a liquid of the same composition, and a real sample may first split into other compounds, which takes longer than any of these runs.

#### Runs at fixed temperatures

Independent runs began from the crystal at rest. Each settled for 10 ps and was measured for 20 ps at zero pressure, and then ran for 20 ps in its mean cell with a weak thermostat, so that the vibrations are undisturbed. The temperatures were chosen from the runs above. The enthalpy is measured from the crystal at rest, and errors are from five blocks.

| T set (K) | T found (K) | Enthalpy (meV/atom) | V (Å³/atom) | a (Å) | b (Å) | c (Å) | α (°) | β (°) | γ (°) |
| --- | --- | --- | --- | --- | --- | --- | --- | --- | --- |
| 300 | 300 | 78.3 ± 0.4 | 13.566 ± 0.004 | 5.673 ± 0.003 | 5.673 ± 0.004 | 17.529 ± 0.006 | 93.41 ± 0.03 | 93.47 ± 0.02 | 104.85 ± 0.04 |
| 700 | 704 | 186.7 ± 2.6 | 13.820 ± 0.009 | 5.721 ± 0.005 | 5.716 ± 0.005 | 17.578 ± 0.018 | 93.46 ± 0.07 | 93.47 ± 0.09 | 104.87 ± 0.08 |
| 1075 | 1071 | 286.7 ± 3.6 | 14.015 ± 0.011 | 5.745 ± 0.004 | 5.751 ± 0.007 | 17.644 ± 0.021 | 93.58 ± 0.11 | 93.32 ± 0.09 | 104.86 ± 0.17 |
| 1450 | 1454 | 397.4 ± 2.3 | 14.315 ± 0.012 | 5.789 ± 0.006 | 5.805 ± 0.009 | 17.711 ± 0.019 | 93.54 ± 0.14 | 93.55 ± 0.08 | 104.70 ± 0.14 |
| 1850 | 1864 | 519.6 ± 3.5 | 14.633 ± 0.013 | 5.848 ± 0.009 | 5.836 ± 0.010 | 17.842 ± 0.049 | 93.37 ± 0.17 | 93.28 ± 0.11 | 105.02 ± 0.26 |

A run that is still changing shows a drift. These are successive tenths of each measured stretch, as the enthalpy in meV per atom and V in Å³ per atom.

| Tenth | 300 K | 700 K | 1075 K | 1450 K | 1850 K |
| --- | --- | --- | --- | --- | --- |
| 1 | 78.5, 13.557 | 197.6, 13.856 | 300.8, 14.051 | 403.2, 14.308 | 517.9, 14.608 |
| 2 | 79.8, 13.569 | 191.7, 13.824 | 292.2, 14.041 | 399.9, 14.236 | 522.5, 14.620 |
| 3 | 79.5, 13.586 | 182.1, 13.813 | 285.2, 14.013 | 394.5, 14.311 | 522.4, 14.710 |
| 4 | 76.9, 13.518 | 183.5, 13.799 | 280.5, 14.009 | 407.3, 14.339 | 524.8, 14.644 |
| 5 | 76.2, 13.577 | 188.2, 13.838 | 293.0, 14.046 | 400.4, 14.355 | 510.5, 14.606 |
| 6 | 77.2, 13.566 | 186.0, 13.804 | 295.3, 14.024 | 377.9, 14.322 | 503.2, 14.590 |
| 7 | 80.6, 13.574 | 193.1, 13.870 | 280.4, 13.977 | 392.7, 14.285 | 514.3, 14.693 |
| 8 | 75.9, 13.556 | 185.4, 13.807 | 276.3, 14.011 | 398.7, 14.375 | 525.6, 14.593 |
| 9 | 79.5, 13.572 | 180.4, 13.780 | 287.7, 14.003 | 391.6, 14.281 | 532.1, 14.580 |
| 10 | 78.9, 13.583 | 178.7, 13.811 | 275.7, 13.977 | 407.3, 14.336 | 522.6, 14.682 |

Straight lines were put through the runs at 300, 700, 1075, 1450 and 1850 K. They take the two coldest runs, and further ones for as long as the framework stands, no element diffuses and the relaxed frame stays within 3 meV per atom of the coldest's (below). A line's slope is Σ (T − T̄) y / Σ (T − T̄)², where T is the temperature found and Σ (T − T̄)² = 1504379 K². With y = ln V, the volume's expansion is 72.419/1504379 = 48 ± 2 × 10⁻⁶/K. The same for a, b and c gives 19 ± 1, 19 ± 1 and 11 ± 1 × 10⁻⁶/K. With y the enthalpy in meV, the heat capacity is 424172/1504379 = 0.2820 meV/K per atom, or 3.27 ± 0.04 k. The errors are from the blocks' errors, or from the points' scatter about the line where that is larger. These are means over that range with classical nuclei, and a classical harmonic crystal has exactly 3 k.

#### Whether it survives

The last frame of each run was relaxed at 0 K, cell and all. A crystal that only vibrated returns to its starting energy, one that gathered defects ends above it, and an end below it is a lower structure or distortion that this box can hold. The framework counts as standing if the order's mean over the atoms is over 0.2 and some element's is over 0.3.

| T (K) | O order | Mg order | Zn order | Cd order | Ba order | Mean order | Relaxed energy (meV/atom) | Relaxed V (Å³/atom) | Atoms off their sites |
| --- | --- | --- | --- | --- | --- | --- | --- | --- | --- |
| 300 | 0.96 | 0.98 | 0.97 | 0.98 | 0.98 | 0.97 | 0.0 | 13.418 | 0 |
| 700 | 0.90 | 0.96 | 0.94 | 0.96 | 0.96 | 0.93 | 0.0 | 13.416 | 0 |
| 1075 | 0.85 | 0.94 | 0.92 | 0.93 | 0.94 | 0.89 | 0.0 | 13.415 | 0 |
| 1450 | 0.79 | 0.91 | 0.88 | 0.89 | 0.90 | 0.84 | 0.1 | 13.401 | 0 |
| 1850 | 0.73 | 0.87 | 0.84 | 0.86 | 0.88 | 0.79 | 0.0 | 13.417 | 0 |

The framework stood for 50 ps at 300, 700, 1075, 1450 and 1850 K. Relaxed at 0 K, the last frame from 300, 700, 1075, 1450 and 1850 K returned to the starting structure. No element's own diffusion was resolved while the framework stood.

#### Thermal motion

The atoms' paths were followed over the last 40 ps of each run.

The mean squared displacement of O, in Å²:

| Time (ps) | 300 K | 700 K | 1075 K | 1450 K | 1850 K |
| --- | --- | --- | --- | --- | --- |
| 0.05 | 0.043 | 0.105 | 0.159 | 0.228 | 0.301 |
| 0.10 | 0.042 | 0.106 | 0.167 | 0.253 | 0.354 |
| 0.15 | 0.040 | 0.100 | 0.158 | 0.244 | 0.352 |
| 0.25 | 0.041 | 0.104 | 0.166 | 0.256 | 0.375 |
| 0.45 | 0.039 | 0.097 | 0.156 | 0.243 | 0.362 |
| 0.75 | 0.038 | 0.096 | 0.153 | 0.235 | 0.344 |
| 1.35 | 0.037 | 0.096 | 0.154 | 0.245 | 0.360 |
| 2.30 | 0.038 | 0.096 | 0.152 | 0.241 | 0.353 |
| 4.00 | 0.040 | 0.097 | 0.152 | 0.241 | 0.349 |
| 6.00 | 0.040 | 0.096 | 0.152 | 0.241 | 0.357 |
| 8.00 | 0.040 | 0.099 | 0.159 | 0.241 | 0.345 |
| 10.00 | 0.038 | 0.097 | 0.151 | 0.252 | 0.358 |
| 12.00 | 0.038 | 0.097 | 0.155 | 0.239 | 0.355 |
| 14.00 | 0.038 | 0.099 | 0.156 | 0.232 | 0.358 |
| 16.00 | 0.039 | 0.093 | 0.155 | 0.236 | 0.343 |

The mean squared displacement of Mg, in Å²:

| Time (ps) | 300 K | 700 K | 1075 K | 1450 K | 1850 K |
| --- | --- | --- | --- | --- | --- |
| 0.05 | 0.034 | 0.082 | 0.123 | 0.174 | 0.233 |
| 0.10 | 0.035 | 0.084 | 0.132 | 0.194 | 0.280 |
| 0.15 | 0.036 | 0.090 | 0.140 | 0.208 | 0.303 |
| 0.25 | 0.035 | 0.087 | 0.135 | 0.207 | 0.311 |
| 0.45 | 0.031 | 0.079 | 0.126 | 0.194 | 0.299 |
| 0.75 | 0.032 | 0.080 | 0.128 | 0.192 | 0.286 |
| 1.35 | 0.031 | 0.080 | 0.125 | 0.196 | 0.293 |
| 2.30 | 0.032 | 0.079 | 0.125 | 0.196 | 0.291 |
| 4.00 | 0.034 | 0.081 | 0.123 | 0.190 | 0.293 |
| 6.00 | 0.034 | 0.079 | 0.123 | 0.188 | 0.292 |
| 8.00 | 0.033 | 0.078 | 0.130 | 0.200 | 0.296 |
| 10.00 | 0.033 | 0.075 | 0.132 | 0.205 | 0.303 |
| 12.00 | 0.035 | 0.081 | 0.124 | 0.189 | 0.290 |
| 14.00 | 0.031 | 0.077 | 0.125 | 0.180 | 0.289 |
| 16.00 | 0.033 | 0.081 | 0.118 | 0.197 | 0.283 |

The mean squared displacement of Zn, in Å²:

| Time (ps) | 300 K | 700 K | 1075 K | 1450 K | 1850 K |
| --- | --- | --- | --- | --- | --- |
| 0.05 | 0.023 | 0.051 | 0.079 | 0.108 | 0.142 |
| 0.10 | 0.052 | 0.119 | 0.186 | 0.262 | 0.353 |
| 0.15 | 0.059 | 0.138 | 0.217 | 0.318 | 0.445 |
| 0.25 | 0.051 | 0.118 | 0.179 | 0.275 | 0.413 |
| 0.45 | 0.044 | 0.102 | 0.160 | 0.246 | 0.375 |
| 0.75 | 0.046 | 0.102 | 0.162 | 0.242 | 0.356 |
| 1.35 | 0.042 | 0.102 | 0.159 | 0.251 | 0.372 |
| 2.30 | 0.044 | 0.098 | 0.157 | 0.244 | 0.371 |
| 4.00 | 0.045 | 0.100 | 0.156 | 0.240 | 0.380 |
| 6.00 | 0.045 | 0.101 | 0.153 | 0.234 | 0.381 |
| 8.00 | 0.045 | 0.105 | 0.165 | 0.244 | 0.380 |
| 10.00 | 0.045 | 0.100 | 0.161 | 0.250 | 0.389 |
| 12.00 | 0.043 | 0.101 | 0.158 | 0.246 | 0.367 |
| 14.00 | 0.044 | 0.097 | 0.160 | 0.259 | 0.372 |
| 16.00 | 0.045 | 0.101 | 0.154 | 0.233 | 0.374 |

The mean squared displacement of Cd, in Å²:

| Time (ps) | 300 K | 700 K | 1075 K | 1450 K | 1850 K |
| --- | --- | --- | --- | --- | --- |
| 0.05 | 0.014 | 0.034 | 0.051 | 0.073 | 0.091 |
| 0.10 | 0.038 | 0.095 | 0.145 | 0.210 | 0.267 |
| 0.15 | 0.049 | 0.126 | 0.199 | 0.298 | 0.396 |
| 0.25 | 0.038 | 0.103 | 0.174 | 0.283 | 0.418 |
| 0.45 | 0.035 | 0.088 | 0.139 | 0.213 | 0.321 |
| 0.75 | 0.033 | 0.082 | 0.132 | 0.207 | 0.305 |
| 1.35 | 0.028 | 0.085 | 0.142 | 0.237 | 0.343 |
| 2.30 | 0.031 | 0.085 | 0.136 | 0.224 | 0.326 |
| 4.00 | 0.032 | 0.085 | 0.141 | 0.224 | 0.315 |
| 6.00 | 0.033 | 0.082 | 0.141 | 0.218 | 0.332 |
| 8.00 | 0.032 | 0.088 | 0.143 | 0.226 | 0.308 |
| 10.00 | 0.030 | 0.085 | 0.136 | 0.226 | 0.307 |
| 12.00 | 0.031 | 0.087 | 0.139 | 0.219 | 0.325 |
| 14.00 | 0.030 | 0.087 | 0.137 | 0.211 | 0.312 |
| 16.00 | 0.031 | 0.080 | 0.134 | 0.220 | 0.307 |

The mean squared displacement of Ba, in Å²:

| Time (ps) | 300 K | 700 K | 1075 K | 1450 K | 1850 K |
| --- | --- | --- | --- | --- | --- |
| 0.05 | 0.013 | 0.030 | 0.044 | 0.061 | 0.080 |
| 0.10 | 0.039 | 0.092 | 0.136 | 0.191 | 0.252 |
| 0.15 | 0.060 | 0.144 | 0.214 | 0.305 | 0.409 |
| 0.25 | 0.061 | 0.154 | 0.234 | 0.353 | 0.511 |
| 0.45 | 0.030 | 0.079 | 0.126 | 0.209 | 0.334 |
| 0.75 | 0.044 | 0.108 | 0.162 | 0.242 | 0.354 |
| 1.35 | 0.040 | 0.110 | 0.168 | 0.263 | 0.369 |
| 2.30 | 0.041 | 0.107 | 0.158 | 0.247 | 0.355 |
| 4.00 | 0.041 | 0.099 | 0.158 | 0.247 | 0.349 |
| 6.00 | 0.043 | 0.102 | 0.160 | 0.238 | 0.356 |
| 8.00 | 0.042 | 0.105 | 0.159 | 0.248 | 0.338 |
| 10.00 | 0.041 | 0.101 | 0.166 | 0.240 | 0.336 |
| 12.00 | 0.041 | 0.100 | 0.163 | 0.240 | 0.355 |
| 14.00 | 0.039 | 0.110 | 0.164 | 0.244 | 0.354 |
| 16.00 | 0.041 | 0.091 | 0.156 | 0.249 | 0.341 |

U is the variance of an atom's position along one direction, for the atoms that kept to one site, with their mean position over each picosecond within 1 Å of it, and B = 8π²U is the thermal factor that diffraction would measure. Their errors are from the scatter among copies of one site, and from how far the run was off its temperature, and are doubled, since the copies don't move independently. The counts and the furthest move compare an atom's mean position in the last picosecond with that in the first, so they leave out vibration and fast turning. D is a sixth of the slope of the mean squared displacement, between a tenth and four tenths of the run. It is resolved if it's over three times its error, from resampling the atoms, and ten atoms went beyond 2 Å, or if it's over twice its error and five went beyond 6 Å. The element then diffuses if two went beyond 6 Å, and otherwise D is an upper limit. Short of that, it changes place if any atom went beyond 2 Å, and strays if over a quarter of its atoms didn't keep to one site. Otherwise it vibrates, off its site if half its atoms ended over 0.5 Å from any.

| T (K) | Element | Atoms | Kept one site | Median from a site (Å) | U (Å²) | B (Å²) | Over 2 Å | Over 6 Å | Furthest (Å) | D (cm²/s) | Verdict |
| --- | --- | --- | --- | --- | --- | --- | --- | --- | --- | --- | --- |
| 300 | O | 180 | 180 | 0.03 | 0.0064 ± 0.0001 | 0.51 ± 0.01 | 0 | 0 | 0.0 | not resolved | vibrates |
| 300 | Mg | 36 | 36 | 0.03 | 0.0054 ± 0.0001 | 0.43 ± 0.01 | 0 | 0 | 0.1 | not resolved | vibrates |
| 300 | Zn | 36 | 36 | 0.09 | 0.0074 ± 0.0001 | 0.59 ± 0.01 | 0 | 0 | 0.1 | not resolved | vibrates |
| 300 | Cd | 72 | 72 | 0.02 | 0.0054 ± 0.0001 | 0.42 ± 0.01 | 0 | 0 | 0.0 | not resolved | vibrates |
| 300 | Ba | 36 | 36 | 0.02 | 0.0068 ± 0.0002 | 0.54 ± 0.01 | 0 | 0 | 0.1 | not resolved | vibrates |
| 700 | O | 180 | 180 | 0.04 | 0.0163 ± 0.0002 | 1.29 ± 0.02 | 0 | 0 | 0.1 | not resolved | vibrates |
| 700 | Mg | 36 | 36 | 0.05 | 0.0136 ± 0.0002 | 1.07 ± 0.02 | 0 | 0 | 0.1 | not resolved | vibrates |
| 700 | Zn | 36 | 36 | 0.10 | 0.0171 ± 0.0004 | 1.35 ± 0.03 | 0 | 0 | 0.1 | not resolved | vibrates |
| 700 | Cd | 72 | 72 | 0.03 | 0.0142 ± 0.0003 | 1.12 ± 0.02 | 0 | 0 | 0.1 | not resolved | vibrates |
| 700 | Ba | 36 | 36 | 0.04 | 0.0172 ± 0.0005 | 1.36 ± 0.04 | 0 | 0 | 0.1 | not resolved | vibrates |
| 1075 | O | 180 | 180 | 0.06 | 0.0257 ± 0.0002 | 2.03 ± 0.02 | 0 | 0 | 0.1 | not resolved | vibrates |
| 1075 | Mg | 36 | 36 | 0.04 | 0.0212 ± 0.0003 | 1.67 ± 0.02 | 0 | 0 | 0.1 | not resolved | vibrates |
| 1075 | Zn | 36 | 36 | 0.09 | 0.0267 ± 0.0006 | 2.11 ± 0.04 | 0 | 0 | 0.1 | not resolved | vibrates |
| 1075 | Cd | 72 | 72 | 0.04 | 0.0232 ± 0.0003 | 1.83 ± 0.03 | 0 | 0 | 0.1 | not resolved | vibrates |
| 1075 | Ba | 36 | 36 | 0.05 | 0.0263 ± 0.0006 | 2.08 ± 0.05 | 0 | 0 | 0.1 | not resolved | vibrates |
| 1450 | O | 180 | 180 | 0.07 | 0.0398 ± 0.0003 | 3.15 ± 0.03 | 0 | 0 | 0.2 | not resolved | vibrates |
| 1450 | Mg | 36 | 36 | 0.05 | 0.0320 ± 0.0004 | 2.52 ± 0.03 | 0 | 0 | 0.1 | not resolved | vibrates |
| 1450 | Zn | 36 | 36 | 0.10 | 0.0406 ± 0.0007 | 3.21 ± 0.06 | 0 | 0 | 0.2 | not resolved | vibrates |
| 1450 | Cd | 72 | 72 | 0.06 | 0.0368 ± 0.0006 | 2.90 ± 0.05 | 0 | 0 | 0.2 | not resolved | vibrates |
| 1450 | Ba | 36 | 36 | 0.08 | 0.0403 ± 0.0008 | 3.18 ± 0.06 | 0 | 0 | 0.2 | not resolved | vibrates |
| 1850 | O | 180 | 180 | 0.08 | 0.0583 ± 0.0009 | 4.61 ± 0.07 | 0 | 0 | 0.2 | not resolved | vibrates |
| 1850 | Mg | 36 | 36 | 0.07 | 0.0480 ± 0.0010 | 3.79 ± 0.08 | 0 | 0 | 0.2 | not resolved | vibrates |
| 1850 | Zn | 36 | 36 | 0.11 | 0.0606 ± 0.0014 | 4.78 ± 0.11 | 0 | 0 | 0.3 | not resolved | vibrates |
| 1850 | Cd | 72 | 72 | 0.08 | 0.0537 ± 0.0012 | 4.24 ± 0.09 | 0 | 0 | 0.2 | not resolved | vibrates |
| 1850 | Ba | 36 | 36 | 0.08 | 0.0591 ± 0.0015 | 4.67 ± 0.12 | 0 | 0 | 0.2 | not resolved | vibrates |

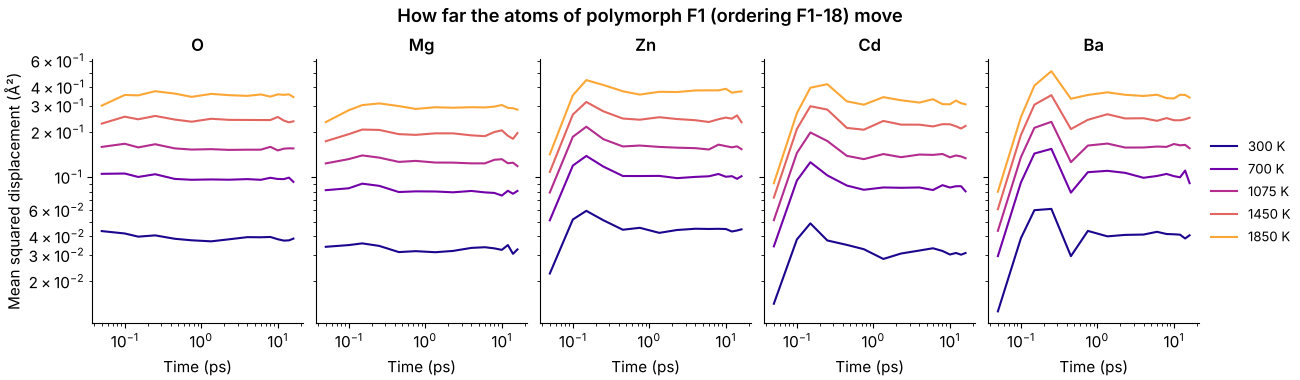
Each element's mean squared displacement against time in polymorph F1 (ordering F1-18), with no defects put in. A level line is bounded motion, such as vibration or a group's turning, and one that keeps rising is hopping, diffusion or the sliding of layers or chains.

#### Radial distributions

g(r) is the density of one element's atoms at a distance r from another's, over their mean density. It was gathered in the mean cell in steps of 0.05 Å, and is printed in steps of 0.1 Å from the first that isn't empty.

At 300 K:

| r (Å) | O–O | O–Mg | O–Zn | O–Cd | O–Ba | Mg–Mg | Mg–Zn | Mg–Cd | Mg–Ba | Zn–Zn | Zn–Cd | Zn–Ba | Cd–Cd | Cd–Ba | Ba–Ba |
| --- | --- | --- | --- | --- | --- | --- | --- | --- | --- | --- | --- | --- | --- | --- | --- |
| 1.85 | 0 | 0.57 | 0.90 | 0 | 0 | 0 | 0 | 0 | 0 | 0 | 0 | 0 | 0 | 0 | 0 |
| 1.95 | 0 | 7.48 | 8.26 | 0 | 0 | 0 | 0 | 0 | 0 | 0 | 0 | 0 | 0 | 0 | 0 |
| 2.05 | 0 | 8.76 | 7.14 | 0.16 | 0 | 0 | 0 | 0 | 0 | 0 | 0 | 0 | 0 | 0 | 0 |
| 2.15 | 0 | 4.01 | 2.74 | 3.46 | 0 | 0 | 0 | 0 | 0 | 0 | 0 | 0 | 0 | 0 | 0 |
| 2.25 | 0 | 2.47 | 2.31 | 8.58 | 0 | 0 | 0 | 0 | 0 | 0 | 0 | 0 | 0 | 0 | 0 |
| 2.35 | 0 | 1.15 | 1.60 | 6.06 | 0 | 0 | 0 | 0 | 0 | 0 | 0 | 0 | 0 | 0 | 0 |
| 2.45 | 0 | 0.40 | 0.99 | 2.74 | 0.02 | 0 | 0 | 0 | 0 | 0 | 0 | 0 | 0 | 0 | 0 |
| 2.55 | 0 | 0.12 | 0.45 | 0.99 | 0.47 | 0 | 0 | 0 | 0 | 0 | 0 | 0 | 0 | 0 | 0 |
| 2.65 | 0.01 | 0.02 | 0.17 | 0.25 | 3.08 | 0 | 0.15 | 0 | 0 | 0 | 0 | 0 | 0 | 0 | 0 |
| 2.75 | 0.14 | 0 | 0.04 | 0.06 | 6.92 | 0 | 1.77 | 0 | 0 | 0.08 | 0 | 0 | 0 | 0 | 0 |
| 2.85 | 0.97 | 0 | 0 | 0.01 | 6.65 | 0.61 | 6.24 | 0 | 0 | 1.36 | 0 | 0 | 0 | 0 | 0 |
| 2.95 | 2.02 | 0 | 0 | 0 | 3.36 | 5.27 | 10.12 | 0 | 0.01 | 5.63 | 0 | 0.08 | 0.01 | 0 | 0 |
| 3.05 | 2.63 | 0 | 0 | 0 | 1.03 | 10.13 | 10.16 | 0 | 0.26 | 8.47 | 0 | 0.56 | 0.69 | 0 | 0 |
| 3.15 | 3.23 | 0 | 0 | 0 | 0.24 | 5.72 | 5.81 | 0 | 1.38 | 5.50 | 0 | 1.84 | 5.82 | 0 | 0 |
| 3.25 | 3.09 | 0 | 0 | 0 | 0.03 | 2.05 | 2.07 | 0 | 2.49 | 2.70 | 0 | 2.40 | 15.43 | 0.07 | 0.24 |
| 3.35 | 2.99 | 0 | 0 | 0 | 0 | 4.99 | 4.74 | 0 | 2.70 | 4.74 | 0 | 3.14 | 12.95 | 0.93 | 3.97 |
| 3.45 | 3.20 | 0 | 0 | 0 | 0.02 | 7.96 | 8.16 | 0 | 5.91 | 7.46 | 0 | 5.74 | 6.00 | 4.64 | 8.27 |
| 3.55 | 1.78 | 0 | 0 | 0 | 0.11 | 3.95 | 4.30 | 0 | 6.53 | 4.26 | 0 | 5.63 | 2.53 | 7.08 | 4.86 |
| 3.65 | 0.41 | 0.02 | 0.02 | 0.02 | 0.41 | 0.55 | 0.59 | 0 | 2.68 | 0.93 | 0 | 2.61 | 0.65 | 4.82 | 0.64 |
| 3.75 | 0.05 | 0.19 | 0.19 | 0.14 | 0.88 | 0.03 | 0.03 | 0 | 0.58 | 0.09 | 0 | 0.67 | 0.08 | 2.25 | 0.03 |
| 3.85 | 0.01 | 0.93 | 1.04 | 0.64 | 0.97 | 0 | 0 | 0 | 0.04 | 0 | 0 | 0.10 | 0.01 | 1.00 | 0 |
| 3.95 | 0.08 | 2.39 | 2.71 | 1.58 | 0.47 | 0 | 0 | 0.01 | 0 | 0 | 0 | 0.01 | 0 | 0.20 | 0 |
| 4.05 | 0.28 | 3.58 | 4.03 | 2.65 | 0.20 | 0.01 | 0 | 0.14 | 0 | 0 | 0.15 | 0 | 0 | 0.03 | 0.01 |
| 4.15 | 0.41 | 4.31 | 4.08 | 2.47 | 0.30 | 0.03 | 0.12 | 0.59 | 0 | 0.03 | 0.55 | 0 | 0 | 0 | 0.08 |
| 4.25 | 0.45 | 3.17 | 2.63 | 1.23 | 0.63 | 0.24 | 0.69 | 0.63 | 0 | 0.24 | 0.64 | 0 | 0.04 | 0 | 0.71 |
| 4.35 | 0.70 | 1.14 | 1.06 | 0.31 | 0.77 | 1.11 | 2.43 | 0.16 | 0 | 0.90 | 0.16 | 0 | 0.59 | 0 | 1.89 |
| 4.45 | 1.23 | 0.20 | 0.26 | 0.05 | 0.40 | 1.54 | 4.68 | 0.01 | 0.02 | 1.71 | 0.02 | 0.07 | 2.16 | 0 | 2.98 |
| 4.55 | 1.64 | 0.04 | 0.08 | 0.12 | 0.11 | 1.93 | 5.31 | 0 | 0.35 | 1.83 | 0 | 0.57 | 2.17 | 0 | 2.91 |
| 4.65 | 1.75 | 0.24 | 0.38 | 0.45 | 0.02 | 1.71 | 3.32 | 0 | 1.35 | 1.46 | 0 | 1.54 | 1.46 | 0 | 1.50 |
| 4.75 | 1.32 | 1.06 | 1.16 | 0.90 | 0 | 0.98 | 1.44 | 0 | 1.85 | 1.04 | 0 | 1.65 | 1.71 | 0.01 | 0.51 |
| 4.85 | 0.63 | 1.91 | 1.66 | 1.06 | 0.03 | 0.26 | 0.39 | 0 | 0.99 | 0.40 | 0 | 0.82 | 1.34 | 0.10 | 0.10 |
| 4.95 | 0.20 | 1.74 | 1.51 | 1.62 | 0.30 | 0.01 | 0.05 | 0 | 0.23 | 0.12 | 0 | 0.17 | 0.49 | 0.62 | 0 |
| 5.05 | 0.04 | 1.00 | 0.99 | 2.66 | 1.34 | 0 | 0 | 0 | 0.02 | 0.02 | 0 | 0.03 | 0.10 | 1.37 | 0 |
| 5.15 | 0.01 | 0.90 | 0.90 | 2.64 | 2.53 | 0 | 0 | 0.01 | 0.02 | 0 | 0.03 | 0.01 | 0.01 | 1.40 | 0 |
| 5.25 | 0.01 | 1.33 | 1.32 | 2.00 | 2.89 | 0.01 | 0.01 | 0.11 | 0.14 | 0.04 | 0.15 | 0.16 | 0.01 | 0.54 | 0.01 |
| 5.35 | 0.12 | 0.93 | 1.05 | 1.71 | 2.34 | 0.16 | 0.08 | 0.44 | 0.88 | 0.33 | 0.51 | 0.79 | 0.12 | 0.10 | 0.18 |
| 5.45 | 0.62 | 0.26 | 0.33 | 1.51 | 2.22 | 1.17 | 0.52 | 0.64 | 1.97 | 1.60 | 0.67 | 1.89 | 0.93 | 0.01 | 0.90 |
| 5.55 | 1.81 | 0.13 | 0.18 | 0.87 | 2.66 | 4.68 | 1.85 | 0.47 | 2.35 | 4.61 | 0.38 | 2.33 | 3.24 | 0.03 | 2.68 |
| 5.65 | 2.81 | 0.26 | 0.28 | 0.27 | 2.74 | 8.89 | 3.81 | 0.14 | 1.25 | 7.52 | 0.09 | 1.44 | 5.39 | 0.26 | 4.32 |
| 5.75 | 2.62 | 0.42 | 0.46 | 0.10 | 1.75 | 9.00 | 5.10 | 0.02 | 0.47 | 8.13 | 0.03 | 0.48 | 4.93 | 0.84 | 3.41 |
| 5.85 | 2.08 | 0.89 | 0.94 | 0.29 | 0.76 | 5.34 | 4.16 | 0.10 | 0.57 | 5.85 | 0.18 | 0.70 | 4.00 | 1.69 | 1.52 |
| 5.95 | 1.83 | 1.52 | 1.44 | 0.64 | 0.20 | 2.56 | 2.38 | 0.64 | 1.80 | 2.86 | 0.88 | 1.84 | 2.91 | 2.86 | 0.36 |

At 700 K:

| r (Å) | O–O | O–Mg | O–Zn | O–Cd | O–Ba | Mg–Mg | Mg–Zn | Mg–Cd | Mg–Ba | Zn–Zn | Zn–Cd | Zn–Ba | Cd–Cd | Cd–Ba | Ba–Ba |
| --- | --- | --- | --- | --- | --- | --- | --- | --- | --- | --- | --- | --- | --- | --- | --- |
| 1.75 | 0 | 0.05 | 0.09 | 0 | 0 | 0 | 0 | 0 | 0 | 0 | 0 | 0 | 0 | 0 | 0 |
| 1.85 | 0 | 1.77 | 2.34 | 0 | 0 | 0 | 0 | 0 | 0 | 0 | 0 | 0 | 0 | 0 | 0 |
| 1.95 | 0 | 6.68 | 6.69 | 0.04 | 0 | 0 | 0 | 0 | 0 | 0 | 0 | 0 | 0 | 0 | 0 |
| 2.05 | 0 | 7.34 | 6.37 | 0.92 | 0 | 0 | 0 | 0 | 0 | 0 | 0 | 0 | 0 | 0 | 0 |
| 2.15 | 0 | 4.56 | 3.71 | 4.05 | 0 | 0 | 0 | 0 | 0 | 0 | 0 | 0 | 0 | 0 | 0 |
| 2.25 | 0 | 2.28 | 1.94 | 6.49 | 0 | 0 | 0 | 0 | 0 | 0 | 0 | 0 | 0 | 0 | 0 |
| 2.35 | 0 | 1.24 | 1.35 | 5.38 | 0.03 | 0 | 0 | 0 | 0 | 0 | 0 | 0 | 0 | 0 | 0 |
| 2.45 | 0 | 0.67 | 0.95 | 2.97 | 0.40 | 0 | 0.01 | 0 | 0 | 0 | 0 | 0 | 0 | 0 | 0 |
| 2.55 | 0.01 | 0.33 | 0.57 | 1.46 | 1.65 | 0 | 0.15 | 0 | 0 | 0 | 0 | 0 | 0 | 0 | 0 |
| 2.65 | 0.04 | 0.15 | 0.39 | 0.67 | 3.40 | 0.02 | 0.81 | 0 | 0 | 0.12 | 0 | 0.01 | 0 | 0 | 0 |
| 2.75 | 0.36 | 0.08 | 0.22 | 0.30 | 4.76 | 0.21 | 2.66 | 0 | 0 | 0.78 | 0 | 0 | 0 | 0 | 0 |
| 2.85 | 1.00 | 0.02 | 0.11 | 0.10 | 4.76 | 1.89 | 5.80 | 0 | 0.01 | 2.26 | 0 | 0.03 | 0.05 | 0 | 0 |
| 2.95 | 1.84 | 0.01 | 0.02 | 0.04 | 3.50 | 4.87 | 8.29 | 0 | 0.11 | 4.49 | 0 | 0.15 | 0.48 | 0 | 0 |
| 3.05 | 2.44 | 0 | 0.01 | 0.02 | 1.98 | 6.58 | 7.71 | 0 | 0.53 | 5.78 | 0 | 0.71 | 2.32 | 0.01 | 0.01 |
| 3.15 | 2.88 | 0 | 0 | 0 | 0.97 | 5.60 | 6.44 | 0 | 1.49 | 5.27 | 0 | 1.64 | 6.40 | 0.08 | 0.22 |
| 3.25 | 3.05 | 0 | 0 | 0 | 0.35 | 4.95 | 4.51 | 0 | 2.14 | 4.74 | 0 | 2.70 | 9.96 | 0.51 | 1.10 |
| 3.35 | 2.97 | 0 | 0 | 0 | 0.16 | 4.98 | 5.19 | 0 | 3.28 | 5.09 | 0 | 3.63 | 10.70 | 1.88 | 3.35 |
| 3.45 | 2.68 | 0.01 | 0.01 | 0.01 | 0.14 | 5.13 | 5.66 | 0 | 4.57 | 5.28 | 0 | 4.09 | 7.53 | 3.84 | 5.41 |
| 3.55 | 1.86 | 0.05 | 0.04 | 0.04 | 0.25 | 4.51 | 4.47 | 0 | 4.95 | 4.53 | 0 | 4.22 | 4.08 | 5.07 | 4.51 |
| 3.65 | 0.98 | 0.15 | 0.17 | 0.12 | 0.42 | 2.07 | 2.16 | 0 | 3.34 | 2.19 | 0 | 3.04 | 1.84 | 4.44 | 2.38 |
| 3.75 | 0.40 | 0.47 | 0.55 | 0.35 | 0.64 | 0.57 | 0.58 | 0 | 1.65 | 0.72 | 0 | 1.64 | 0.69 | 2.95 | 0.86 |
| 3.85 | 0.18 | 1.12 | 1.23 | 0.79 | 0.66 | 0.12 | 0.13 | 0.01 | 0.54 | 0.17 | 0.01 | 0.72 | 0.24 | 1.52 | 0.21 |
| 3.95 | 0.15 | 1.94 | 2.31 | 1.35 | 0.60 | 0.02 | 0.04 | 0.08 | 0.12 | 0.07 | 0.06 | 0.25 | 0.05 | 0.62 | 0.02 |
| 4.05 | 0.25 | 2.90 | 3.11 | 1.81 | 0.46 | 0.08 | 0.16 | 0.22 | 0.04 | 0.10 | 0.26 | 0.06 | 0.02 | 0.23 | 0.14 |
| 4.15 | 0.39 | 3.39 | 3.23 | 1.84 | 0.41 | 0.18 | 0.45 | 0.44 | 0 | 0.20 | 0.43 | 0 | 0.02 | 0.05 | 0.37 |
| 4.25 | 0.52 | 2.93 | 2.65 | 1.48 | 0.49 | 0.54 | 1.14 | 0.43 | 0 | 0.54 | 0.38 | 0.02 | 0.18 | 0.01 | 0.80 |
| 4.35 | 0.76 | 1.90 | 1.68 | 0.83 | 0.49 | 0.87 | 2.22 | 0.23 | 0.03 | 0.76 | 0.27 | 0.04 | 0.72 | 0 | 1.60 |
| 4.45 | 1.10 | 0.89 | 0.90 | 0.47 | 0.43 | 1.20 | 3.32 | 0.09 | 0.16 | 1.15 | 0.09 | 0.22 | 1.45 | 0 | 1.98 |
| 4.55 | 1.32 | 0.45 | 0.54 | 0.32 | 0.24 | 1.37 | 3.90 | 0.03 | 0.52 | 1.42 | 0.03 | 0.59 | 1.89 | 0 | 2.27 |
| 4.65 | 1.36 | 0.51 | 0.60 | 0.47 | 0.11 | 1.56 | 3.28 | 0.01 | 0.99 | 1.39 | 0.01 | 1.02 | 1.83 | 0.01 | 1.62 |
| 4.75 | 1.23 | 0.92 | 0.91 | 0.75 | 0.07 | 1.06 | 2.34 | 0 | 1.25 | 0.94 | 0 | 1.17 | 1.50 | 0.08 | 1.07 |
| 4.85 | 0.84 | 1.29 | 1.15 | 1.11 | 0.18 | 0.66 | 1.11 | 0 | 1.00 | 0.73 | 0 | 0.97 | 1.13 | 0.31 | 0.60 |
| 4.95 | 0.49 | 1.34 | 1.22 | 1.60 | 0.55 | 0.27 | 0.43 | 0 | 0.58 | 0.41 | 0 | 0.56 | 0.74 | 0.63 | 0.23 |
| 5.05 | 0.24 | 1.25 | 1.11 | 2.05 | 1.24 | 0.08 | 0.13 | 0.01 | 0.27 | 0.13 | 0.03 | 0.23 | 0.40 | 0.88 | 0.04 |
| 5.15 | 0.10 | 1.17 | 1.12 | 2.31 | 1.95 | 0.04 | 0.05 | 0.07 | 0.21 | 0.12 | 0.07 | 0.21 | 0.19 | 1.01 | 0.03 |
| 5.25 | 0.13 | 1.13 | 1.13 | 2.15 | 2.32 | 0.15 | 0.08 | 0.16 | 0.39 | 0.31 | 0.22 | 0.39 | 0.14 | 0.70 | 0.15 |
| 5.35 | 0.31 | 0.94 | 1.01 | 1.79 | 2.46 | 0.54 | 0.30 | 0.32 | 0.83 | 0.89 | 0.35 | 0.87 | 0.39 | 0.36 | 0.45 |
| 5.45 | 0.78 | 0.58 | 0.65 | 1.44 | 2.43 | 1.72 | 0.83 | 0.46 | 1.38 | 2.09 | 0.48 | 1.33 | 1.30 | 0.19 | 1.08 |
| 5.55 | 1.43 | 0.34 | 0.43 | 1.04 | 2.41 | 3.71 | 1.70 | 0.42 | 1.71 | 3.66 | 0.38 | 1.63 | 2.48 | 0.19 | 2.16 |
| 5.65 | 2.01 | 0.32 | 0.40 | 0.64 | 2.23 | 6.06 | 2.87 | 0.27 | 1.40 | 5.44 | 0.21 | 1.44 | 3.83 | 0.46 | 2.61 |
| 5.75 | 2.32 | 0.53 | 0.57 | 0.40 | 1.80 | 7.13 | 3.72 | 0.18 | 1.02 | 5.96 | 0.19 | 1.08 | 4.43 | 0.88 | 2.77 |
| 5.85 | 2.24 | 0.82 | 0.79 | 0.37 | 1.25 | 6.17 | 3.74 | 0.29 | 0.99 | 5.64 | 0.36 | 0.99 | 3.88 | 1.61 | 2.11 |
| 5.95 | 1.90 | 1.03 | 1.00 | 0.50 | 0.67 | 4.10 | 3.15 | 0.65 | 1.25 | 4.30 | 0.72 | 1.27 | 3.04 | 2.36 | 1.31 |

At 1075 K:

| r (Å) | O–O | O–Mg | O–Zn | O–Cd | O–Ba | Mg–Mg | Mg–Zn | Mg–Cd | Mg–Ba | Zn–Zn | Zn–Cd | Zn–Ba | Cd–Cd | Cd–Ba | Ba–Ba |
| --- | --- | --- | --- | --- | --- | --- | --- | --- | --- | --- | --- | --- | --- | --- | --- |
| 1.65 | 0 | 0 | 0 | 0 | 0 | 0 | 0 | 0 | 0 | 0 | 0 | 0 | 0 | 0 | 0 |
| 1.75 | 0 | 0.27 | 0.33 | 0 | 0 | 0 | 0 | 0 | 0 | 0 | 0 | 0 | 0 | 0 | 0 |
| 1.85 | 0 | 2.52 | 2.91 | 0.01 | 0 | 0 | 0 | 0 | 0 | 0 | 0 | 0 | 0 | 0 | 0 |
| 1.95 | 0 | 6.00 | 6.25 | 0.15 | 0 | 0 | 0 | 0 | 0 | 0 | 0 | 0 | 0 | 0 | 0 |
| 2.05 | 0 | 6.46 | 5.87 | 1.37 | 0 | 0 | 0 | 0 | 0 | 0 | 0 | 0 | 0 | 0 | 0 |
| 2.15 | 0 | 4.46 | 3.55 | 4.07 | 0 | 0 | 0 | 0 | 0 | 0 | 0 | 0 | 0 | 0 | 0 |
| 2.25 | 0 | 2.55 | 2.10 | 5.57 | 0.02 | 0 | 0 | 0 | 0 | 0 | 0 | 0 | 0 | 0 | 0 |
| 2.35 | 0 | 1.38 | 1.36 | 4.86 | 0.16 | 0 | 0.01 | 0 | 0 | 0 | 0 | 0 | 0 | 0 | 0 |
| 2.45 | 0 | 0.78 | 0.95 | 3.09 | 0.80 | 0 | 0.03 | 0 | 0 | 0 | 0 | 0 | 0 | 0 | 0 |
| 2.55 | 0.03 | 0.42 | 0.61 | 1.65 | 2.02 | 0.04 | 0.25 | 0 | 0 | 0.06 | 0 | 0 | 0 | 0 | 0 |
| 2.65 | 0.14 | 0.22 | 0.45 | 0.92 | 3.31 | 0.07 | 1.35 | 0 | 0 | 0.18 | 0 | 0 | 0 | 0 | 0 |
| 2.75 | 0.45 | 0.13 | 0.28 | 0.43 | 4.14 | 0.83 | 3.23 | 0 | 0.01 | 1.04 | 0 | 0.02 | 0.01 | 0 | 0 |
| 2.85 | 1.05 | 0.08 | 0.15 | 0.23 | 3.80 | 2.42 | 5.42 | 0 | 0.08 | 2.40 | 0 | 0.05 | 0.20 | 0 | 0 |
| 2.95 | 1.67 | 0.03 | 0.08 | 0.11 | 3.20 | 4.29 | 7.01 | 0 | 0.19 | 4.46 | 0 | 0.33 | 1.03 | 0.01 | 0 |
| 3.05 | 2.34 | 0.01 | 0.04 | 0.04 | 2.07 | 5.26 | 7.16 | 0 | 0.60 | 4.83 | 0 | 0.90 | 2.76 | 0.06 | 0.09 |
| 3.15 | 2.74 | 0.01 | 0.02 | 0.02 | 1.25 | 5.43 | 5.94 | 0 | 1.31 | 5.23 | 0 | 1.81 | 5.90 | 0.25 | 0.30 |
| 3.25 | 2.94 | 0.01 | 0.01 | 0.01 | 0.77 | 5.25 | 5.30 | 0 | 2.48 | 4.95 | 0 | 2.61 | 8.47 | 0.88 | 1.35 |
| 3.35 | 2.81 | 0.01 | 0.01 | 0.01 | 0.38 | 5.02 | 5.15 | 0 | 3.30 | 4.98 | 0 | 3.37 | 9.21 | 1.85 | 2.93 |
| 3.45 | 2.49 | 0.03 | 0.04 | 0.03 | 0.32 | 5.02 | 5.46 | 0 | 4.09 | 5.22 | 0 | 3.71 | 7.15 | 3.44 | 4.18 |
| 3.55 | 1.91 | 0.10 | 0.11 | 0.08 | 0.29 | 3.92 | 4.35 | 0 | 3.97 | 3.85 | 0 | 3.77 | 4.95 | 4.15 | 4.48 |
| 3.65 | 1.17 | 0.28 | 0.33 | 0.20 | 0.46 | 2.43 | 2.48 | 0 | 3.27 | 2.46 | 0 | 3.00 | 2.71 | 3.96 | 2.68 |
| 3.75 | 0.63 | 0.61 | 0.66 | 0.43 | 0.54 | 1.16 | 1.29 | 0 | 2.04 | 1.22 | 0.01 | 1.77 | 1.31 | 3.00 | 1.42 |
| 3.85 | 0.34 | 1.12 | 1.28 | 0.80 | 0.61 | 0.45 | 0.39 | 0.03 | 1.02 | 0.60 | 0.03 | 0.95 | 0.53 | 1.94 | 0.51 |
| 3.95 | 0.26 | 1.82 | 2.05 | 1.20 | 0.53 | 0.19 | 0.17 | 0.10 | 0.35 | 0.20 | 0.10 | 0.51 | 0.18 | 1.06 | 0.26 |
| 4.05 | 0.29 | 2.54 | 2.68 | 1.51 | 0.51 | 0.14 | 0.33 | 0.25 | 0.14 | 0.21 | 0.22 | 0.21 | 0.09 | 0.48 | 0.28 |
| 4.15 | 0.39 | 2.86 | 2.78 | 1.56 | 0.44 | 0.28 | 0.70 | 0.36 | 0.05 | 0.24 | 0.35 | 0.07 | 0.09 | 0.18 | 0.55 |
| 4.25 | 0.56 | 2.69 | 2.53 | 1.37 | 0.46 | 0.62 | 1.26 | 0.36 | 0.03 | 0.44 | 0.36 | 0.07 | 0.29 | 0.05 | 0.90 |
| 4.35 | 0.75 | 2.05 | 1.90 | 0.99 | 0.43 | 0.78 | 2.03 | 0.23 | 0.09 | 0.93 | 0.24 | 0.13 | 0.69 | 0.02 | 1.33 |
| 4.45 | 1.01 | 1.27 | 1.23 | 0.69 | 0.41 | 1.10 | 2.68 | 0.13 | 0.23 | 0.95 | 0.13 | 0.28 | 1.29 | 0.01 | 1.68 |
| 4.55 | 1.17 | 0.80 | 0.80 | 0.55 | 0.28 | 1.24 | 3.25 | 0.06 | 0.52 | 1.35 | 0.07 | 0.63 | 1.69 | 0.01 | 1.86 |
| 4.65 | 1.21 | 0.74 | 0.79 | 0.55 | 0.19 | 1.13 | 3.13 | 0.02 | 0.85 | 1.01 | 0.02 | 0.82 | 1.67 | 0.06 | 1.37 |
| 4.75 | 1.09 | 0.89 | 0.89 | 0.73 | 0.18 | 1.07 | 2.26 | 0.01 | 0.97 | 1.09 | 0.01 | 0.98 | 1.42 | 0.16 | 1.11 |
| 4.85 | 0.86 | 1.10 | 1.02 | 1.04 | 0.33 | 0.84 | 1.52 | 0.01 | 0.86 | 0.72 | 0.01 | 0.88 | 1.13 | 0.33 | 0.78 |
| 4.95 | 0.60 | 1.20 | 1.08 | 1.46 | 0.65 | 0.39 | 0.82 | 0.01 | 0.68 | 0.52 | 0.02 | 0.59 | 0.81 | 0.55 | 0.46 |
| 5.05 | 0.37 | 1.18 | 1.07 | 1.85 | 1.19 | 0.22 | 0.37 | 0.03 | 0.45 | 0.36 | 0.05 | 0.44 | 0.56 | 0.73 | 0.28 |
| 5.15 | 0.24 | 1.17 | 1.07 | 2.14 | 1.69 | 0.16 | 0.19 | 0.11 | 0.43 | 0.27 | 0.11 | 0.34 | 0.33 | 0.77 | 0.19 |
| 5.25 | 0.25 | 1.12 | 1.12 | 2.08 | 2.15 | 0.39 | 0.22 | 0.16 | 0.58 | 0.59 | 0.20 | 0.55 | 0.36 | 0.67 | 0.26 |
| 5.35 | 0.43 | 0.93 | 0.99 | 1.82 | 2.25 | 0.87 | 0.49 | 0.30 | 0.86 | 1.06 | 0.31 | 0.83 | 0.61 | 0.48 | 0.63 |
| 5.45 | 0.78 | 0.72 | 0.79 | 1.49 | 2.37 | 1.75 | 0.93 | 0.32 | 1.17 | 2.07 | 0.35 | 1.15 | 1.31 | 0.35 | 1.21 |
| 5.55 | 1.28 | 0.50 | 0.58 | 1.13 | 2.23 | 3.54 | 1.60 | 0.37 | 1.30 | 3.18 | 0.32 | 1.38 | 2.28 | 0.32 | 1.61 |
| 5.65 | 1.74 | 0.45 | 0.53 | 0.81 | 2.09 | 5.07 | 2.47 | 0.31 | 1.27 | 4.48 | 0.33 | 1.34 | 3.11 | 0.55 | 2.11 |
| 5.75 | 2.07 | 0.54 | 0.61 | 0.56 | 1.80 | 5.78 | 3.18 | 0.30 | 1.20 | 5.23 | 0.33 | 1.22 | 3.67 | 0.88 | 2.40 |
| 5.85 | 2.09 | 0.72 | 0.75 | 0.48 | 1.36 | 5.65 | 3.24 | 0.39 | 1.08 | 5.29 | 0.46 | 1.09 | 3.79 | 1.50 | 1.96 |
| 5.95 | 1.89 | 0.92 | 0.89 | 0.48 | 0.94 | 4.46 | 2.95 | 0.59 | 1.25 | 4.27 | 0.67 | 1.28 | 3.09 | 2.04 | 1.54 |

At 1450 K:

| r (Å) | O–O | O–Mg | O–Zn | O–Cd | O–Ba | Mg–Mg | Mg–Zn | Mg–Cd | Mg–Ba | Zn–Zn | Zn–Cd | Zn–Ba | Cd–Cd | Cd–Ba | Ba–Ba |
| --- | --- | --- | --- | --- | --- | --- | --- | --- | --- | --- | --- | --- | --- | --- | --- |
| 1.65 | 0 | 0.01 | 0.02 | 0 | 0 | 0 | 0 | 0 | 0 | 0 | 0 | 0 | 0 | 0 | 0 |
| 1.75 | 0 | 0.59 | 0.62 | 0 | 0 | 0 | 0 | 0 | 0 | 0 | 0 | 0 | 0 | 0 | 0 |
| 1.85 | 0 | 2.75 | 3.28 | 0.01 | 0 | 0 | 0 | 0 | 0 | 0 | 0 | 0 | 0 | 0 | 0 |
| 1.95 | 0 | 5.72 | 5.61 | 0.38 | 0 | 0 | 0 | 0 | 0 | 0 | 0 | 0 | 0 | 0 | 0 |
| 2.05 | 0 | 6.01 | 5.21 | 1.88 | 0 | 0 | 0 | 0 | 0 | 0 | 0 | 0 | 0 | 0 | 0 |
| 2.15 | 0 | 4.22 | 3.76 | 3.90 | 0.01 | 0 | 0 | 0 | 0 | 0 | 0 | 0 | 0 | 0 | 0 |
| 2.25 | 0 | 2.48 | 2.14 | 4.81 | 0.07 | 0 | 0 | 0 | 0 | 0 | 0 | 0 | 0 | 0 | 0 |
| 2.35 | 0 | 1.51 | 1.39 | 4.37 | 0.43 | 0 | 0.02 | 0 | 0 | 0.02 | 0 | 0 | 0 | 0 | 0 |
| 2.45 | 0.02 | 0.87 | 0.95 | 2.87 | 1.23 | 0 | 0.16 | 0 | 0 | 0.04 | 0 | 0 | 0 | 0 | 0 |
| 2.55 | 0.05 | 0.51 | 0.68 | 1.90 | 2.18 | 0.06 | 0.52 | 0 | 0 | 0.04 | 0 | 0 | 0 | 0 | 0 |
| 2.65 | 0.23 | 0.34 | 0.49 | 1.10 | 3.06 | 0.25 | 1.54 | 0 | 0.01 | 0.65 | 0 | 0.01 | 0.04 | 0 | 0 |
| 2.75 | 0.54 | 0.22 | 0.35 | 0.64 | 3.33 | 0.98 | 3.35 | 0 | 0.01 | 1.49 | 0 | 0.03 | 0.17 | 0 | 0 |
| 2.85 | 1.06 | 0.14 | 0.29 | 0.37 | 3.39 | 2.15 | 4.88 | 0 | 0.11 | 2.58 | 0 | 0.11 | 0.56 | 0.01 | 0 |
| 2.95 | 1.70 | 0.08 | 0.15 | 0.22 | 2.74 | 4.08 | 6.16 | 0 | 0.36 | 3.54 | 0 | 0.37 | 1.52 | 0.03 | 0 |
| 3.05 | 2.13 | 0.05 | 0.09 | 0.12 | 2.13 | 4.70 | 6.60 | 0 | 0.77 | 4.92 | 0 | 0.93 | 3.15 | 0.19 | 0.15 |
| 3.15 | 2.47 | 0.03 | 0.06 | 0.07 | 1.41 | 5.18 | 6.31 | 0 | 1.35 | 4.79 | 0 | 1.65 | 5.49 | 0.45 | 0.55 |
| 3.25 | 2.71 | 0.02 | 0.05 | 0.06 | 1.03 | 5.24 | 5.61 | 0 | 2.23 | 4.83 | 0 | 2.56 | 7.08 | 1.20 | 1.42 |
| 3.35 | 2.64 | 0.05 | 0.06 | 0.06 | 0.72 | 5.07 | 5.13 | 0 | 3.02 | 4.57 | 0 | 3.22 | 7.57 | 2.05 | 2.02 |
| 3.45 | 2.35 | 0.11 | 0.10 | 0.08 | 0.53 | 4.74 | 4.91 | 0 | 3.41 | 4.64 | 0 | 3.06 | 6.70 | 2.96 | 3.43 |
| 3.55 | 1.87 | 0.22 | 0.22 | 0.16 | 0.48 | 3.81 | 3.82 | 0 | 3.55 | 3.62 | 0 | 2.99 | 5.11 | 3.28 | 3.57 |
| 3.65 | 1.38 | 0.35 | 0.45 | 0.29 | 0.48 | 2.64 | 2.98 | 0 | 3.18 | 2.89 | 0 | 2.82 | 3.31 | 3.46 | 3.08 |
| 3.75 | 0.90 | 0.65 | 0.73 | 0.47 | 0.52 | 1.69 | 1.84 | 0.01 | 2.13 | 1.63 | 0.01 | 2.32 | 2.01 | 2.90 | 2.13 |
| 3.85 | 0.57 | 1.08 | 1.20 | 0.75 | 0.54 | 0.92 | 1.04 | 0.04 | 1.40 | 0.91 | 0.06 | 1.54 | 1.11 | 2.13 | 1.21 |
| 3.95 | 0.43 | 1.60 | 1.75 | 0.97 | 0.54 | 0.52 | 0.67 | 0.12 | 0.90 | 0.63 | 0.12 | 0.84 | 0.56 | 1.36 | 0.61 |
| 4.05 | 0.42 | 2.12 | 2.23 | 1.23 | 0.50 | 0.39 | 0.71 | 0.28 | 0.34 | 0.45 | 0.21 | 0.34 | 0.33 | 0.80 | 0.48 |
| 4.15 | 0.50 | 2.38 | 2.41 | 1.32 | 0.47 | 0.50 | 0.93 | 0.31 | 0.18 | 0.40 | 0.28 | 0.21 | 0.28 | 0.41 | 0.55 |
| 4.25 | 0.58 | 2.44 | 2.33 | 1.24 | 0.47 | 0.45 | 1.24 | 0.30 | 0.12 | 0.47 | 0.28 | 0.20 | 0.42 | 0.20 | 0.92 |
| 4.35 | 0.73 | 2.07 | 1.97 | 1.07 | 0.43 | 0.83 | 1.83 | 0.20 | 0.15 | 0.81 | 0.26 | 0.21 | 0.76 | 0.10 | 1.30 |
| 4.45 | 0.87 | 1.66 | 1.52 | 0.88 | 0.36 | 0.83 | 2.08 | 0.15 | 0.29 | 0.90 | 0.18 | 0.30 | 1.14 | 0.04 | 1.32 |
| 4.55 | 0.97 | 1.23 | 1.19 | 0.73 | 0.29 | 0.86 | 2.62 | 0.09 | 0.48 | 1.02 | 0.07 | 0.51 | 1.39 | 0.05 | 1.41 |
| 4.65 | 1.01 | 0.98 | 1.01 | 0.73 | 0.27 | 1.01 | 2.57 | 0.04 | 0.66 | 1.09 | 0.07 | 0.72 | 1.44 | 0.09 | 1.42 |
| 4.75 | 0.96 | 0.98 | 0.90 | 0.86 | 0.30 | 0.98 | 2.38 | 0.04 | 0.82 | 0.97 | 0.04 | 0.81 | 1.36 | 0.17 | 1.00 |
| 4.85 | 0.86 | 1.01 | 1.01 | 1.09 | 0.41 | 0.89 | 1.77 | 0.03 | 0.83 | 0.85 | 0.02 | 0.74 | 1.14 | 0.35 | 0.84 |
| 4.95 | 0.69 | 1.06 | 0.99 | 1.37 | 0.73 | 0.65 | 1.19 | 0.03 | 0.69 | 0.67 | 0.03 | 0.64 | 0.92 | 0.50 | 0.65 |
| 5.05 | 0.53 | 1.07 | 1.03 | 1.65 | 1.10 | 0.48 | 0.74 | 0.04 | 0.54 | 0.49 | 0.06 | 0.64 | 0.67 | 0.61 | 0.53 |
| 5.15 | 0.45 | 1.13 | 1.03 | 1.87 | 1.49 | 0.39 | 0.52 | 0.11 | 0.65 | 0.55 | 0.12 | 0.55 | 0.57 | 0.63 | 0.45 |
| 5.25 | 0.44 | 1.02 | 1.01 | 1.86 | 1.90 | 0.60 | 0.46 | 0.17 | 0.67 | 0.72 | 0.17 | 0.64 | 0.57 | 0.62 | 0.48 |
| 5.35 | 0.55 | 0.96 | 0.94 | 1.77 | 2.05 | 1.01 | 0.64 | 0.20 | 0.79 | 1.32 | 0.23 | 0.83 | 0.86 | 0.51 | 0.70 |
| 5.45 | 0.81 | 0.82 | 0.86 | 1.53 | 2.12 | 1.83 | 0.96 | 0.28 | 0.98 | 1.99 | 0.28 | 0.95 | 1.32 | 0.51 | 0.97 |
| 5.55 | 1.10 | 0.68 | 0.73 | 1.21 | 2.14 | 3.06 | 1.38 | 0.32 | 1.19 | 2.99 | 0.31 | 1.13 | 1.91 | 0.55 | 1.36 |
| 5.65 | 1.46 | 0.60 | 0.67 | 0.96 | 1.99 | 4.00 | 1.98 | 0.34 | 1.18 | 3.77 | 0.36 | 1.18 | 2.64 | 0.67 | 1.70 |
| 5.75 | 1.75 | 0.62 | 0.67 | 0.75 | 1.73 | 4.72 | 2.56 | 0.37 | 1.14 | 4.22 | 0.36 | 1.20 | 3.10 | 0.96 | 1.88 |
| 5.85 | 1.87 | 0.70 | 0.73 | 0.62 | 1.47 | 4.86 | 2.81 | 0.47 | 1.08 | 4.52 | 0.50 | 1.18 | 3.15 | 1.31 | 1.86 |
| 5.95 | 1.80 | 0.79 | 0.79 | 0.56 | 1.16 | 4.51 | 2.69 | 0.60 | 1.22 | 4.19 | 0.65 | 1.34 | 2.93 | 1.67 | 1.58 |

At 1850 K:

| r (Å) | O–O | O–Mg | O–Zn | O–Cd | O–Ba | Mg–Mg | Mg–Zn | Mg–Cd | Mg–Ba | Zn–Zn | Zn–Cd | Zn–Ba | Cd–Cd | Cd–Ba | Ba–Ba |
| --- | --- | --- | --- | --- | --- | --- | --- | --- | --- | --- | --- | --- | --- | --- | --- |
| 1.65 | 0 | 0.04 | 0.11 | 0 | 0 | 0 | 0 | 0 | 0 | 0 | 0 | 0 | 0 | 0 | 0 |
| 1.75 | 0 | 0.91 | 1.01 | 0 | 0 | 0 | 0 | 0 | 0 | 0 | 0 | 0 | 0 | 0 | 0 |
| 1.85 | 0 | 3.14 | 3.24 | 0.06 | 0 | 0 | 0 | 0 | 0 | 0 | 0 | 0 | 0 | 0 | 0 |
| 1.95 | 0 | 5.22 | 5.05 | 0.61 | 0 | 0 | 0 | 0 | 0 | 0 | 0 | 0 | 0 | 0 | 0 |
| 2.05 | 0 | 5.27 | 4.97 | 2.07 | 0.01 | 0 | 0 | 0 | 0 | 0 | 0 | 0 | 0 | 0 | 0 |
| 2.15 | 0 | 3.94 | 3.43 | 3.86 | 0.04 | 0 | 0 | 0 | 0 | 0 | 0 | 0 | 0 | 0 | 0 |
| 2.25 | 0 | 2.60 | 2.38 | 4.29 | 0.20 | 0 | 0 | 0 | 0 | 0 | 0 | 0 | 0 | 0 | 0 |
| 2.35 | 0 | 1.63 | 1.53 | 3.78 | 0.67 | 0.02 | 0.06 | 0 | 0 | 0 | 0 | 0 | 0 | 0 | 0 |
| 2.45 | 0.02 | 1.06 | 1.01 | 2.82 | 1.54 | 0.09 | 0.21 | 0 | 0 | 0.17 | 0 | 0 | 0 | 0 | 0 |
| 2.55 | 0.10 | 0.57 | 0.73 | 1.99 | 2.33 | 0.14 | 0.91 | 0 | 0 | 0.30 | 0 | 0.01 | 0.02 | 0 | 0 |
| 2.65 | 0.26 | 0.49 | 0.53 | 1.28 | 2.80 | 0.50 | 1.67 | 0 | 0.01 | 0.68 | 0 | 0.03 | 0.07 | 0 | 0 |
| 2.75 | 0.62 | 0.27 | 0.36 | 0.77 | 3.03 | 1.02 | 3.42 | 0 | 0.02 | 1.55 | 0 | 0.08 | 0.31 | 0 | 0 |
| 2.85 | 1.09 | 0.20 | 0.28 | 0.53 | 2.89 | 2.13 | 4.68 | 0 | 0.14 | 2.48 | 0 | 0.17 | 0.84 | 0.02 | 0 |
| 2.95 | 1.55 | 0.15 | 0.22 | 0.32 | 2.45 | 3.38 | 5.52 | 0 | 0.27 | 3.40 | 0 | 0.56 | 1.74 | 0.08 | 0.03 |
| 3.05 | 2.01 | 0.09 | 0.17 | 0.21 | 1.97 | 4.52 | 5.75 | 0 | 0.77 | 4.74 | 0 | 0.99 | 3.30 | 0.22 | 0.32 |
| 3.15 | 2.31 | 0.07 | 0.15 | 0.13 | 1.57 | 4.63 | 5.78 | 0 | 1.43 | 4.36 | 0 | 1.62 | 5.04 | 0.61 | 0.77 |
| 3.25 | 2.47 | 0.07 | 0.12 | 0.10 | 1.14 | 5.31 | 5.99 | 0 | 2.22 | 4.39 | 0 | 2.24 | 5.99 | 1.27 | 1.20 |
| 3.35 | 2.49 | 0.09 | 0.12 | 0.11 | 0.85 | 4.79 | 5.16 | 0 | 2.51 | 4.40 | 0 | 2.57 | 6.83 | 2.03 | 2.14 |
| 3.45 | 2.26 | 0.13 | 0.19 | 0.15 | 0.73 | 4.19 | 4.44 | 0 | 3.28 | 4.00 | 0 | 2.92 | 6.19 | 2.75 | 2.93 |
| 3.55 | 1.94 | 0.25 | 0.32 | 0.20 | 0.57 | 4.08 | 3.83 | 0 | 3.17 | 3.68 | 0.01 | 2.99 | 5.27 | 2.96 | 3.23 |
| 3.65 | 1.46 | 0.41 | 0.51 | 0.33 | 0.55 | 3.27 | 3.13 | 0.01 | 2.87 | 2.66 | 0.02 | 2.66 | 3.78 | 2.99 | 2.68 |
| 3.75 | 1.10 | 0.71 | 0.75 | 0.51 | 0.49 | 1.87 | 2.40 | 0.03 | 2.21 | 2.23 | 0.02 | 2.05 | 2.47 | 2.69 | 2.46 |
| 3.85 | 0.77 | 1.08 | 1.12 | 0.71 | 0.53 | 1.23 | 1.70 | 0.08 | 1.69 | 1.43 | 0.07 | 1.53 | 1.56 | 2.17 | 1.44 |
| 3.95 | 0.59 | 1.48 | 1.53 | 0.87 | 0.55 | 0.65 | 1.11 | 0.14 | 1.02 | 1.02 | 0.15 | 1.09 | 0.93 | 1.55 | 0.87 |
| 4.05 | 0.51 | 1.85 | 1.88 | 1.07 | 0.52 | 0.73 | 0.90 | 0.18 | 0.67 | 0.70 | 0.23 | 0.77 | 0.56 | 1.09 | 0.99 |
| 4.15 | 0.53 | 2.06 | 2.12 | 1.14 | 0.49 | 0.46 | 1.23 | 0.26 | 0.44 | 0.65 | 0.21 | 0.51 | 0.42 | 0.62 | 0.61 |
| 4.25 | 0.60 | 2.15 | 2.05 | 1.17 | 0.46 | 0.61 | 1.29 | 0.22 | 0.31 | 0.63 | 0.22 | 0.34 | 0.51 | 0.33 | 0.95 |
| 4.35 | 0.69 | 2.00 | 1.94 | 1.07 | 0.42 | 0.85 | 1.64 | 0.23 | 0.25 | 0.78 | 0.22 | 0.36 | 0.72 | 0.22 | 1.09 |
| 4.45 | 0.84 | 1.70 | 1.67 | 0.94 | 0.36 | 0.65 | 1.86 | 0.17 | 0.31 | 0.76 | 0.17 | 0.40 | 1.00 | 0.13 | 1.09 |
| 4.55 | 0.87 | 1.48 | 1.42 | 0.83 | 0.33 | 0.87 | 2.25 | 0.13 | 0.46 | 0.87 | 0.11 | 0.47 | 1.22 | 0.09 | 1.22 |
| 4.65 | 0.92 | 1.21 | 1.19 | 0.82 | 0.34 | 0.90 | 2.12 | 0.09 | 0.56 | 0.82 | 0.08 | 0.62 | 1.29 | 0.15 | 1.01 |
| 4.75 | 0.90 | 1.11 | 1.08 | 0.92 | 0.40 | 0.86 | 2.02 | 0.04 | 0.65 | 0.81 | 0.05 | 0.61 | 1.38 | 0.22 | 0.99 |
| 4.85 | 0.85 | 1.04 | 1.03 | 1.07 | 0.53 | 0.82 | 1.66 | 0.04 | 0.77 | 0.95 | 0.06 | 0.71 | 1.18 | 0.36 | 0.95 |
| 4.95 | 0.71 | 1.03 | 1.00 | 1.29 | 0.76 | 0.73 | 1.42 | 0.04 | 0.61 | 0.82 | 0.06 | 0.64 | 0.99 | 0.47 | 0.87 |
| 5.05 | 0.62 | 1.02 | 0.99 | 1.50 | 1.05 | 0.67 | 1.15 | 0.08 | 0.65 | 0.72 | 0.08 | 0.65 | 0.81 | 0.50 | 0.61 |
| 5.15 | 0.54 | 1.03 | 0.96 | 1.70 | 1.38 | 0.54 | 0.91 | 0.10 | 0.70 | 0.81 | 0.11 | 0.59 | 0.69 | 0.57 | 0.66 |
| 5.25 | 0.53 | 1.02 | 1.01 | 1.81 | 1.64 | 0.83 | 0.84 | 0.15 | 0.70 | 0.97 | 0.16 | 0.72 | 0.76 | 0.56 | 0.76 |
| 5.35 | 0.60 | 0.98 | 0.94 | 1.69 | 1.93 | 1.26 | 0.75 | 0.19 | 0.81 | 1.51 | 0.20 | 0.75 | 0.88 | 0.53 | 0.81 |
| 5.45 | 0.80 | 0.88 | 0.89 | 1.53 | 1.99 | 1.71 | 0.94 | 0.23 | 0.88 | 1.82 | 0.27 | 0.89 | 1.25 | 0.60 | 1.03 |
| 5.55 | 1.06 | 0.80 | 0.82 | 1.33 | 2.03 | 2.65 | 1.46 | 0.29 | 1.08 | 2.66 | 0.29 | 1.02 | 1.74 | 0.64 | 1.18 |
| 5.65 | 1.30 | 0.71 | 0.77 | 1.08 | 1.90 | 3.45 | 1.89 | 0.33 | 1.08 | 3.14 | 0.31 | 1.09 | 2.38 | 0.78 | 1.51 |
| 5.75 | 1.53 | 0.69 | 0.74 | 0.89 | 1.74 | 3.87 | 2.11 | 0.35 | 1.19 | 3.80 | 0.37 | 1.25 | 2.74 | 0.97 | 1.41 |
| 5.85 | 1.66 | 0.70 | 0.71 | 0.72 | 1.50 | 4.34 | 2.32 | 0.42 | 1.19 | 3.51 | 0.49 | 1.28 | 2.87 | 1.22 | 1.57 |
| 5.95 | 1.70 | 0.75 | 0.76 | 0.61 | 1.28 | 3.96 | 2.41 | 0.54 | 1.25 | 3.75 | 0.60 | 1.32 | 2.80 | 1.55 | 1.32 |

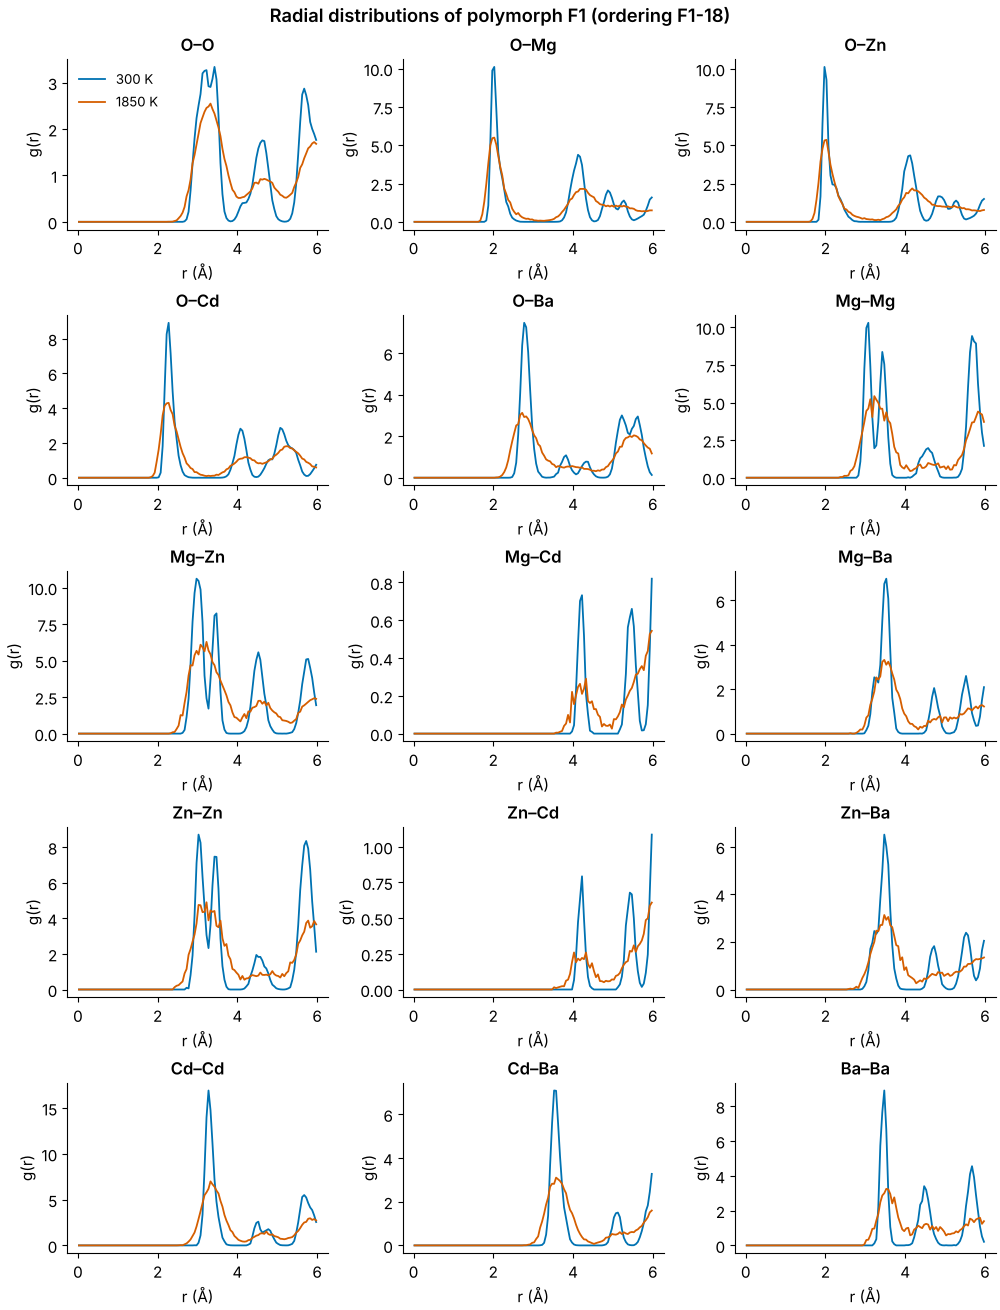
The radial distribution of each pair of elements in polymorph F1 (ordering F1-18), at 300 and 1850 K.

The number of neighbours is the integral of 4πr²ρ g(r) out to the minimum after the first peak, on the finer steps. A peak under 0.8 doesn't count, and a pair is left out unless g(r), smoothed, then falls to under 1 and under 0.6 of the peak within the range gathered.

| T (K) | Pair | Peak (Å) | Height | Minimum (Å) | Of the second round the first | Of the first round the second |
| --- | --- | --- | --- | --- | --- | --- |
| 300 | O–O | 3.23 | 3.3 | 3.85 | 10.00 | 10.00 |
| 700 | O–O | 3.33 | 3.1 | 3.95 | 10.08 | 10.08 |
| 1075 | O–O | 3.23 | 3.0 | 4.00 | 10.15 | 10.15 |
| 1450 | O–O | 3.28 | 2.8 | 4.05 | 10.23 | 10.23 |
| 1850 | O–O | 3.33 | 2.5 | 4.10 | 10.33 | 10.33 |
| 300 | O–Mg | 2.02 | 10.1 | 2.90 | 1.00 | 5.00 |
| 700 | O–Mg | 2.02 | 7.9 | 3.25 | 1.00 | 5.00 |
| 1075 | O–Mg | 2.02 | 6.8 | 3.20 | 1.00 | 5.00 |
| 1450 | O–Mg | 2.02 | 6.2 | 3.25 | 1.00 | 5.00 |
| 1850 | O–Mg | 2.02 | 5.5 | 3.25 | 1.00 | 5.00 |
| 300 | O–Zn | 1.98 | 10.1 | 3.10 | 1.00 | 5.00 |
| 700 | O–Zn | 2.02 | 7.1 | 3.30 | 1.00 | 5.00 |
| 1075 | O–Zn | 1.98 | 6.9 | 3.30 | 1.00 | 5.00 |
| 1450 | O–Zn | 1.98 | 6.1 | 3.30 | 1.00 | 5.01 |
| 1850 | O–Zn | 2.02 | 5.4 | 3.30 | 1.00 | 5.01 |
| 300 | O–Cd | 2.27 | 8.9 | 3.20 | 2.20 | 5.50 |
| 700 | O–Cd | 2.27 | 6.6 | 3.30 | 2.20 | 5.50 |
| 1075 | O–Cd | 2.27 | 5.7 | 3.30 | 2.20 | 5.50 |
| 1450 | O–Cd | 2.27 | 4.8 | 3.30 | 2.20 | 5.50 |
| 1850 | O–Cd | 2.27 | 4.3 | 3.30 | 2.20 | 5.49 |
| 300 | O–Ba | 2.78 | 7.5 | 3.40 | 1.60 | 8.00 |
| 700 | O–Ba | 2.83 | 5.0 | 3.45 | 1.61 | 8.03 |
| 1075 | O–Ba | 2.78 | 4.2 | 4.75 | 2.40 | 11.98 |
| 1450 | O–Ba | 2.83 | 3.5 | 4.65 | 2.34 | 11.70 |
| 1850 | O–Ba | 2.73 | 3.1 | 4.60 | 2.28 | 11.41 |
| 700 | Mg–Mg | 3.03 | 6.6 | 4.00 | 4.00 | 4.00 |
| 1075 | Mg–Mg | 3.12 | 5.5 | 4.05 | 4.02 | 4.02 |
| 1450 | Mg–Mg | 3.23 | 5.5 | 4.10 | 4.05 | 4.05 |
| 1850 | Mg–Mg | 3.23 | 5.4 | 4.20 | 4.09 | 4.09 |
| 700 | Mg–Zn | 3.03 | 8.7 | 3.95 | 5.00 | 5.00 |
| 1075 | Mg–Zn | 2.98 | 7.5 | 4.00 | 5.02 | 5.02 |
| 1450 | Mg–Zn | 3.08 | 6.8 | 4.00 | 5.02 | 5.02 |
| 1850 | Mg–Zn | 3.23 | 6.3 | 4.05 | 5.07 | 5.07 |
| 300 | Mg–Ba | 3.53 | 7.0 | 4.05 | 2.50 | 2.50 |
| 700 | Mg–Ba | 3.53 | 5.1 | 4.20 | 2.50 | 2.50 |
| 1075 | Mg–Ba | 3.48 | 4.2 | 4.25 | 2.50 | 2.50 |
| 1450 | Mg–Ba | 3.53 | 4.0 | 4.30 | 2.51 | 2.51 |
| 1850 | Mg–Ba | 3.48 | 3.3 | 4.35 | 2.51 | 2.51 |
| 700 | Zn–Zn | 3.08 | 6.0 | 4.00 | 4.00 | 4.00 |
| 1075 | Zn–Zn | 3.12 | 5.6 | 4.05 | 4.00 | 4.00 |
| 1450 | Zn–Zn | 3.12 | 5.2 | 4.15 | 4.03 | 4.03 |
| 1850 | Zn–Zn | 3.23 | 4.9 | 4.20 | 4.06 | 4.06 |
| 300 | Zn–Ba | 3.48 | 6.5 | 4.15 | 2.50 | 2.50 |
| 700 | Zn–Ba | 3.53 | 4.7 | 4.20 | 2.50 | 2.50 |
| 1075 | Zn–Ba | 3.53 | 4.0 | 4.25 | 2.50 | 2.50 |
| 1450 | Zn–Ba | 3.33 | 3.4 | 4.25 | 2.49 | 2.49 |
| 1850 | Zn–Ba | 3.48 | 3.1 | 4.35 | 2.51 | 2.51 |
| 300 | Cd–Cd | 3.28 | 16.9 | 4.05 | 9.00 | 9.00 |
| 700 | Cd–Cd | 3.33 | 11.1 | 4.10 | 9.00 | 9.00 |
| 1075 | Cd–Cd | 3.33 | 9.4 | 4.10 | 9.00 | 9.00 |
| 1450 | Cd–Cd | 3.33 | 7.8 | 4.15 | 9.00 | 9.00 |
| 1850 | Cd–Cd | 3.33 | 7.0 | 4.20 | 9.01 | 9.01 |
| 300 | Cd–Ba | 3.53 | 7.1 | 4.30 | 2.50 | 5.00 |
| 700 | Cd–Ba | 3.58 | 5.1 | 4.50 | 2.50 | 5.00 |
| 1075 | Cd–Ba | 3.58 | 4.2 | 4.50 | 2.50 | 5.00 |
| 1450 | Cd–Ba | 3.68 | 3.6 | 4.50 | 2.50 | 5.00 |
| 1850 | Cd–Ba | 3.58 | 3.1 | 4.55 | 2.50 | 5.00 |
| 300 | Ba–Ba | 3.48 | 8.9 | 3.90 | 2.00 | 2.00 |
| 700 | Ba–Ba | 3.48 | 5.7 | 4.00 | 2.00 | 2.00 |
| 1075 | Ba–Ba | 3.53 | 5.0 | 4.00 | 2.01 | 2.01 |
| 1450 | Ba–Ba | 3.58 | 3.7 | 4.05 | 2.04 | 2.04 |
| 1850 | Ba–Ba | 3.53 | 3.2 | 4.20 | 2.19 | 2.19 |

#### Vibrational spectra

Each element's spectrum is the power of the Fourier transform of its velocities, in overlapping windows of 4 ps, with the frequencies corrected for the time step. For comparison the 1080 harmonic modes of the same box were found at 0 K by finite displacements, up to 19.1 THz, and none is imaginary beyond 0.3i THz. The difference between the two is from expansion and anharmonic motion.

The spectrum of O in 1/THz, smoothed by a Gaussian of σ = 0.15 THz, up to 21.9 THz and without the empty rows:

| THz | Harmonic | 300 K | 700 K | 1075 K | 1450 K | 1850 K |
| --- | --- | --- | --- | --- | --- | --- |
| 0.12 | 0.002 | 0.000 | 0.000 | 0.000 | 0.000 | 0.000 |
| 0.62 | 0.000 | 0.000 | 0.000 | 0.000 | 0.001 | 0.001 |
| 0.88 | 0.000 | 0.000 | 0.001 | 0.001 | 0.002 | 0.003 |
| 1.12 | 0.001 | 0.002 | 0.003 | 0.003 | 0.004 | 0.005 |
| 1.38 | 0.004 | 0.004 | 0.004 | 0.005 | 0.006 | 0.007 |
| 1.62 | 0.004 | 0.006 | 0.005 | 0.006 | 0.008 | 0.010 |
| 1.88 | 0.006 | 0.007 | 0.008 | 0.009 | 0.010 | 0.013 |
| 2.12 | 0.009 | 0.010 | 0.010 | 0.010 | 0.012 | 0.014 |
| 2.38 | 0.008 | 0.009 | 0.011 | 0.011 | 0.013 | 0.017 |
| 2.62 | 0.011 | 0.010 | 0.013 | 0.013 | 0.016 | 0.019 |
| 2.88 | 0.014 | 0.014 | 0.016 | 0.016 | 0.019 | 0.022 |
| 3.12 | 0.018 | 0.015 | 0.016 | 0.017 | 0.021 | 0.025 |
| 3.38 | 0.015 | 0.015 | 0.017 | 0.019 | 0.024 | 0.028 |
| 3.62 | 0.017 | 0.017 | 0.020 | 0.022 | 0.028 | 0.031 |
| 3.88 | 0.024 | 0.021 | 0.024 | 0.026 | 0.032 | 0.034 |
| 4.12 | 0.024 | 0.024 | 0.026 | 0.029 | 0.034 | 0.037 |
| 4.38 | 0.022 | 0.024 | 0.026 | 0.031 | 0.037 | 0.042 |
| 4.62 | 0.018 | 0.023 | 0.028 | 0.034 | 0.040 | 0.046 |
| 4.88 | 0.019 | 0.027 | 0.032 | 0.038 | 0.044 | 0.049 |
| 5.12 | 0.032 | 0.033 | 0.037 | 0.043 | 0.049 | 0.052 |
| 5.38 | 0.034 | 0.038 | 0.042 | 0.046 | 0.055 | 0.055 |
| 5.62 | 0.031 | 0.040 | 0.048 | 0.051 | 0.058 | 0.059 |
| 5.88 | 0.035 | 0.043 | 0.055 | 0.059 | 0.062 | 0.064 |
| 6.12 | 0.040 | 0.052 | 0.062 | 0.065 | 0.069 | 0.071 |
| 6.38 | 0.042 | 0.062 | 0.070 | 0.070 | 0.074 | 0.075 |
| 6.62 | 0.046 | 0.072 | 0.076 | 0.076 | 0.078 | 0.078 |
| 6.88 | 0.075 | 0.086 | 0.084 | 0.082 | 0.082 | 0.082 |
| 7.12 | 0.089 | 0.099 | 0.092 | 0.087 | 0.086 | 0.084 |
| 7.38 | 0.113 | 0.105 | 0.097 | 0.092 | 0.088 | 0.086 |
| 7.62 | 0.136 | 0.106 | 0.100 | 0.093 | 0.088 | 0.087 |
| 7.88 | 0.100 | 0.104 | 0.099 | 0.094 | 0.089 | 0.087 |
| 8.12 | 0.102 | 0.101 | 0.094 | 0.093 | 0.087 | 0.088 |
| 8.38 | 0.107 | 0.097 | 0.091 | 0.089 | 0.085 | 0.086 |
| 8.62 | 0.102 | 0.092 | 0.092 | 0.085 | 0.083 | 0.085 |
| 8.88 | 0.087 | 0.092 | 0.090 | 0.084 | 0.081 | 0.084 |
| 9.12 | 0.074 | 0.094 | 0.087 | 0.084 | 0.080 | 0.083 |
| 9.38 | 0.127 | 0.089 | 0.085 | 0.084 | 0.080 | 0.081 |
| 9.62 | 0.114 | 0.084 | 0.080 | 0.082 | 0.080 | 0.079 |
| 9.88 | 0.069 | 0.082 | 0.078 | 0.080 | 0.079 | 0.077 |
| 10.12 | 0.078 | 0.076 | 0.077 | 0.079 | 0.079 | 0.075 |
| 10.38 | 0.068 | 0.072 | 0.076 | 0.076 | 0.077 | 0.074 |
| 10.62 | 0.065 | 0.072 | 0.073 | 0.073 | 0.076 | 0.074 |
| 10.88 | 0.074 | 0.069 | 0.071 | 0.074 | 0.077 | 0.074 |
| 11.12 | 0.094 | 0.063 | 0.072 | 0.075 | 0.076 | 0.073 |
| 11.38 | 0.053 | 0.063 | 0.072 | 0.072 | 0.075 | 0.074 |
| 11.62 | 0.053 | 0.063 | 0.071 | 0.071 | 0.074 | 0.074 |
| 11.88 | 0.055 | 0.059 | 0.070 | 0.071 | 0.073 | 0.073 |
| 12.12 | 0.050 | 0.059 | 0.068 | 0.071 | 0.071 | 0.072 |
| 12.38 | 0.036 | 0.062 | 0.065 | 0.072 | 0.071 | 0.072 |
| 12.62 | 0.066 | 0.068 | 0.065 | 0.072 | 0.070 | 0.073 |
| 12.88 | 0.081 | 0.075 | 0.067 | 0.071 | 0.071 | 0.074 |
| 13.12 | 0.093 | 0.075 | 0.069 | 0.073 | 0.072 | 0.074 |
| 13.38 | 0.084 | 0.069 | 0.071 | 0.075 | 0.070 | 0.071 |
| 13.62 | 0.064 | 0.061 | 0.073 | 0.075 | 0.070 | 0.067 |
| 13.88 | 0.051 | 0.059 | 0.075 | 0.075 | 0.071 | 0.064 |
| 14.12 | 0.050 | 0.068 | 0.077 | 0.074 | 0.071 | 0.062 |
| 14.38 | 0.067 | 0.083 | 0.076 | 0.073 | 0.069 | 0.062 |
| 14.62 | 0.120 | 0.086 | 0.073 | 0.071 | 0.068 | 0.060 |
| 14.88 | 0.088 | 0.081 | 0.074 | 0.071 | 0.064 | 0.057 |
| 15.12 | 0.069 | 0.075 | 0.075 | 0.070 | 0.060 | 0.054 |
| 15.38 | 0.056 | 0.072 | 0.074 | 0.067 | 0.057 | 0.051 |
| 15.62 | 0.069 | 0.078 | 0.072 | 0.063 | 0.053 | 0.048 |
| 15.88 | 0.094 | 0.087 | 0.065 | 0.058 | 0.050 | 0.045 |
| 16.12 | 0.091 | 0.084 | 0.058 | 0.052 | 0.046 | 0.041 |
| 16.38 | 0.094 | 0.072 | 0.054 | 0.048 | 0.041 | 0.038 |
| 16.62 | 0.087 | 0.062 | 0.048 | 0.043 | 0.037 | 0.035 |
| 16.88 | 0.071 | 0.051 | 0.041 | 0.037 | 0.033 | 0.031 |
| 17.12 | 0.057 | 0.041 | 0.036 | 0.033 | 0.030 | 0.027 |
| 17.38 | 0.032 | 0.035 | 0.032 | 0.029 | 0.027 | 0.024 |
| 17.62 | 0.033 | 0.030 | 0.027 | 0.025 | 0.023 | 0.022 |
| 17.88 | 0.016 | 0.027 | 0.023 | 0.020 | 0.020 | 0.019 |
| 18.12 | 0.022 | 0.022 | 0.018 | 0.017 | 0.017 | 0.017 |
| 18.38 | 0.031 | 0.015 | 0.015 | 0.015 | 0.015 | 0.016 |
| 18.62 | 0.012 | 0.010 | 0.012 | 0.013 | 0.014 | 0.014 |
| 18.88 | 0.002 | 0.007 | 0.009 | 0.011 | 0.012 | 0.013 |
| 19.12 | 0.003 | 0.005 | 0.008 | 0.009 | 0.010 | 0.012 |
| 19.38 | 0.000 | 0.004 | 0.007 | 0.008 | 0.009 | 0.010 |
| 19.62 | 0.000 | 0.003 | 0.006 | 0.007 | 0.008 | 0.009 |
| 19.88 | 0.000 | 0.003 | 0.005 | 0.006 | 0.008 | 0.008 |
| 20.12 | 0.000 | 0.002 | 0.004 | 0.005 | 0.007 | 0.008 |
| 20.38 | 0.000 | 0.002 | 0.004 | 0.005 | 0.006 | 0.007 |
| 20.62 | 0.000 | 0.002 | 0.003 | 0.005 | 0.006 | 0.006 |
| 20.88 | 0.000 | 0.002 | 0.003 | 0.004 | 0.005 | 0.006 |
| 21.12 | 0.000 | 0.001 | 0.003 | 0.004 | 0.005 | 0.005 |
| 21.38 | 0.000 | 0.001 | 0.002 | 0.003 | 0.004 | 0.005 |
| 21.62 | 0.000 | 0.001 | 0.002 | 0.003 | 0.004 | 0.005 |
| 21.88 | 0.000 | 0.001 | 0.002 | 0.003 | 0.004 | 0.004 |

The spectrum of Mg in 1/THz, smoothed by a Gaussian of σ = 0.15 THz, up to 21.9 THz and without the empty rows:

| THz | Harmonic | 300 K | 700 K | 1075 K | 1450 K | 1850 K |
| --- | --- | --- | --- | --- | --- | --- |
| 0.12 | 0.002 | 0.000 | 0.000 | 0.000 | 0.000 | 0.000 |
| 0.62 | 0.000 | 0.000 | 0.000 | 0.000 | 0.001 | 0.001 |
| 0.88 | 0.000 | 0.001 | 0.001 | 0.002 | 0.002 | 0.004 |
| 1.12 | 0.002 | 0.003 | 0.004 | 0.005 | 0.006 | 0.007 |
| 1.38 | 0.008 | 0.007 | 0.006 | 0.007 | 0.009 | 0.010 |
| 1.62 | 0.006 | 0.008 | 0.008 | 0.010 | 0.013 | 0.014 |
| 1.88 | 0.009 | 0.010 | 0.012 | 0.014 | 0.017 | 0.019 |
| 2.12 | 0.015 | 0.015 | 0.016 | 0.017 | 0.019 | 0.022 |
| 2.38 | 0.014 | 0.016 | 0.018 | 0.017 | 0.020 | 0.025 |
| 2.62 | 0.018 | 0.017 | 0.021 | 0.019 | 0.023 | 0.028 |
| 2.88 | 0.020 | 0.021 | 0.023 | 0.023 | 0.026 | 0.032 |
| 3.12 | 0.025 | 0.022 | 0.024 | 0.025 | 0.029 | 0.036 |
| 3.38 | 0.024 | 0.023 | 0.027 | 0.030 | 0.033 | 0.038 |
| 3.62 | 0.032 | 0.026 | 0.033 | 0.037 | 0.038 | 0.042 |
| 3.88 | 0.041 | 0.032 | 0.039 | 0.041 | 0.042 | 0.044 |
| 4.12 | 0.049 | 0.039 | 0.042 | 0.043 | 0.043 | 0.046 |
| 4.38 | 0.043 | 0.044 | 0.041 | 0.044 | 0.044 | 0.049 |
| 4.62 | 0.040 | 0.044 | 0.041 | 0.043 | 0.045 | 0.054 |
| 4.88 | 0.032 | 0.043 | 0.044 | 0.045 | 0.047 | 0.056 |
| 5.12 | 0.041 | 0.047 | 0.050 | 0.050 | 0.052 | 0.058 |
| 5.38 | 0.043 | 0.052 | 0.053 | 0.053 | 0.058 | 0.064 |
| 5.62 | 0.042 | 0.055 | 0.057 | 0.058 | 0.063 | 0.071 |
| 5.88 | 0.049 | 0.063 | 0.063 | 0.066 | 0.070 | 0.075 |
| 6.12 | 0.069 | 0.078 | 0.069 | 0.073 | 0.079 | 0.079 |
| 6.38 | 0.079 | 0.087 | 0.073 | 0.075 | 0.083 | 0.085 |
| 6.62 | 0.042 | 0.086 | 0.076 | 0.078 | 0.086 | 0.091 |
| 6.88 | 0.065 | 0.092 | 0.081 | 0.087 | 0.091 | 0.097 |
| 7.12 | 0.077 | 0.089 | 0.088 | 0.100 | 0.096 | 0.103 |
| 7.38 | 0.094 | 0.083 | 0.100 | 0.109 | 0.106 | 0.109 |
| 7.62 | 0.111 | 0.098 | 0.112 | 0.113 | 0.118 | 0.115 |
| 7.88 | 0.135 | 0.119 | 0.117 | 0.113 | 0.118 | 0.119 |
| 8.12 | 0.131 | 0.124 | 0.114 | 0.118 | 0.114 | 0.119 |
| 8.38 | 0.123 | 0.123 | 0.116 | 0.120 | 0.114 | 0.117 |
| 8.62 | 0.091 | 0.127 | 0.121 | 0.114 | 0.111 | 0.116 |
| 8.88 | 0.094 | 0.127 | 0.114 | 0.108 | 0.107 | 0.113 |
| 9.12 | 0.118 | 0.116 | 0.102 | 0.103 | 0.107 | 0.109 |
| 9.38 | 0.135 | 0.095 | 0.099 | 0.101 | 0.109 | 0.107 |
| 9.62 | 0.091 | 0.079 | 0.101 | 0.099 | 0.113 | 0.103 |
| 9.88 | 0.044 | 0.081 | 0.105 | 0.099 | 0.114 | 0.099 |
| 10.12 | 0.068 | 0.090 | 0.106 | 0.105 | 0.108 | 0.094 |
| 10.38 | 0.117 | 0.101 | 0.107 | 0.107 | 0.098 | 0.088 |
| 10.62 | 0.142 | 0.111 | 0.106 | 0.103 | 0.091 | 0.084 |
| 10.88 | 0.131 | 0.107 | 0.103 | 0.100 | 0.090 | 0.080 |
| 11.12 | 0.131 | 0.096 | 0.101 | 0.095 | 0.088 | 0.077 |
| 11.38 | 0.073 | 0.093 | 0.092 | 0.084 | 0.081 | 0.072 |
| 11.62 | 0.090 | 0.084 | 0.079 | 0.074 | 0.075 | 0.066 |
| 11.88 | 0.091 | 0.067 | 0.069 | 0.069 | 0.065 | 0.060 |
| 12.12 | 0.068 | 0.058 | 0.060 | 0.063 | 0.055 | 0.054 |
| 12.38 | 0.045 | 0.054 | 0.053 | 0.053 | 0.052 | 0.048 |
| 12.62 | 0.048 | 0.054 | 0.048 | 0.046 | 0.049 | 0.044 |
| 12.88 | 0.056 | 0.053 | 0.044 | 0.046 | 0.045 | 0.043 |
| 13.12 | 0.056 | 0.046 | 0.041 | 0.046 | 0.042 | 0.041 |
| 13.38 | 0.042 | 0.037 | 0.041 | 0.046 | 0.039 | 0.037 |
| 13.62 | 0.033 | 0.033 | 0.041 | 0.043 | 0.036 | 0.035 |
| 13.88 | 0.030 | 0.030 | 0.042 | 0.040 | 0.036 | 0.033 |
| 14.12 | 0.025 | 0.032 | 0.043 | 0.038 | 0.035 | 0.032 |
| 14.38 | 0.028 | 0.038 | 0.041 | 0.037 | 0.033 | 0.033 |
| 14.62 | 0.047 | 0.041 | 0.038 | 0.038 | 0.033 | 0.032 |
| 14.88 | 0.043 | 0.041 | 0.039 | 0.038 | 0.033 | 0.031 |
| 15.12 | 0.038 | 0.040 | 0.042 | 0.039 | 0.032 | 0.030 |
| 15.38 | 0.040 | 0.038 | 0.043 | 0.037 | 0.030 | 0.029 |
| 15.62 | 0.038 | 0.042 | 0.041 | 0.034 | 0.029 | 0.028 |
| 15.88 | 0.039 | 0.051 | 0.037 | 0.032 | 0.028 | 0.026 |
| 16.12 | 0.046 | 0.049 | 0.033 | 0.030 | 0.027 | 0.025 |
| 16.38 | 0.069 | 0.040 | 0.032 | 0.028 | 0.026 | 0.023 |
| 16.62 | 0.060 | 0.036 | 0.030 | 0.027 | 0.025 | 0.021 |
| 16.88 | 0.041 | 0.032 | 0.027 | 0.025 | 0.023 | 0.019 |
| 17.12 | 0.037 | 0.028 | 0.025 | 0.024 | 0.021 | 0.017 |
| 17.38 | 0.021 | 0.028 | 0.025 | 0.023 | 0.019 | 0.016 |
| 17.62 | 0.028 | 0.028 | 0.023 | 0.020 | 0.017 | 0.015 |
| 17.88 | 0.017 | 0.029 | 0.019 | 0.015 | 0.014 | 0.013 |
| 18.12 | 0.029 | 0.025 | 0.015 | 0.012 | 0.012 | 0.011 |
| 18.38 | 0.044 | 0.017 | 0.012 | 0.011 | 0.010 | 0.011 |
| 18.62 | 0.018 | 0.011 | 0.010 | 0.009 | 0.009 | 0.010 |
| 18.88 | 0.004 | 0.007 | 0.007 | 0.008 | 0.008 | 0.009 |
| 19.12 | 0.006 | 0.004 | 0.006 | 0.006 | 0.007 | 0.008 |
| 19.38 | 0.001 | 0.003 | 0.005 | 0.005 | 0.006 | 0.007 |
| 19.62 | 0.000 | 0.002 | 0.004 | 0.005 | 0.006 | 0.006 |
| 19.88 | 0.000 | 0.002 | 0.004 | 0.004 | 0.005 | 0.006 |
| 20.12 | 0.000 | 0.002 | 0.003 | 0.004 | 0.005 | 0.006 |
| 20.38 | 0.000 | 0.001 | 0.003 | 0.004 | 0.004 | 0.005 |
| 20.62 | 0.000 | 0.001 | 0.003 | 0.003 | 0.004 | 0.005 |
| 20.88 | 0.000 | 0.001 | 0.002 | 0.003 | 0.004 | 0.004 |
| 21.12 | 0.000 | 0.001 | 0.002 | 0.003 | 0.003 | 0.004 |
| 21.38 | 0.000 | 0.001 | 0.002 | 0.003 | 0.003 | 0.004 |
| 21.62 | 0.000 | 0.001 | 0.002 | 0.003 | 0.003 | 0.004 |
| 21.88 | 0.000 | 0.001 | 0.002 | 0.002 | 0.003 | 0.003 |

The spectrum of Zn in 1/THz, smoothed by a Gaussian of σ = 0.15 THz, up to 21.9 THz and without the empty rows:

| THz | Harmonic | 300 K | 700 K | 1075 K | 1450 K | 1850 K |
| --- | --- | --- | --- | --- | --- | --- |
| 0.12 | 0.007 | 0.000 | 0.000 | 0.000 | 0.000 | 0.001 |
| 0.38 | 0.000 | 0.001 | 0.001 | 0.001 | 0.001 | 0.002 |
| 0.62 | 0.000 | 0.002 | 0.001 | 0.002 | 0.004 | 0.006 |
| 0.88 | 0.000 | 0.004 | 0.005 | 0.006 | 0.011 | 0.016 |
| 1.12 | 0.007 | 0.014 | 0.016 | 0.018 | 0.025 | 0.031 |
| 1.38 | 0.030 | 0.031 | 0.029 | 0.032 | 0.041 | 0.048 |
| 1.62 | 0.026 | 0.046 | 0.045 | 0.049 | 0.062 | 0.071 |
| 1.88 | 0.056 | 0.075 | 0.073 | 0.077 | 0.089 | 0.098 |
| 2.12 | 0.075 | 0.110 | 0.099 | 0.101 | 0.111 | 0.125 |
| 2.38 | 0.094 | 0.119 | 0.115 | 0.115 | 0.133 | 0.149 |
| 2.62 | 0.131 | 0.127 | 0.139 | 0.139 | 0.164 | 0.175 |
| 2.88 | 0.150 | 0.154 | 0.170 | 0.177 | 0.195 | 0.198 |
| 3.12 | 0.199 | 0.183 | 0.192 | 0.198 | 0.218 | 0.211 |
| 3.38 | 0.218 | 0.207 | 0.217 | 0.206 | 0.224 | 0.214 |
| 3.62 | 0.249 | 0.214 | 0.237 | 0.224 | 0.217 | 0.210 |
| 3.88 | 0.221 | 0.207 | 0.224 | 0.228 | 0.213 | 0.206 |
| 4.12 | 0.200 | 0.196 | 0.194 | 0.214 | 0.197 | 0.198 |
| 4.38 | 0.158 | 0.175 | 0.165 | 0.197 | 0.182 | 0.196 |
| 4.62 | 0.142 | 0.156 | 0.152 | 0.185 | 0.180 | 0.194 |
| 4.88 | 0.131 | 0.157 | 0.163 | 0.182 | 0.174 | 0.186 |
| 5.12 | 0.154 | 0.176 | 0.189 | 0.183 | 0.163 | 0.166 |
| 5.38 | 0.208 | 0.189 | 0.197 | 0.172 | 0.149 | 0.136 |
| 5.62 | 0.184 | 0.180 | 0.177 | 0.148 | 0.132 | 0.110 |
| 5.88 | 0.159 | 0.159 | 0.141 | 0.127 | 0.113 | 0.091 |
| 6.12 | 0.145 | 0.130 | 0.107 | 0.105 | 0.094 | 0.081 |
| 6.38 | 0.122 | 0.103 | 0.085 | 0.081 | 0.076 | 0.071 |
| 6.62 | 0.078 | 0.079 | 0.069 | 0.065 | 0.062 | 0.061 |
| 6.88 | 0.068 | 0.061 | 0.056 | 0.056 | 0.054 | 0.054 |
| 7.12 | 0.050 | 0.048 | 0.048 | 0.052 | 0.050 | 0.050 |
| 7.38 | 0.047 | 0.043 | 0.049 | 0.050 | 0.046 | 0.046 |
| 7.62 | 0.057 | 0.049 | 0.048 | 0.047 | 0.043 | 0.041 |
| 7.88 | 0.058 | 0.054 | 0.044 | 0.041 | 0.038 | 0.036 |
| 8.12 | 0.059 | 0.046 | 0.039 | 0.035 | 0.032 | 0.033 |
| 8.38 | 0.043 | 0.037 | 0.033 | 0.030 | 0.029 | 0.029 |
| 8.62 | 0.028 | 0.031 | 0.030 | 0.026 | 0.027 | 0.025 |
| 8.88 | 0.023 | 0.027 | 0.026 | 0.023 | 0.024 | 0.023 |
| 9.12 | 0.020 | 0.023 | 0.022 | 0.021 | 0.023 | 0.022 |
| 9.38 | 0.019 | 0.019 | 0.020 | 0.020 | 0.022 | 0.022 |
| 9.62 | 0.016 | 0.016 | 0.020 | 0.019 | 0.021 | 0.020 |
| 9.88 | 0.011 | 0.016 | 0.020 | 0.018 | 0.021 | 0.018 |
| 10.12 | 0.015 | 0.017 | 0.020 | 0.017 | 0.019 | 0.016 |
| 10.38 | 0.021 | 0.017 | 0.019 | 0.017 | 0.017 | 0.015 |
| 10.62 | 0.019 | 0.018 | 0.018 | 0.017 | 0.015 | 0.015 |
| 10.88 | 0.020 | 0.018 | 0.017 | 0.016 | 0.015 | 0.014 |
| 11.12 | 0.019 | 0.015 | 0.017 | 0.015 | 0.014 | 0.013 |
| 11.38 | 0.011 | 0.016 | 0.016 | 0.014 | 0.014 | 0.012 |
| 11.62 | 0.016 | 0.016 | 0.014 | 0.013 | 0.013 | 0.012 |
| 11.88 | 0.018 | 0.014 | 0.012 | 0.012 | 0.012 | 0.012 |
| 12.12 | 0.015 | 0.011 | 0.011 | 0.011 | 0.010 | 0.011 |
| 12.38 | 0.006 | 0.010 | 0.010 | 0.010 | 0.010 | 0.010 |
| 12.62 | 0.009 | 0.009 | 0.009 | 0.009 | 0.010 | 0.009 |
| 12.88 | 0.011 | 0.010 | 0.009 | 0.009 | 0.009 | 0.009 |
| 13.12 | 0.012 | 0.011 | 0.009 | 0.009 | 0.009 | 0.009 |
| 13.38 | 0.012 | 0.010 | 0.008 | 0.008 | 0.008 | 0.008 |
| 13.62 | 0.009 | 0.008 | 0.008 | 0.008 | 0.008 | 0.008 |
| 13.88 | 0.006 | 0.007 | 0.009 | 0.008 | 0.008 | 0.008 |
| 14.12 | 0.004 | 0.007 | 0.009 | 0.008 | 0.008 | 0.008 |
| 14.38 | 0.006 | 0.009 | 0.009 | 0.008 | 0.008 | 0.007 |
| 14.62 | 0.013 | 0.009 | 0.008 | 0.007 | 0.007 | 0.007 |
| 14.88 | 0.013 | 0.009 | 0.008 | 0.007 | 0.007 | 0.007 |
| 15.12 | 0.010 | 0.009 | 0.008 | 0.007 | 0.007 | 0.007 |
| 15.38 | 0.010 | 0.008 | 0.007 | 0.007 | 0.007 | 0.006 |
| 15.62 | 0.009 | 0.007 | 0.007 | 0.007 | 0.007 | 0.006 |
| 15.88 | 0.012 | 0.007 | 0.006 | 0.006 | 0.007 | 0.006 |
| 16.12 | 0.009 | 0.006 | 0.006 | 0.006 | 0.006 | 0.006 |
| 16.38 | 0.005 | 0.006 | 0.006 | 0.006 | 0.006 | 0.006 |
| 16.62 | 0.004 | 0.005 | 0.006 | 0.006 | 0.006 | 0.006 |
| 16.88 | 0.005 | 0.005 | 0.006 | 0.005 | 0.005 | 0.005 |
| 17.12 | 0.005 | 0.005 | 0.005 | 0.005 | 0.005 | 0.004 |
| 17.38 | 0.004 | 0.005 | 0.005 | 0.005 | 0.004 | 0.004 |
| 17.62 | 0.005 | 0.005 | 0.004 | 0.004 | 0.004 | 0.004 |
| 17.88 | 0.002 | 0.005 | 0.004 | 0.003 | 0.003 | 0.003 |
| 18.12 | 0.004 | 0.004 | 0.003 | 0.003 | 0.003 | 0.003 |
| 18.38 | 0.006 | 0.003 | 0.003 | 0.003 | 0.003 | 0.003 |
| 18.62 | 0.003 | 0.002 | 0.002 | 0.002 | 0.003 | 0.003 |
| 18.88 | 0.000 | 0.001 | 0.002 | 0.002 | 0.002 | 0.003 |
| 19.12 | 0.001 | 0.001 | 0.001 | 0.002 | 0.002 | 0.002 |
| 19.38 | 0.000 | 0.001 | 0.001 | 0.001 | 0.002 | 0.002 |
| 19.62 | 0.000 | 0.001 | 0.001 | 0.001 | 0.002 | 0.002 |
| 19.88 | 0.000 | 0.000 | 0.001 | 0.001 | 0.002 | 0.002 |
| 20.12 | 0.000 | 0.000 | 0.001 | 0.001 | 0.001 | 0.002 |
| 20.38 | 0.000 | 0.000 | 0.001 | 0.001 | 0.001 | 0.002 |
| 20.62 | 0.000 | 0.000 | 0.001 | 0.001 | 0.001 | 0.001 |
| 20.88 | 0.000 | 0.000 | 0.001 | 0.001 | 0.001 | 0.001 |
| 21.12 | 0.000 | 0.000 | 0.001 | 0.001 | 0.001 | 0.001 |
| 21.38 | 0.000 | 0.000 | 0.001 | 0.001 | 0.001 | 0.001 |
| 21.62 | 0.000 | 0.000 | 0.001 | 0.001 | 0.001 | 0.001 |
| 21.88 | 0.000 | 0.000 | 0.000 | 0.001 | 0.001 | 0.001 |

The spectrum of Cd in 1/THz, smoothed by a Gaussian of σ = 0.15 THz, up to 21.9 THz and without the empty rows:

| THz | Harmonic | 300 K | 700 K | 1075 K | 1450 K | 1850 K |
| --- | --- | --- | --- | --- | --- | --- |
| 0.12 | 0.012 | 0.000 | 0.000 | 0.000 | 0.000 | 0.001 |
| 0.38 | 0.001 | 0.000 | 0.000 | 0.001 | 0.002 | 0.003 |
| 0.62 | 0.000 | 0.001 | 0.002 | 0.002 | 0.005 | 0.009 |
| 0.88 | 0.000 | 0.002 | 0.007 | 0.009 | 0.018 | 0.027 |
| 1.12 | 0.006 | 0.015 | 0.024 | 0.029 | 0.046 | 0.056 |
| 1.38 | 0.033 | 0.046 | 0.045 | 0.056 | 0.074 | 0.094 |
| 1.62 | 0.053 | 0.071 | 0.066 | 0.086 | 0.111 | 0.152 |
| 1.88 | 0.083 | 0.102 | 0.117 | 0.131 | 0.160 | 0.205 |
| 2.12 | 0.145 | 0.136 | 0.153 | 0.171 | 0.204 | 0.248 |
| 2.38 | 0.121 | 0.154 | 0.180 | 0.235 | 0.280 | 0.313 |
| 2.62 | 0.184 | 0.230 | 0.284 | 0.346 | 0.360 | 0.352 |
| 2.88 | 0.332 | 0.352 | 0.368 | 0.399 | 0.372 | 0.330 |
| 3.12 | 0.432 | 0.399 | 0.361 | 0.361 | 0.324 | 0.289 |
| 3.38 | 0.365 | 0.366 | 0.318 | 0.300 | 0.267 | 0.254 |
| 3.62 | 0.355 | 0.304 | 0.264 | 0.242 | 0.232 | 0.225 |
| 3.88 | 0.260 | 0.233 | 0.233 | 0.194 | 0.204 | 0.199 |
| 4.12 | 0.187 | 0.191 | 0.218 | 0.171 | 0.181 | 0.183 |
| 4.38 | 0.167 | 0.161 | 0.184 | 0.165 | 0.176 | 0.174 |
| 4.62 | 0.110 | 0.133 | 0.173 | 0.168 | 0.170 | 0.161 |
| 4.88 | 0.135 | 0.150 | 0.182 | 0.169 | 0.150 | 0.136 |
| 5.12 | 0.204 | 0.168 | 0.165 | 0.157 | 0.126 | 0.103 |
| 5.38 | 0.169 | 0.161 | 0.139 | 0.132 | 0.098 | 0.074 |
| 5.62 | 0.147 | 0.151 | 0.116 | 0.096 | 0.071 | 0.053 |
| 5.88 | 0.144 | 0.122 | 0.082 | 0.063 | 0.048 | 0.039 |
| 6.12 | 0.092 | 0.073 | 0.047 | 0.040 | 0.034 | 0.029 |
| 6.38 | 0.027 | 0.033 | 0.027 | 0.024 | 0.026 | 0.023 |
| 6.62 | 0.006 | 0.017 | 0.018 | 0.018 | 0.020 | 0.019 |
| 6.88 | 0.009 | 0.014 | 0.015 | 0.015 | 0.016 | 0.016 |
| 7.12 | 0.011 | 0.014 | 0.013 | 0.013 | 0.014 | 0.014 |
| 7.38 | 0.014 | 0.013 | 0.012 | 0.012 | 0.012 | 0.012 |
| 7.62 | 0.017 | 0.012 | 0.011 | 0.011 | 0.011 | 0.011 |
| 7.88 | 0.011 | 0.010 | 0.010 | 0.010 | 0.010 | 0.010 |
| 8.12 | 0.010 | 0.009 | 0.009 | 0.009 | 0.009 | 0.009 |
| 8.38 | 0.008 | 0.009 | 0.008 | 0.008 | 0.008 | 0.008 |
| 8.62 | 0.008 | 0.008 | 0.008 | 0.007 | 0.007 | 0.008 |
| 8.88 | 0.008 | 0.008 | 0.007 | 0.007 | 0.007 | 0.007 |
| 9.12 | 0.007 | 0.008 | 0.007 | 0.007 | 0.006 | 0.007 |
| 9.38 | 0.012 | 0.007 | 0.006 | 0.006 | 0.006 | 0.006 |
| 9.62 | 0.011 | 0.006 | 0.006 | 0.006 | 0.006 | 0.006 |
| 9.88 | 0.006 | 0.006 | 0.005 | 0.006 | 0.006 | 0.006 |
| 10.12 | 0.005 | 0.005 | 0.005 | 0.005 | 0.006 | 0.006 |
| 10.38 | 0.003 | 0.004 | 0.005 | 0.005 | 0.005 | 0.005 |
| 10.62 | 0.003 | 0.004 | 0.005 | 0.005 | 0.005 | 0.005 |
| 10.88 | 0.003 | 0.004 | 0.004 | 0.005 | 0.005 | 0.005 |
| 11.12 | 0.005 | 0.003 | 0.004 | 0.005 | 0.005 | 0.005 |
| 11.38 | 0.002 | 0.003 | 0.004 | 0.004 | 0.004 | 0.005 |
| 11.62 | 0.001 | 0.003 | 0.004 | 0.004 | 0.004 | 0.005 |
| 11.88 | 0.002 | 0.003 | 0.004 | 0.004 | 0.004 | 0.005 |
| 12.12 | 0.002 | 0.003 | 0.004 | 0.004 | 0.004 | 0.005 |
| 12.38 | 0.001 | 0.003 | 0.004 | 0.004 | 0.004 | 0.005 |
| 12.62 | 0.004 | 0.004 | 0.004 | 0.004 | 0.004 | 0.005 |
| 12.88 | 0.006 | 0.005 | 0.004 | 0.004 | 0.004 | 0.004 |
| 13.12 | 0.006 | 0.005 | 0.004 | 0.004 | 0.004 | 0.004 |
| 13.38 | 0.006 | 0.005 | 0.004 | 0.004 | 0.004 | 0.004 |
| 13.62 | 0.004 | 0.004 | 0.004 | 0.004 | 0.004 | 0.004 |
| 13.88 | 0.004 | 0.004 | 0.004 | 0.004 | 0.004 | 0.003 |
| 14.12 | 0.005 | 0.004 | 0.004 | 0.003 | 0.003 | 0.003 |
| 14.38 | 0.004 | 0.004 | 0.003 | 0.003 | 0.003 | 0.003 |
| 14.62 | 0.006 | 0.004 | 0.003 | 0.003 | 0.003 | 0.003 |
| 14.88 | 0.003 | 0.003 | 0.003 | 0.003 | 0.003 | 0.003 |
| 15.12 | 0.001 | 0.002 | 0.002 | 0.002 | 0.002 | 0.003 |
| 15.38 | 0.000 | 0.002 | 0.002 | 0.002 | 0.002 | 0.002 |
| 15.62 | 0.001 | 0.002 | 0.002 | 0.002 | 0.002 | 0.002 |
| 15.88 | 0.002 | 0.002 | 0.002 | 0.002 | 0.002 | 0.002 |
| 16.12 | 0.002 | 0.002 | 0.002 | 0.002 | 0.002 | 0.002 |
| 16.38 | 0.002 | 0.002 | 0.002 | 0.002 | 0.002 | 0.002 |
| 16.62 | 0.002 | 0.001 | 0.001 | 0.001 | 0.002 | 0.002 |
| 16.88 | 0.001 | 0.001 | 0.001 | 0.001 | 0.001 | 0.001 |
| 17.12 | 0.000 | 0.001 | 0.001 | 0.001 | 0.001 | 0.001 |
| 17.38 | 0.000 | 0.001 | 0.001 | 0.001 | 0.001 | 0.001 |
| 17.62 | 0.000 | 0.001 | 0.001 | 0.001 | 0.001 | 0.001 |
| 17.88 | 0.000 | 0.001 | 0.001 | 0.001 | 0.001 | 0.001 |
| 18.12 | 0.000 | 0.001 | 0.001 | 0.001 | 0.001 | 0.001 |
| 18.38 | 0.000 | 0.000 | 0.001 | 0.001 | 0.001 | 0.001 |
| 18.62 | 0.000 | 0.000 | 0.001 | 0.001 | 0.001 | 0.001 |
| 18.88 | 0.000 | 0.000 | 0.000 | 0.001 | 0.001 | 0.001 |
| 19.12 | 0.000 | 0.000 | 0.000 | 0.001 | 0.001 | 0.001 |
| 19.38 | 0.000 | 0.000 | 0.000 | 0.000 | 0.001 | 0.001 |
| 19.62 | 0.000 | 0.000 | 0.000 | 0.000 | 0.001 | 0.001 |
| 19.88 | 0.000 | 0.000 | 0.000 | 0.000 | 0.001 | 0.001 |
| 20.12 | 0.000 | 0.000 | 0.000 | 0.000 | 0.000 | 0.001 |
| 20.38 | 0.000 | 0.000 | 0.000 | 0.000 | 0.000 | 0.001 |

The spectrum of Ba in 1/THz, smoothed by a Gaussian of σ = 0.15 THz, up to 21.9 THz and without the empty rows:

| THz | Harmonic | 300 K | 700 K | 1075 K | 1450 K | 1850 K |
| --- | --- | --- | --- | --- | --- | --- |
| 0.12 | 0.014 | 0.000 | 0.000 | 0.000 | 0.001 | 0.001 |
| 0.38 | 0.001 | 0.000 | 0.001 | 0.001 | 0.002 | 0.003 |
| 0.62 | 0.000 | 0.001 | 0.003 | 0.004 | 0.007 | 0.012 |
| 0.88 | 0.000 | 0.004 | 0.013 | 0.014 | 0.027 | 0.035 |
| 1.12 | 0.013 | 0.021 | 0.044 | 0.046 | 0.071 | 0.082 |
| 1.38 | 0.061 | 0.067 | 0.088 | 0.105 | 0.135 | 0.170 |
| 1.62 | 0.114 | 0.159 | 0.171 | 0.201 | 0.240 | 0.301 |
| 1.88 | 0.382 | 0.333 | 0.325 | 0.320 | 0.345 | 0.385 |
| 2.12 | 0.473 | 0.432 | 0.401 | 0.383 | 0.386 | 0.394 |
| 2.38 | 0.340 | 0.395 | 0.399 | 0.413 | 0.427 | 0.392 |
| 2.62 | 0.453 | 0.431 | 0.450 | 0.436 | 0.425 | 0.352 |
| 2.88 | 0.457 | 0.443 | 0.407 | 0.386 | 0.333 | 0.275 |
| 3.12 | 0.306 | 0.323 | 0.267 | 0.283 | 0.252 | 0.232 |
| 3.38 | 0.171 | 0.206 | 0.195 | 0.219 | 0.222 | 0.229 |
| 3.62 | 0.144 | 0.183 | 0.204 | 0.215 | 0.216 | 0.219 |
| 3.88 | 0.234 | 0.216 | 0.223 | 0.209 | 0.190 | 0.178 |
| 4.12 | 0.240 | 0.205 | 0.201 | 0.170 | 0.146 | 0.136 |
| 4.38 | 0.175 | 0.142 | 0.140 | 0.118 | 0.107 | 0.111 |
| 4.62 | 0.086 | 0.080 | 0.090 | 0.084 | 0.082 | 0.092 |
| 4.88 | 0.048 | 0.059 | 0.071 | 0.070 | 0.066 | 0.074 |
| 5.12 | 0.052 | 0.058 | 0.060 | 0.060 | 0.055 | 0.055 |
| 5.38 | 0.053 | 0.052 | 0.050 | 0.049 | 0.044 | 0.040 |
| 5.62 | 0.040 | 0.039 | 0.038 | 0.036 | 0.032 | 0.030 |
| 5.88 | 0.024 | 0.027 | 0.026 | 0.026 | 0.024 | 0.024 |
| 6.12 | 0.019 | 0.018 | 0.017 | 0.019 | 0.019 | 0.019 |
| 6.38 | 0.013 | 0.012 | 0.012 | 0.014 | 0.015 | 0.016 |
| 6.62 | 0.007 | 0.008 | 0.009 | 0.011 | 0.013 | 0.014 |
| 6.88 | 0.005 | 0.006 | 0.008 | 0.009 | 0.011 | 0.012 |
| 7.12 | 0.004 | 0.005 | 0.007 | 0.008 | 0.009 | 0.010 |
| 7.38 | 0.004 | 0.005 | 0.006 | 0.007 | 0.008 | 0.009 |
| 7.62 | 0.005 | 0.005 | 0.006 | 0.007 | 0.007 | 0.008 |
| 7.88 | 0.005 | 0.005 | 0.005 | 0.006 | 0.007 | 0.007 |
| 8.12 | 0.005 | 0.005 | 0.005 | 0.005 | 0.006 | 0.006 |
| 8.38 | 0.004 | 0.004 | 0.004 | 0.005 | 0.005 | 0.006 |
| 8.62 | 0.002 | 0.004 | 0.004 | 0.004 | 0.005 | 0.005 |
| 8.88 | 0.002 | 0.004 | 0.004 | 0.004 | 0.004 | 0.004 |
| 9.12 | 0.003 | 0.003 | 0.003 | 0.003 | 0.004 | 0.004 |
| 9.38 | 0.003 | 0.003 | 0.003 | 0.003 | 0.003 | 0.004 |
| 9.62 | 0.002 | 0.002 | 0.002 | 0.003 | 0.003 | 0.003 |
| 9.88 | 0.001 | 0.002 | 0.002 | 0.002 | 0.003 | 0.003 |
| 10.12 | 0.001 | 0.002 | 0.002 | 0.002 | 0.003 | 0.003 |
| 10.38 | 0.001 | 0.002 | 0.002 | 0.002 | 0.002 | 0.003 |
| 10.62 | 0.001 | 0.002 | 0.002 | 0.002 | 0.002 | 0.002 |
| 10.88 | 0.001 | 0.002 | 0.002 | 0.002 | 0.002 | 0.002 |
| 11.12 | 0.002 | 0.001 | 0.002 | 0.002 | 0.002 | 0.002 |
| 11.38 | 0.001 | 0.001 | 0.001 | 0.002 | 0.002 | 0.002 |
| 11.62 | 0.001 | 0.001 | 0.001 | 0.001 | 0.002 | 0.002 |
| 11.88 | 0.001 | 0.001 | 0.001 | 0.001 | 0.002 | 0.002 |
| 12.12 | 0.001 | 0.001 | 0.001 | 0.001 | 0.001 | 0.001 |
| 12.38 | 0.000 | 0.001 | 0.001 | 0.001 | 0.001 | 0.001 |
| 12.62 | 0.000 | 0.001 | 0.001 | 0.001 | 0.001 | 0.001 |
| 12.88 | 0.001 | 0.001 | 0.001 | 0.001 | 0.001 | 0.001 |
| 13.12 | 0.001 | 0.001 | 0.001 | 0.001 | 0.001 | 0.001 |
| 13.38 | 0.000 | 0.001 | 0.001 | 0.001 | 0.001 | 0.001 |
| 13.62 | 0.000 | 0.001 | 0.001 | 0.001 | 0.001 | 0.001 |
| 13.88 | 0.000 | 0.000 | 0.001 | 0.001 | 0.001 | 0.001 |
| 14.12 | 0.000 | 0.001 | 0.001 | 0.001 | 0.001 | 0.001 |
| 14.38 | 0.000 | 0.001 | 0.001 | 0.001 | 0.001 | 0.001 |
| 14.62 | 0.001 | 0.000 | 0.001 | 0.001 | 0.001 | 0.001 |
| 14.88 | 0.000 | 0.000 | 0.001 | 0.001 | 0.001 | 0.001 |
| 15.12 | 0.000 | 0.000 | 0.001 | 0.001 | 0.001 | 0.001 |
| 15.38 | 0.000 | 0.000 | 0.001 | 0.001 | 0.001 | 0.001 |
| 15.62 | 0.000 | 0.001 | 0.001 | 0.001 | 0.001 | 0.001 |
| 15.88 | 0.001 | 0.001 | 0.001 | 0.001 | 0.001 | 0.001 |
| 16.12 | 0.001 | 0.001 | 0.001 | 0.001 | 0.001 | 0.001 |
| 16.38 | 0.000 | 0.001 | 0.001 | 0.001 | 0.001 | 0.001 |
| 16.62 | 0.001 | 0.000 | 0.001 | 0.001 | 0.001 | 0.001 |
| 16.88 | 0.000 | 0.000 | 0.000 | 0.001 | 0.000 | 0.001 |
| 17.12 | 0.000 | 0.000 | 0.000 | 0.001 | 0.000 | 0.000 |
| 17.62 | 0.000 | 0.001 | 0.000 | 0.000 | 0.000 | 0.000 |
| 17.88 | 0.000 | 0.001 | 0.000 | 0.000 | 0.000 | 0.000 |
| 18.12 | 0.001 | 0.000 | 0.000 | 0.000 | 0.000 | 0.000 |
| 18.38 | 0.001 | 0.000 | 0.000 | 0.000 | 0.000 | 0.000 |

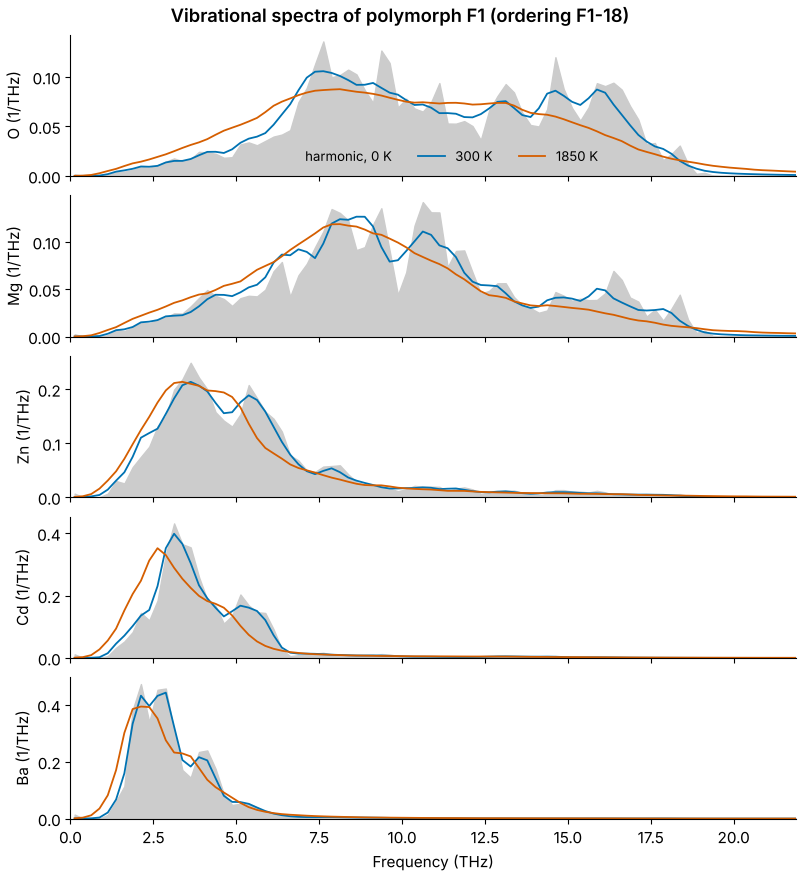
Each element's vibrational spectrum in polymorph F1 (ordering F1-18), from its velocities at 300 and 1850 K, over the harmonic spectrum of the same box at 0 K (grey). Each curve has an area of 1.

Each element's mean frequency is the first moment of its spectrum before smoothing, from 0.2 THz to a quarter above the highest harmonic mode. Broad tails count in it, so it can rise while the peaks fall. The table has it in THz, with the error from the scatter between parts of the run, and its change from the harmonic one.

| Element | Harmonic | 300 K | 700 K | 1075 K | 1450 K | 1850 K |
| --- | --- | --- | --- | --- | --- | --- |
| O | 11.11 | 10.98 ± 0.07 (−1.2%) | 10.82 ± 0.04 (−2.6%) | 10.74 ± 0.04 (−3.3%) | 10.55 ± 0.01 (−5.0%) | 10.39 ± 0.03 (−6.4%) |
| Mg | 10.10 | 9.90 ± 0.09 (−2.0%) | 9.80 ± 0.03 (−2.9%) | 9.69 ± 0.03 (−4.1%) | 9.49 ± 0.02 (−6.0%) | 9.27 ± 0.06 (−8.2%) |
| Zn | 5.50 | 5.38 ± 0.04 (−2.1%) | 5.34 ± 0.03 (−2.8%) | 5.27 ± 0.02 (−4.2%) | 5.19 ± 0.01 (−5.6%) | 5.09 ± 0.02 (−7.4%) |
| Cd | 4.14 | 4.10 ± 0.04 (−1.0%) | 4.02 ± 0.01 (−2.8%) | 3.92 ± 0.04 (−5.2%) | 3.81 ± 0.02 (−7.9%) | 3.70 ± 0.03 (−10.5%) |
| Ba | 3.12 | 3.14 ± 0.03 (+0.7%) | 3.15 ± 0.01 (+0.9%) | 3.14 ± 0.01 (+0.6%) | 3.08 ± 0.01 (−1.3%) | 3.05 ± 0.02 (−2.4%) |

### Over the orderings

Averaged over these orderings, with their spread and their mean error in quadrature, the volume at 300 K is 13.575 ± 0.007 Å³ per atom, the volume's expansion is 50 ± 2 × 10⁻⁶/K and the heat capacity is 3.29 ± 0.05 k per atom.

## NMR shieldings of BaMgZnCd2O5, polymorph F1

A magnetic field drives currents in the electrons, whose own field at a nucleus is −σB. The shielding tensor σ has principal values σ₁₁ ≤ σ₂₂ ≤ σ₃₃. Their mean is the isotropic shielding, which places a line under fast spinning. The span σ₃₃ − σ₁₁ and the skew, 3(mean − σ₂₂)/span, give the shape of a powder's line at rest. A spectrum shows shifts and not shieldings, δ = σ(reference) − σ, so each reference here is calculated too.

VASP finds the currents by linear response with gauge-including projectors (GIPAW), at a cutoff of 600 eV and with scalar relativity. It has that response neither for hybrids nor with the kinetic-energy density, so the functional is r²SCAN-L, the form of r²SCAN that takes the density's Laplacian in its place, on the structures as r²SCAN+rVV10 relaxed them. Its gaps are too narrow, which tends to stretch the differences between sites. The k-meshes are moved off Γ, which makes them converge faster, and each crystal is run on two. Their difference is the error bar, which leaves out the functional's error, vibrations and spin–orbit coupling.

VASP lists each atom's tensor without and with the field of the sample's own magnetisation. The first is used here, and that field is added for a sphere from the valence electrons' susceptibility, since spherical cores add nothing to another nucleus's isotropic shielding. VASP has two approximations to that susceptibility, and this is the one called vGv, whereas its own second column takes pGv. The tensors are then averaged over the crystal's symmetry, of which VASP may use only a part.

Orderings of polymorph F1: F1-1, Cmc21, 20 atoms, standing for orderings with 78% of the polymorph's weight at 300 K; F1-18, P1, 40 atoms, standing for orderings with 22% of the polymorph's weight at 300 K.

For reference, CdO, BaZnO2 and MgO are relaxed in the same way and put through the same calculation. They made up the lowest mixture of competing phases at 0 K in the learned potential of the structure search. DFT may favour another mixture, so a sample that split could hold other phases, with other spectra.

### BaMgZnCd2O5, polymorph F1, ordering F1-1

Within 0.02 Å its space group is Cmc21, and its cell of 20 atoms has these vectors in Å, which fix x, y and z: a₁ = (-3.4698, 0.0000, 0.0000); a₂ = (0.0000, 0.0000, -4.4859); a₃ = (-1.7349, -17.3316, 0.0000). Each atom's number in VASP's tables for this cell (a supercell has its own), its site and its fractional coordinates are:

```
  1 O1    0.27597 0.24308 0.44807
  2 O2    0.81894 0.74297 0.36212
  3 O2    0.18106 0.24297 0.63788
  4 O1    0.72403 0.74308 0.55193
  5 O3    0.05480 0.23330 0.89040
  6 O4    0.11530 0.74049 0.76940
  7 O5    0.46903 0.23128 0.06194
  8 O5    0.53097 0.73128 0.93806
  9 O4    0.88470 0.24049 0.23060
 10 O3    0.94520 0.73330 0.10960
 11 Mg1   0.05798 0.74971 0.88404
 12 Mg1   0.94202 0.24971 0.11596
 13 Zn1   0.52559 0.25184 0.94881
 14 Zn1   0.47441 0.75184 0.05119
 15 Cd1   0.82098 0.24325 0.35804
 16 Cd2   0.27395 0.74309 0.45210
 17 Cd2   0.72605 0.24309 0.54790
 18 Cd1   0.17902 0.74325 0.64196
 19 Ba1   0.61820 0.24484 0.76361
 20 Ba1   0.38180 0.74484 0.23639
```

| Site | Atoms in the cell | Neighbours (within 1.2 times either atom's nearest, as they are or scaled by covalent radii, with no atom but hydrogen between; a cation among anions lists only those) |
| --- | --- | --- |
| O1 | 2 | 6 Cd at 2.24–2.45 Å |
| O2 | 2 | 4 Cd at 2.24–2.33 Å; 2 Ba at 2.79 Å |
| O3 | 2 | 2 Zn at 2.01 Å; 2 Mg at 2.17–2.32 Å; 2 Ba at 2.80 Å |
| O4 | 2 | 1 Mg at 1.99 Å; 1 Cd at 2.21 Å; 4 Ba at 2.82–2.85 Å |
| O5 | 2 | 3 Zn at 1.96–2.34 Å; 2 Mg at 1.97 Å |
| Mg1 | 2 | 5 O at 1.97–2.32 Å |
| Zn1 | 2 | 5 O at 1.96–2.34 Å |
| Cd1 | 2 | 5 O at 2.21–2.33 Å |
| Cd2 | 2 | 6 O at 2.24–2.45 Å |
| Ba1 | 2 | 8 O at 2.79–2.85 Å |

The main mesh makes the crystal repeat after at least 34.7 Å, with 176 k-points. On it r²SCAN-L's least direct gap is 1.47 eV. VASP's susceptibility, in 10⁻⁶ cm³ per mole of cells, and its tensors, in ppm, are:

```
Approximate magnetic susceptibility, vGv (10^-6 cm^3/mole)
     1       -169.584240          0.000000          0.000000
     2          0.000000       -165.800784          0.000000
     3          0.000000          0.000000       -183.871709

CSA tensor (J. Mason, Solid State Nucl. Magn. Reson. 2, 285 (1993))
  for chemical shielding  (including the isotropic core contribution)
  BDIR labels direction of applied magnetic field (i.e. B0)
  For BDIR==1, B0 along x-axis, etc.
  Induced field listed along cartesian directions for each BDIR
 ------------------------------------------------------------------------------------------
                 EXCLUDING G=0 CONTRIBUTION              INCLUDING G=0 CONTRIBUTION
 ------------------------------------------------------------------------------------------
  ion  BDIR            X           Y           Z                X           Y           Z
          (   iso_shield        span        skew ) (   iso_shield        span        skew )
 ------------------------------------------------------------------------------------------
    1     1     160.4813      0.0000      0.0000         172.7718      0.0000      0.0000
          2       0.0000    183.0292     -0.1053           0.0000    195.2586     -0.1053
          3       0.0000      0.0981    182.3348           0.0000      0.0981    195.3197
          (     175.2818     22.5478     -0.9384 ) (     187.7833     22.5482     -0.9945 )
    2     1      38.6616      0.0000      0.0000          50.9521      0.0000      0.0000
          2       0.0000    108.5250      0.1341           0.0000    120.7545      0.1341
          3       0.0000      1.3088     47.1144           0.0000      1.3088     60.0993
          (      64.7670     69.8719      0.7583 ) (      77.2686     69.8110      0.7382 )
    3     1      38.6616      0.0000      0.0000          50.9521      0.0000      0.0000
          2       0.0000    108.5250     -0.1341           0.0000    120.7545     -0.1341
          3       0.0000     -1.3088     47.1144           0.0000     -1.3088     60.0993
          (      64.7670     69.8719      0.7583 ) (      77.2686     69.8110      0.7382 )
    4     1     160.4813      0.0000      0.0000         172.7718      0.0000      0.0000
          2       0.0000    183.0292      0.1053           0.0000    195.2586      0.1053
          3       0.0000     -0.0981    182.3348           0.0000     -0.0981    195.3197
          (     175.2818     22.5478     -0.9384 ) (     187.7833     22.5482     -0.9945 )
    5     1     125.3923      0.0000      0.0000         137.6828      0.0000      0.0000
          2       0.0000    149.7527     -2.8665           0.0000    161.9821     -2.8665
          3       0.0000     -1.5220    139.9992           0.0000     -1.5220    152.9841
          (     138.3814     24.8312     -0.1386 ) (     150.8830     24.8059     -0.1928 )
    6     1     -53.8728      0.0000      0.0000         -41.5824      0.0000      0.0000
          2       0.0000    -77.2704     -1.9420           0.0000    -65.0410     -1.9420
          3       0.0000     -0.2013     66.2649           0.0000     -0.2013     79.2498
          (     -21.6261    143.5513      0.6739 ) (      -9.1245    144.3067      0.6748 )
    7     1     183.8386      0.0000      0.0000         196.1291      0.0000      0.0000
          2       0.0000    178.7027      0.7340           0.0000    190.9321      0.7340
          3       0.0000      0.8871    241.1902           0.0000      0.8871    254.1752
          (     201.2439     62.5086      0.8353 ) (     213.7454     63.2638      0.8354 )
    8     1     183.8386      0.0000      0.0000         196.1291      0.0000      0.0000
          2       0.0000    178.7027     -0.7340           0.0000    190.9321     -0.7340
          3       0.0000     -0.8871    241.1902           0.0000     -0.8871    254.1752
          (     201.2439     62.5086      0.8353 ) (     213.7454     63.2638      0.8354 )
    9     1     -53.8728      0.0000      0.0000         -41.5824      0.0000      0.0000
          2       0.0000    -77.2704      1.9420           0.0000    -65.0410      1.9420
          3       0.0000      0.2013     66.2649           0.0000      0.2013     79.2498
          (     -21.6261    143.5513      0.6739 ) (      -9.1245    144.3067      0.6748 )
   10     1     125.3923      0.0000      0.0000         137.6828      0.0000      0.0000
          2       0.0000    149.7527      2.8665           0.0000    161.9821      2.8665
          3       0.0000      1.5220    139.9992           0.0000      1.5220    152.9841
          (     138.3814     24.8312     -0.1386 ) (     150.8830     24.8059     -0.1928 )
   11     1     555.4578      0.0000      0.0000         567.7482      0.0000      0.0000
          2       0.0000    536.6028     -0.4773           0.0000    548.8322     -0.4773
          3       0.0000     -0.7383    487.5466           0.0000     -0.7383    500.5315
          (     526.5358     67.9187     -0.4450 ) (     539.0373     67.2244     -0.4375 )
   12     1     555.4578      0.0000      0.0000         567.7482      0.0000      0.0000
          2       0.0000    536.6028      0.4773           0.0000    548.8322      0.4773
          3       0.0000      0.7383    487.5466           0.0000      0.7383    500.5315
          (     526.5358     67.9187     -0.4450 ) (     539.0373     67.2244     -0.4375 )
   13     1    1564.0181      0.0000      0.0000        1576.3085      0.0000      0.0000
          2       0.0000   1656.3643     -5.0072           0.0000   1668.5937     -5.0072
          3       0.0000     -6.0785   1281.8209           0.0000     -6.0785   1294.8058
          (    1500.7344    374.7074     -0.5067 ) (    1513.2360    373.9523     -0.5060 )
   14     1    1564.0181      0.0000      0.0000        1576.3085      0.0000      0.0000
          2       0.0000   1656.3643      5.0072           0.0000   1668.5937      5.0072
          3       0.0000      6.0785   1281.8209           0.0000      6.0785   1294.8058
          (    1500.7344    374.7074     -0.5067 ) (    1513.2360    373.9523     -0.5060 )
   15     1    3471.3346      0.0000      0.0000        3483.6250      0.0000      0.0000
          2       0.0000   3624.0075      1.7534           0.0000   3636.2369      1.7534
          3       0.0000      1.4109   3410.3633           0.0000      1.4109   3423.3483
          (    3501.9018    213.6676      0.4292 ) (    3514.4034    212.9122      0.4337 )
   16     1    3577.3570      0.0000      0.0000        3589.6474      0.0000      0.0000
          2       0.0000   3539.4847     -0.2304           0.0000   3551.7141     -0.2304
          3       0.0000     -0.0598   3706.7623           0.0000     -0.0598   3719.7472
          (    3607.8680    167.2778      0.5472 ) (    3620.3696    168.0333      0.5485 )
   17     1    3577.3570      0.0000      0.0000        3589.6474      0.0000      0.0000
          2       0.0000   3539.4847      0.2304           0.0000   3551.7141      0.2304
          3       0.0000      0.0598   3706.7623           0.0000      0.0598   3719.7472
          (    3607.8680    167.2778      0.5472 ) (    3620.3696    168.0333      0.5485 )
   18     1    3471.3346      0.0000      0.0000        3483.6250      0.0000      0.0000
          2       0.0000   3624.0075     -1.7534           0.0000   3636.2369     -1.7534
          3       0.0000     -1.4109   3410.3633           0.0000     -1.4109   3423.3483
          (    3501.9018    213.6676      0.4292 ) (    3514.4034    212.9122      0.4337 )
   19     1    4849.5877      0.0000      0.0000        4861.8781      0.0000      0.0000
          2       0.0000   4762.1163     -7.9287           0.0000   4774.3457     -7.9287
          3       0.0000     -7.8888   4766.1756           0.0000     -7.8888   4779.1605
          (    4792.6265     93.6068      0.6511 ) (    4805.1281     93.3921      0.6459 )
   20     1    4849.5877      0.0000      0.0000        4861.8781      0.0000      0.0000
          2       0.0000   4762.1163      7.9287           0.0000   4774.3457      7.9287
          3       0.0000      7.8888   4766.1756           0.0000      7.8888   4779.1605
          (    4792.6265     93.6068      0.6511 ) (    4805.1281     93.3921      0.6459 )
```

The susceptibility's mean is -173.1. For a cell of 269.8 Å³ that is -1.065×10⁻⁶ by volume, so the sample's own field adds −(8π/3) × (-1.065) = 8.93 ppm. Atom 1's tensor without that term has the diagonal 160.48, 183.03, 182.33, whose mean is 175.28. With the term, and averaged over like atoms, O1 has 184.21 ppm. Like atoms differ by at most 0.00 ppm before they are averaged.

| Site | σ₁₁ | σ₂₂ | σ₃₃ | Isotropic |
| --- | --- | --- | --- | --- |
| O1 | 169.2 | 191.6 | 191.8 | 184.2 |
| O2 | 47.4 | 56.6 | 117.1 | 73.7 |
| O3 | 134.1 | 149.0 | 158.8 | 147.3 |
| O4 | -68.7 | -45.1 | 75.8 | -12.7 |
| O5 | 187.2 | 192.6 | 250.7 | 210.2 |
| Mg1 | 497.0 | 545.2 | 564.2 | 535.5 |
| Zn1 | 1291.2 | 1572.8 | 1665.0 | 1509.7 |
| Cd1 | 3419.8 | 3480.1 | 3632.6 | 3510.8 |
| Cd2 | 3548.0 | 3586.1 | 3716.2 | 3616.8 |
| Ba1 | 4764.9 | 4781.5 | 4858.3 | 4801.6 |

The coarser mesh makes the crystal repeat after at least 26.9 Å, with 96 k-points. On it r²SCAN-L's least direct gap is 1.59 eV. VASP's susceptibility, in 10⁻⁶ cm³ per mole of cells, and its tensors, in ppm, are:

```
Approximate magnetic susceptibility, vGv (10^-6 cm^3/mole)
     1       -170.236950          0.000000          0.000000
     2          0.000000       -165.602221          0.000000
     3          0.000000          0.000000       -184.166130

CSA tensor (J. Mason, Solid State Nucl. Magn. Reson. 2, 285 (1993))
  for chemical shielding  (including the isotropic core contribution)
  BDIR labels direction of applied magnetic field (i.e. B0)
  For BDIR==1, B0 along x-axis, etc.
  Induced field listed along cartesian directions for each BDIR
 ------------------------------------------------------------------------------------------
                 EXCLUDING G=0 CONTRIBUTION              INCLUDING G=0 CONTRIBUTION
 ------------------------------------------------------------------------------------------
  ion  BDIR            X           Y           Z                X           Y           Z
          (   iso_shield        span        skew ) (   iso_shield        span        skew )
 ------------------------------------------------------------------------------------------
    1     1     160.7130      0.0000      0.0000         173.0362      0.0000      0.0000
          2       0.0000    186.3219     -0.1171           0.0000    198.5010     -0.1171
          3       0.0000      0.0993    184.0406           0.0000      0.0993    197.0205
          (     177.0252     25.6089     -0.8218 ) (     189.5192     25.4648     -0.8837 )
    2     1      38.2108      0.0000      0.0000          50.5340      0.0000      0.0000
          2       0.0000    110.3300      0.1278           0.0000    122.5091      0.1278
          3       0.0000      1.3189     46.8345           0.0000      1.3189     59.8144
          (      65.1251     72.1275      0.7611 ) (      77.6192     71.9835      0.7424 )
    3     1      38.2108      0.0000      0.0000          50.5340      0.0000      0.0000
          2       0.0000    110.3300     -0.1278           0.0000    122.5091     -0.1278
          3       0.0000     -1.3189     46.8345           0.0000     -1.3189     59.8144
          (      65.1251     72.1275      0.7611 ) (      77.6192     71.9835      0.7424 )
    4     1     160.7130      0.0000      0.0000         173.0362      0.0000      0.0000
          2       0.0000    186.3219      0.1171           0.0000    198.5010      0.1171
          3       0.0000     -0.0993    184.0406           0.0000     -0.0993    197.0205
          (     177.0252     25.6089     -0.8218 ) (     189.5192     25.4648     -0.8837 )
    5     1     125.9639      0.0000      0.0000         138.2871      0.0000      0.0000
          2       0.0000    152.4193     -2.8659           0.0000    164.5984     -2.8659
          3       0.0000     -1.4837    141.7540           0.0000     -1.4837    154.7338
          (     140.0457     26.8818     -0.1431 ) (     152.5398     26.7695     -0.1945 )
    6     1     -53.8188      0.0000      0.0000         -41.4956      0.0000      0.0000
          2       0.0000    -72.4360     -1.9973           0.0000    -60.2569     -1.9973
          3       0.0000     -0.2002     68.7834           0.0000     -0.2002     81.7632
          (     -19.1572    141.2365      0.7362 ) (      -6.6631    142.0371      0.7357 )
    7     1     184.5360      0.0000      0.0000         196.8592      0.0000      0.0000
          2       0.0000    180.6568      0.7453           0.0000    192.8359      0.7453
          3       0.0000      0.8774    242.3815           0.0000      0.8774    255.3613
          (     202.5248     61.7460      0.8740 ) (     215.0188     62.5465      0.8710 )
    8     1     184.5360      0.0000      0.0000         196.8592      0.0000      0.0000
          2       0.0000    180.6568     -0.7453           0.0000    192.8359     -0.7453
          3       0.0000     -0.8774    242.3815           0.0000     -0.8774    255.3613
          (     202.5248     61.7460      0.8740 ) (     215.0188     62.5465      0.8710 )
    9     1     -53.8188      0.0000      0.0000         -41.4956      0.0000      0.0000
          2       0.0000    -72.4360      1.9973           0.0000    -60.2569      1.9973
          3       0.0000      0.2002     68.7834           0.0000      0.2002     81.7632
          (     -19.1572    141.2365      0.7362 ) (      -6.6631    142.0371      0.7357 )
   10     1     125.9639      0.0000      0.0000         138.2871      0.0000      0.0000
          2       0.0000    152.4193      2.8659           0.0000    164.5984      2.8659
          3       0.0000      1.4837    141.7540           0.0000      1.4837    154.7338
          (     140.0457     26.8818     -0.1431 ) (     152.5398     26.7695     -0.1945 )
   11     1     555.4399      0.0000      0.0000         567.7631      0.0000      0.0000
          2       0.0000    536.5878     -0.4786           0.0000    548.7669     -0.4786
          3       0.0000     -0.7352    487.5110           0.0000     -0.7352    500.4909
          (     526.5129     67.9364     -0.4452 ) (     539.0070     67.2799     -0.4355 )
   12     1     555.4399      0.0000      0.0000         567.7631      0.0000      0.0000
          2       0.0000    536.5878      0.4786           0.0000    548.7669      0.4786
          3       0.0000      0.7352    487.5110           0.0000      0.7352    500.4909
          (     526.5129     67.9364     -0.4452 ) (     539.0070     67.2799     -0.4355 )
   13     1    1564.2152      0.0000      0.0000        1576.5384      0.0000      0.0000
          2       0.0000   1656.7377     -4.9963           0.0000   1668.9168     -4.9963
          3       0.0000     -6.1945   1280.7211           0.0000     -6.1945   1293.7009
          (    1500.5580    376.1832     -0.5077 ) (    1513.0520    375.3828     -0.5074 )
   14     1    1564.2152      0.0000      0.0000        1576.5384      0.0000      0.0000
          2       0.0000   1656.7377      4.9963           0.0000   1668.9168      4.9963
          3       0.0000      6.1945   1280.7211           0.0000      6.1945   1293.7009
          (    1500.5580    376.1832     -0.5077 ) (    1513.0520    375.3828     -0.5074 )
   15     1    3470.8184      0.0000      0.0000        3483.1416      0.0000      0.0000
          2       0.0000   3624.3945      1.7362           0.0000   3636.5736      1.7362
          3       0.0000      1.4225   3410.3870           0.0000      1.4225   3423.3668
          (    3501.8666    214.0308      0.4352 ) (    3514.3606    213.2302      0.4392 )
   16     1    3577.0532      0.0000      0.0000        3589.3764      0.0000      0.0000
          2       0.0000   3539.1222     -0.2250           0.0000   3551.3013     -0.2250
          3       0.0000     -0.0636   3708.2314           0.0000     -0.0636   3721.2113
          (    3608.1356    169.1095      0.5514 ) (    3620.6296    169.9102      0.5518 )
   17     1    3577.0532      0.0000      0.0000        3589.3764      0.0000      0.0000
          2       0.0000   3539.1222      0.2250           0.0000   3551.3013      0.2250
          3       0.0000      0.0636   3708.2314           0.0000      0.0636   3721.2113
          (    3608.1356    169.1095      0.5514 ) (    3620.6296    169.9102      0.5518 )
   18     1    3470.8184      0.0000      0.0000        3483.1416      0.0000      0.0000
          2       0.0000   3624.3945     -1.7362           0.0000   3636.5736     -1.7362
          3       0.0000     -1.4225   3410.3870           0.0000     -1.4225   3423.3668
          (    3501.8666    214.0308      0.4352 ) (    3514.3606    213.2302      0.4392 )
   19     1    4850.1466      0.0000      0.0000        4862.4698      0.0000      0.0000
          2       0.0000   4767.2136     -7.8800           0.0000   4779.3927     -7.8800
          3       0.0000     -7.8377   4768.6303           0.0000     -7.8377   4781.6101
          (    4795.3302     90.1154      0.6498 ) (    4807.8242     89.9051      0.6469 )
   20     1    4850.1466      0.0000      0.0000        4862.4698      0.0000      0.0000
          2       0.0000   4767.2136      7.8800           0.0000   4779.3927      7.8800
          3       0.0000      7.8377   4768.6303           0.0000      7.8377   4781.6101
          (    4795.3302     90.1154      0.6498 ) (    4807.8242     89.9051      0.6469 )
```

The susceptibility's mean is -173.3. For a cell of 269.8 Å³ that is -1.067×10⁻⁶ by volume, so the sample's own field adds −(8π/3) × (-1.067) = 8.94 ppm. Atom 1's tensor without that term has the diagonal 160.71, 186.32, 184.04, whose mean is 177.03. With the term, and averaged over like atoms, O1 has 185.96 ppm. Like atoms differ by at most 0.00 ppm before they are averaged.

| Site | σ₁₁ | σ₂₂ | σ₃₃ | Isotropic |
| --- | --- | --- | --- | --- |
| O1 | 169.5 | 193.5 | 194.9 | 186.0 |
| O2 | 47.0 | 56.3 | 118.9 | 74.1 |
| O3 | 134.7 | 150.8 | 161.4 | 149.0 |
| O4 | -63.9 | -45.0 | 78.3 | -10.2 |
| O5 | 189.2 | 193.3 | 251.9 | 211.5 |
| Mg1 | 497.0 | 545.1 | 564.2 | 535.5 |
| Zn1 | 1290.1 | 1573.0 | 1665.4 | 1509.5 |
| Cd1 | 3419.9 | 3479.6 | 3632.9 | 3510.8 |
| Cd2 | 3547.7 | 3585.8 | 3717.7 | 3617.1 |
| Ba1 | 4769.0 | 4784.9 | 4858.9 | 4804.3 |

| Site | Atoms | Isotropic shielding (ppm) | Span (ppm) | Skew |
| --- | --- | --- | --- | --- |
| O1 | 2 | 184.2 ± 1.8 | 22.6 ± 2.8 | -0.98 |
| O2 | 2 | 73.7 ± 0.4 | 69.7 ± 2.2 | +0.74 |
| O3 | 2 | 147.3 ± 1.7 | 24.7 ± 2.0 | -0.20 |
| O4 | 2 | -12.7 ± 2.5 | 144.5 ± 2.3 | +0.67 |
| O5 | 2 | 210.2 ± 1.3 | 63.4 ± 0.7 | +0.83 |
| Mg1 | 2 | 535.5 ± <0.1 | 67.2 ± <0.1 | -0.43 |
| Zn1 | 2 | 1509.7 ± 0.2 | 373.8 ± 1.5 | -0.51 |
| Cd1 | 2 | 3510.8 ± <0.1 | 212.7 ± 0.3 | +0.43 |
| Cd2 | 2 | 3616.8 ± 0.3 | 168.2 ± 1.9 | +0.55 |
| Ba1 | 2 | 4801.6 ± 2.7 | 93.5 ± 3.5 | +0.65 |

### BaMgZnCd2O5, polymorph F1, ordering F1-18

It has no shieldings, since its least direct gap is under 1 eV, where the response converges too slowly with the k-mesh to be trusted.

### CdO, a competing phase

Within 0.02 Å its space group is Fm-3m, and its cell of 2 atoms has these vectors in Å, which fix x, y and z: a₁ = (0.0000, 2.3443, 2.3443); a₂ = (2.3443, 0.0000, 2.3443); a₃ = (2.3443, 2.3443, 0.0000). Each atom's number in VASP's tables for this cell (a supercell has its own), its site and its fractional coordinates are:

```
  1 O1    0.50000 0.50000 0.50000
  2 Cd1   0.00000 0.00000 0.00000
```

| Site | Atoms in the cell | Neighbours (within 1.2 times either atom's nearest, as they are or scaled by covalent radii, with no atom but hydrogen between; a cation among anions lists only those) |
| --- | --- | --- |
| O1 | 1 | 6 Cd at 2.34 Å |
| Cd1 | 1 | 6 O at 2.34 Å |

The main mesh makes the crystal repeat after at least 51.6 Å, with 5324 k-points. On it r²SCAN-L's least direct gap is 1.45 eV. VASP's susceptibility, in 10⁻⁶ cm³ per mole of cells, and its tensors, in ppm, are:

```
Approximate magnetic susceptibility, vGv (10^-6 cm^3/mole)
     1        -17.970694          0.000000          0.000000
     2         -0.000000        -17.970694          0.000000
     3          0.000000          0.000000        -17.970694

CSA tensor (J. Mason, Solid State Nucl. Magn. Reson. 2, 285 (1993))
  for chemical shielding  (including the isotropic core contribution)
  BDIR labels direction of applied magnetic field (i.e. B0)
  For BDIR==1, B0 along x-axis, etc.
  Induced field listed along cartesian directions for each BDIR
 ------------------------------------------------------------------------------------------
                 EXCLUDING G=0 CONTRIBUTION              INCLUDING G=0 CONTRIBUTION
 ------------------------------------------------------------------------------------------
  ion  BDIR            X           Y           Z                X           Y           Z
          (   iso_shield        span        skew ) (   iso_shield        span        skew )
 ------------------------------------------------------------------------------------------
    1     1     243.0435      0.0000      0.0000         257.4107      0.0000      0.0000
          2       0.0000    243.0435      0.0000           0.0000    257.4107      0.0000
          3       0.0000      0.0000    243.0435          -0.0000      0.0000    257.4107
          (     243.0435      0.0000      0.0000 ) (     257.4107      0.0000      0.0000 )
    2     1    3645.8797      0.0000     -0.0000        3660.2469      0.0000     -0.0000
          2      -0.0000   3645.8797     -0.0000          -0.0000   3660.2469     -0.0000
          3       0.0000      0.0000   3645.8797          -0.0000      0.0000   3660.2469
          (    3645.8797      0.0000      0.0000 ) (    3660.2469      0.0000      0.0000 )
```

The susceptibility's mean is -18.0. For a cell of 25.8 Å³ that is -1.158×10⁻⁶ by volume, so the sample's own field adds −(8π/3) × (-1.158) = 9.70 ppm. Atom 1's tensor without that term has the diagonal 243.04, 243.04, 243.04, whose mean is 243.04. With the term, and averaged over like atoms, O1 has 252.75 ppm. Like atoms differ by at most 0.00 ppm before they are averaged.

| Site | σ₁₁ | σ₂₂ | σ₃₃ | Isotropic |
| --- | --- | --- | --- | --- |
| O1 | 252.7 | 252.7 | 252.7 | 252.7 |
| Cd1 | 3655.6 | 3655.6 | 3655.6 | 3655.6 |

The coarser mesh makes the crystal repeat after at least 37.5 Å, with 2048 k-points. On it r²SCAN-L's least direct gap is 1.61 eV. VASP's susceptibility, in 10⁻⁶ cm³ per mole of cells, and its tensors, in ppm, are:

```
Approximate magnetic susceptibility, vGv (10^-6 cm^3/mole)
     1        -17.845226         -0.000000          0.000000
     2          0.000000        -17.845226          0.000000
     3          0.000000          0.000000        -17.845226

CSA tensor (J. Mason, Solid State Nucl. Magn. Reson. 2, 285 (1993))
  for chemical shielding  (including the isotropic core contribution)
  BDIR labels direction of applied magnetic field (i.e. B0)
  For BDIR==1, B0 along x-axis, etc.
  Induced field listed along cartesian directions for each BDIR
 ------------------------------------------------------------------------------------------
                 EXCLUDING G=0 CONTRIBUTION              INCLUDING G=0 CONTRIBUTION
 ------------------------------------------------------------------------------------------
  ion  BDIR            X           Y           Z                X           Y           Z
          (   iso_shield        span        skew ) (   iso_shield        span        skew )
 ------------------------------------------------------------------------------------------
    1     1     246.3291      0.0000     -0.0000         260.6252      0.0000     -0.0000
          2       0.0000    246.3291     -0.0000           0.0000    260.6252     -0.0000
          3       0.0000      0.0000    246.3291           0.0000      0.0000    260.6252
          (     246.3291      0.0000      0.0000 ) (     260.6252      0.0000      0.0000 )
    2     1    3646.6414      0.0000     -0.0000        3660.9375      0.0000     -0.0000
          2       0.0000   3646.6414     -0.0000           0.0000   3660.9375     -0.0000
          3       0.0000      0.0000   3646.6414           0.0000     -0.0000   3660.9375
          (    3646.6414      0.0000      0.0000 ) (    3660.9375      0.0000      0.0000 )
```

The susceptibility's mean is -17.8. For a cell of 25.8 Å³ that is -1.150×10⁻⁶ by volume, so the sample's own field adds −(8π/3) × (-1.150) = 9.63 ppm. Atom 1's tensor without that term has the diagonal 246.33, 246.33, 246.33, whose mean is 246.33. With the term, and averaged over like atoms, O1 has 255.96 ppm. Like atoms differ by at most 0.00 ppm before they are averaged.

| Site | σ₁₁ | σ₂₂ | σ₃₃ | Isotropic |
| --- | --- | --- | --- | --- |
| O1 | 256.0 | 256.0 | 256.0 | 256.0 |
| Cd1 | 3656.3 | 3656.3 | 3656.3 | 3656.3 |

| Site | Atoms | Isotropic shielding (ppm) | Span (ppm) | Skew |
| --- | --- | --- | --- | --- |
| O1 | 1 | 252.7 ± 3.2 | 0.0 ± <0.1 | none |
| Cd1 | 1 | 3655.6 ± 0.7 | 0.0 ± <0.1 | none |

### BaZnO2, a competing phase

Within 0.02 Å its space group is Cmcm, and its cell of 8 atoms has these vectors in Å, which fix x, y and z: a₁ = (3.4664, 0.0000, 0.0000); a₂ = (0.0000, 0.0000, 5.9181); a₃ = (1.7332, -5.9750, 0.0000). Each atom's number in VASP's tables for this cell (a supercell has its own), its site and its fractional coordinates are:

```
  1 O1    0.69196 0.25000 0.61609
  2 O1    0.30804 0.75000 0.38391
  3 O2    0.00000 0.50000 0.00000
  4 O2    0.00000 0.00000 0.00000
  5 Zn1   0.89198 0.75000 0.21603
  6 Zn1   0.10802 0.25000 0.78397
  7 Ba1   0.37300 0.25000 0.25401
  8 Ba1   0.62700 0.75000 0.74599
```

| Site | Atoms in the cell | Neighbours (within 1.2 times either atom's nearest, as they are or scaled by covalent radii, with no atom but hydrogen between; a cation among anions lists only those) |
| --- | --- | --- |
| O1 | 2 | 2 Zn at 2.00 Å; 4 Ba at 2.77–3.06 Å |
| O2 | 2 | 2 Zn at 1.96 Å; 4 Ba at 2.74 Å |
| Zn1 | 2 | 4 O at 1.96–2.00 Å |
| Ba1 | 2 | 8 O at 2.74–3.06 Å |

The main mesh makes the crystal repeat after at least 35.5 Å, with 396 k-points. On it r²SCAN-L's least direct gap is 2.79 eV. VASP's susceptibility, in 10⁻⁶ cm³ per mole of cells, and its tensors, in ppm, are:

```
Approximate magnetic susceptibility, vGv (10^-6 cm^3/mole)
     1        -71.100526          0.000000          0.000000
     2          0.000000        -73.092614         -0.000000
     3          0.000000          0.000000        -64.803758

CSA tensor (J. Mason, Solid State Nucl. Magn. Reson. 2, 285 (1993))
  for chemical shielding  (including the isotropic core contribution)
  BDIR labels direction of applied magnetic field (i.e. B0)
  For BDIR==1, B0 along x-axis, etc.
  Induced field listed along cartesian directions for each BDIR
 ------------------------------------------------------------------------------------------
                 EXCLUDING G=0 CONTRIBUTION              INCLUDING G=0 CONTRIBUTION
 ------------------------------------------------------------------------------------------
  ion  BDIR            X           Y           Z                X           Y           Z
          (   iso_shield        span        skew ) (   iso_shield        span        skew )
 ------------------------------------------------------------------------------------------
    1     1      50.1810      0.0000      0.0000          61.9808      0.0000      0.0000
          2      -0.0000     92.0782      0.0000          -0.0000    103.9905      0.0000
          3      -0.0000     -0.0000      9.3470          -0.0000     -0.0000     20.4999
          (      50.5354     82.7312      0.0129 ) (      62.1571     83.4907      0.0063 )
    2     1      50.1810      0.0000      0.0000          61.9808      0.0000      0.0000
          2      -0.0000     92.0782      0.0000          -0.0000    103.9905      0.0000
          3      -0.0000     -0.0000      9.3470          -0.0000     -0.0000     20.4999
          (      50.5354     82.7312      0.0129 ) (      62.1571     83.4907      0.0063 )
    3     1      47.5012      0.0000      0.0000          59.3010      0.0000      0.0000
          2       0.0000     35.6802    152.3854           0.0000     47.5925    152.3854
          3       0.0000    108.7183    -97.5276           0.0000    108.7183    -86.3747
          (      -4.7821    293.1202     -0.5351 ) (       6.8396    293.4661     -0.5363 )
    4     1      47.5012      0.0000      0.0000          59.3010      0.0000      0.0000
          2       0.0000     35.6802   -152.3854           0.0000     47.5925   -152.3854
          3       0.0000   -108.7183    -97.5276           0.0000   -108.7183    -86.3747
          (      -4.7821    293.1202     -0.5351 ) (       6.8396    293.4661     -0.5363 )
    5     1    1478.4672      0.0000      0.0000        1490.2670      0.0000      0.0000
          2      -0.0000   1387.6730     -0.0000          -0.0000   1399.5854     -0.0000
          3       0.0000     -0.0000   1350.9408           0.0000     -0.0000   1362.0937
          (    1405.6937    127.5264      0.4239 ) (    1417.3154    128.1734      0.4150 )
    6     1    1478.4672      0.0000      0.0000        1490.2670      0.0000      0.0000
          2      -0.0000   1387.6730     -0.0000          -0.0000   1399.5854     -0.0000
          3       0.0000     -0.0000   1350.9408           0.0000     -0.0000   1362.0937
          (    1405.6937    127.5264      0.4239 ) (    1417.3154    128.1734      0.4150 )
    7     1    4894.1460      0.0000      0.0000        4905.9459      0.0000      0.0000
          2       0.0000   4966.0807     -0.0000           0.0000   4977.9931     -0.0000
          3      -0.0000     -0.0000   4694.4067          -0.0000     -0.0000   4705.5596
          (    4851.5445    271.6740     -0.4704 ) (    4863.1662    272.4335     -0.4711 )
    8     1    4894.1460      0.0000      0.0000        4905.9459      0.0000      0.0000
          2       0.0000   4966.0807     -0.0000           0.0000   4977.9931     -0.0000
          3      -0.0000     -0.0000   4694.4067          -0.0000     -0.0000   4705.5596
          (    4851.5445    271.6740     -0.4704 ) (    4863.1662    272.4335     -0.4711 )
```

The susceptibility's mean is -69.7. For a cell of 122.6 Å³ that is -0.944×10⁻⁶ by volume, so the sample's own field adds −(8π/3) × (-0.944) = 7.91 ppm. Atom 1's tensor without that term has the diagonal 50.18, 92.08, 9.35, whose mean is 50.54. With the term, and averaged over like atoms, O1 has 58.44 ppm. Like atoms differ by at most 0.00 ppm before they are averaged.

| Site | σ₁₁ | σ₂₂ | σ₃₃ | Isotropic |
| --- | --- | --- | --- | --- |
| O1 | 16.7 | 58.3 | 100.4 | 58.4 |
| O2 | -169.9 | 55.6 | 123.7 | 3.1 |
| Zn1 | 1358.3 | 1396.0 | 1486.5 | 1413.6 |
| Ba1 | 4701.8 | 4902.2 | 4974.4 | 4859.5 |

The coarser mesh makes the crystal repeat after at least 23.9 Å, with 160 k-points. On it r²SCAN-L's least direct gap is 2.97 eV. VASP's susceptibility, in 10⁻⁶ cm³ per mole of cells, and its tensors, in ppm, are:

```
Approximate magnetic susceptibility, vGv (10^-6 cm^3/mole)
     1        -70.149578          0.000000          0.000000
     2          0.000000        -72.386847         -0.000000
     3          0.000000         -0.000000        -63.968951

CSA tensor (J. Mason, Solid State Nucl. Magn. Reson. 2, 285 (1993))
  for chemical shielding  (including the isotropic core contribution)
  BDIR labels direction of applied magnetic field (i.e. B0)
  For BDIR==1, B0 along x-axis, etc.
  Induced field listed along cartesian directions for each BDIR
 ------------------------------------------------------------------------------------------
                 EXCLUDING G=0 CONTRIBUTION              INCLUDING G=0 CONTRIBUTION
 ------------------------------------------------------------------------------------------
  ion  BDIR            X           Y           Z                X           Y           Z
          (   iso_shield        span        skew ) (   iso_shield        span        skew )
 ------------------------------------------------------------------------------------------
    1     1      50.5327      0.0000     -0.0000          62.2469      0.0000     -0.0000
          2      -0.0000     92.5467      0.0000          -0.0000    104.4194      0.0000
          3       0.0000     -0.0000     10.6452           0.0000     -0.0000     21.7052
          (      51.2415     81.9015      0.0260 ) (      62.7905     82.7142      0.0197 )
    2     1      50.5327      0.0000     -0.0000          62.2469      0.0000     -0.0000
          2      -0.0000     92.5467      0.0000          -0.0000    104.4194      0.0000
          3       0.0000     -0.0000     10.6452           0.0000     -0.0000     21.7052
          (      51.2415     81.9015      0.0260 ) (      62.7905     82.7142      0.0197 )
    3     1      47.9371      0.0000      0.0000          59.6513      0.0000      0.0000
          2       0.0000     36.1759    152.4351           0.0000     48.0487    152.4351
          3       0.0000    108.3433    -96.3940           0.0000    108.3433    -85.3340
          (      -4.0937    292.5408     -0.5336 ) (       7.4553    292.9100     -0.5346 )
    4     1      47.9371      0.0000      0.0000          59.6513      0.0000      0.0000
          2       0.0000     36.1759   -152.4351           0.0000     48.0487   -152.4351
          3       0.0000   -108.3433    -96.3940           0.0000   -108.3433    -85.3340
          (      -4.0937    292.5408     -0.5336 ) (       7.4553    292.9100     -0.5346 )
    5     1    1478.5537     -0.0000      0.0000        1490.2680     -0.0000      0.0000
          2       0.0000   1387.6346     -0.0000           0.0000   1399.5074     -0.0000
          3      -0.0000     -0.0000   1350.9915          -0.0000     -0.0000   1362.0515
          (    1405.7266    127.5622      0.4255 ) (    1417.2756    128.2164      0.4157 )
    6     1    1478.5537     -0.0000      0.0000        1490.2680     -0.0000      0.0000
          2       0.0000   1387.6346     -0.0000           0.0000   1399.5074     -0.0000
          3      -0.0000     -0.0000   1350.9915          -0.0000     -0.0000   1362.0515
          (    1405.7266    127.5622      0.4255 ) (    1417.2756    128.2164      0.4157 )
    7     1    4893.2303      0.0000      0.0000        4904.9445      0.0000      0.0000
          2       0.0000   4965.3093      0.0000           0.0000   4977.1820      0.0000
          3       0.0000     -0.0000   4697.2535           0.0000     -0.0000   4708.3135
          (    4851.9310    268.0558     -0.4622 ) (    4863.4800    268.8685     -0.4627 )
    8     1    4893.2303      0.0000      0.0000        4904.9445      0.0000      0.0000
          2       0.0000   4965.3093      0.0000           0.0000   4977.1820      0.0000
          3       0.0000     -0.0000   4697.2535           0.0000     -0.0000   4708.3135
          (    4851.9310    268.0558     -0.4622 ) (    4863.4800    268.8685     -0.4627 )
```

The susceptibility's mean is -68.8. For a cell of 122.6 Å³ that is -0.933×10⁻⁶ by volume, so the sample's own field adds −(8π/3) × (-0.933) = 7.81 ppm. Atom 1's tensor without that term has the diagonal 50.53, 92.55, 10.65, whose mean is 51.24. With the term, and averaged over like atoms, O1 has 59.05 ppm. Like atoms differ by at most 0.00 ppm before they are averaged.

| Site | σ₁₁ | σ₂₂ | σ₃₃ | Isotropic |
| --- | --- | --- | --- | --- |
| O1 | 17.9 | 58.5 | 100.8 | 59.1 |
| O2 | -168.9 | 55.9 | 124.1 | 3.7 |
| Zn1 | 1358.3 | 1395.9 | 1486.5 | 1413.5 |
| Ba1 | 4704.5 | 4901.2 | 4973.5 | 4859.7 |

| Site | Atoms | Isotropic shielding (ppm) | Span (ppm) | Skew |
| --- | --- | --- | --- | --- |
| O1 | 2 | 58.4 ± 0.6 | 83.7 ± 0.8 | +0.01 |
| O2 | 2 | 3.1 ± 0.6 | 293.5 ± 0.6 | -0.54 |
| Zn1 | 2 | 1413.6 ± 0.1 | 128.2 ± <0.1 | +0.41 |
| Ba1 | 2 | 4859.5 ± 0.3 | 272.6 ± 3.6 | -0.47 |

### MgO, a competing phase

Within 0.02 Å its space group is Fm-3m, and its cell of 2 atoms has these vectors in Å, which fix x, y and z: a₁ = (0.0000, 2.0935, 2.0935); a₂ = (2.0935, 0.0000, 2.0935); a₃ = (2.0935, 2.0935, 0.0000). Each atom's number in VASP's tables for this cell (a supercell has its own), its site and its fractional coordinates are:

```
  1 O1    0.50000 0.50000 0.50000
  2 Mg1   0.00000 0.00000 0.00000
```

| Site | Atoms in the cell | Neighbours (within 1.2 times either atom's nearest, as they are or scaled by covalent radii, with no atom but hydrogen between; a cation among anions lists only those) |
| --- | --- | --- |
| O1 | 1 | 6 Mg at 2.09 Å |
| Mg1 | 1 | 6 O at 2.09 Å |

The main mesh makes the crystal repeat after at least 29.3 Å, with 1372 k-points. On it r²SCAN-L's least direct gap is 5.85 eV. VASP's susceptibility, in 10⁻⁶ cm³ per mole of cells, and its tensors, in ppm, are:

```
Approximate magnetic susceptibility, vGv (10^-6 cm^3/mole)
     1        -12.507429         -0.000000         -0.000000
     2         -0.000000        -12.507429          0.000000
     3         -0.000000          0.000000        -12.507429

CSA tensor (J. Mason, Solid State Nucl. Magn. Reson. 2, 285 (1993))
  for chemical shielding  (including the isotropic core contribution)
  BDIR labels direction of applied magnetic field (i.e. B0)
  For BDIR==1, B0 along x-axis, etc.
  Induced field listed along cartesian directions for each BDIR
 ------------------------------------------------------------------------------------------
                 EXCLUDING G=0 CONTRIBUTION              INCLUDING G=0 CONTRIBUTION
 ------------------------------------------------------------------------------------------
  ion  BDIR            X           Y           Z                X           Y           Z
          (   iso_shield        span        skew ) (   iso_shield        span        skew )
 ------------------------------------------------------------------------------------------
    1     1     216.7774      0.0000     -0.0000         226.1017      0.0000     -0.0000
          2       0.0000    216.7774     -0.0000           0.0000    226.1017     -0.0000
          3       0.0000      0.0000    216.7774           0.0000      0.0000    226.1017
          (     216.7774      0.0000      0.0000 ) (     226.1017      0.0000      0.0000 )
    2     1     534.7034      0.0000      0.0000         544.0277      0.0000      0.0000
          2       0.0000    534.7034      0.0000           0.0000    544.0277     -0.0000
          3       0.0000     -0.0000    534.7034           0.0000     -0.0000    544.0277
          (     534.7034      0.0000      0.0000 ) (     544.0277      0.0000      0.0000 )
```

The susceptibility's mean is -12.5. For a cell of 18.3 Å³ that is -1.132×10⁻⁶ by volume, so the sample's own field adds −(8π/3) × (-1.132) = 9.48 ppm. Atom 1's tensor without that term has the diagonal 216.78, 216.78, 216.78, whose mean is 216.78. With the term, and averaged over like atoms, O1 has 226.26 ppm. Like atoms differ by at most 0.00 ppm before they are averaged.

| Site | σ₁₁ | σ₂₂ | σ₃₃ | Isotropic |
| --- | --- | --- | --- | --- |
| O1 | 226.3 | 226.3 | 226.3 | 226.3 |
| Mg1 | 544.2 | 544.2 | 544.2 | 544.2 |

The coarser mesh makes the crystal repeat after at least 20.9 Å, with 500 k-points. On it r²SCAN-L's least direct gap is 6.15 eV. VASP's susceptibility, in 10⁻⁶ cm³ per mole of cells, and its tensors, in ppm, are:

```
Approximate magnetic susceptibility, vGv (10^-6 cm^3/mole)
     1        -12.287734          0.000000          0.000000
     2          0.000000        -12.287734         -0.000000
     3          0.000000          0.000000        -12.287734

CSA tensor (J. Mason, Solid State Nucl. Magn. Reson. 2, 285 (1993))
  for chemical shielding  (including the isotropic core contribution)
  BDIR labels direction of applied magnetic field (i.e. B0)
  For BDIR==1, B0 along x-axis, etc.
  Induced field listed along cartesian directions for each BDIR
 ------------------------------------------------------------------------------------------
                 EXCLUDING G=0 CONTRIBUTION              INCLUDING G=0 CONTRIBUTION
 ------------------------------------------------------------------------------------------
  ion  BDIR            X           Y           Z                X           Y           Z
          (   iso_shield        span        skew ) (   iso_shield        span        skew )
 ------------------------------------------------------------------------------------------
    1     1     216.9615     -0.0000      0.0000         226.0536     -0.0000      0.0000
          2       0.0000    216.9615      0.0000           0.0000    226.0536      0.0000
          3      -0.0000     -0.0000    216.9615          -0.0000     -0.0000    226.0536
          (     216.9615      0.0000      0.0000 ) (     226.0536      0.0000      0.0000 )
    2     1     534.7547     -0.0000     -0.0000         543.8468     -0.0000     -0.0000
          2      -0.0000    534.7547      0.0000          -0.0000    543.8468      0.0000
          3       0.0000     -0.0000    534.7547           0.0000     -0.0000    543.8468
          (     534.7547      0.0000      0.0000 ) (     543.8468      0.0000      0.0000 )
```

The susceptibility's mean is -12.3. For a cell of 18.3 Å³ that is -1.112×10⁻⁶ by volume, so the sample's own field adds −(8π/3) × (-1.112) = 9.32 ppm. Atom 1's tensor without that term has the diagonal 216.96, 216.96, 216.96, whose mean is 216.96. With the term, and averaged over like atoms, O1 has 226.28 ppm. Like atoms differ by at most 0.00 ppm before they are averaged.

| Site | σ₁₁ | σ₂₂ | σ₃₃ | Isotropic |
| --- | --- | --- | --- | --- |
| O1 | 226.3 | 226.3 | 226.3 | 226.3 |
| Mg1 | 544.1 | 544.1 | 544.1 | 544.1 |

| Site | Atoms | Isotropic shielding (ppm) | Span (ppm) | Skew |
| --- | --- | --- | --- | --- |
| O1 | 1 | 226.3 ± <0.1 | 0.0 ± <0.1 | none |
| Mg1 | 1 | 544.2 ± 0.1 | 0.0 ± <0.1 | none |

### Shifts

O's mean shielding in CdO is 252.7 ppm, so O1 has a shift of 252.7 − (184.2) = +68.5 ppm. The others follow in the same way.

| Element | Reference | Its mean shielding (ppm) |
| --- | --- | --- |
| O | CdO | 252.7 |
| Mg | MgO | 544.2 |
| Zn | BaZnO2 | 1413.6 |
| Cd | CdO | 3655.6 |
| Ba | BaZnO2 | 4859.5 |

| Phase | Site | Reference | Shift (ppm) |
| --- | --- | --- | --- |
| F1-1 | O1 | CdO | +68.5 ± 1.5 |
| F1-1 | O2 | CdO | +179.1 ± 2.8 |
| F1-1 | O3 | CdO | +105.4 ± 1.5 |
| F1-1 | O4 | CdO | +265.4 ± 0.7 |
| F1-1 | O5 | CdO | +42.6 ± 1.9 |
| BaZnO2 | O1 | CdO | +194.3 ± 2.6 |
| BaZnO2 | O2 | CdO | +249.6 ± 2.6 |
| MgO | O1 | CdO | +26.5 ± 3.2 |
| F1-1 | Mg1 | MgO | +8.7 ± 0.1 |
| F1-1 | Zn1 | BaZnO2 | -96.1 ± 0.1 |
| F1-1 | Cd1 | CdO | +144.8 ± 0.7 |
| F1-1 | Cd2 | CdO | +38.8 ± 0.4 |
| F1-1 | Ba1 | BaZnO2 | +57.9 ± 2.4 |

### Pictures

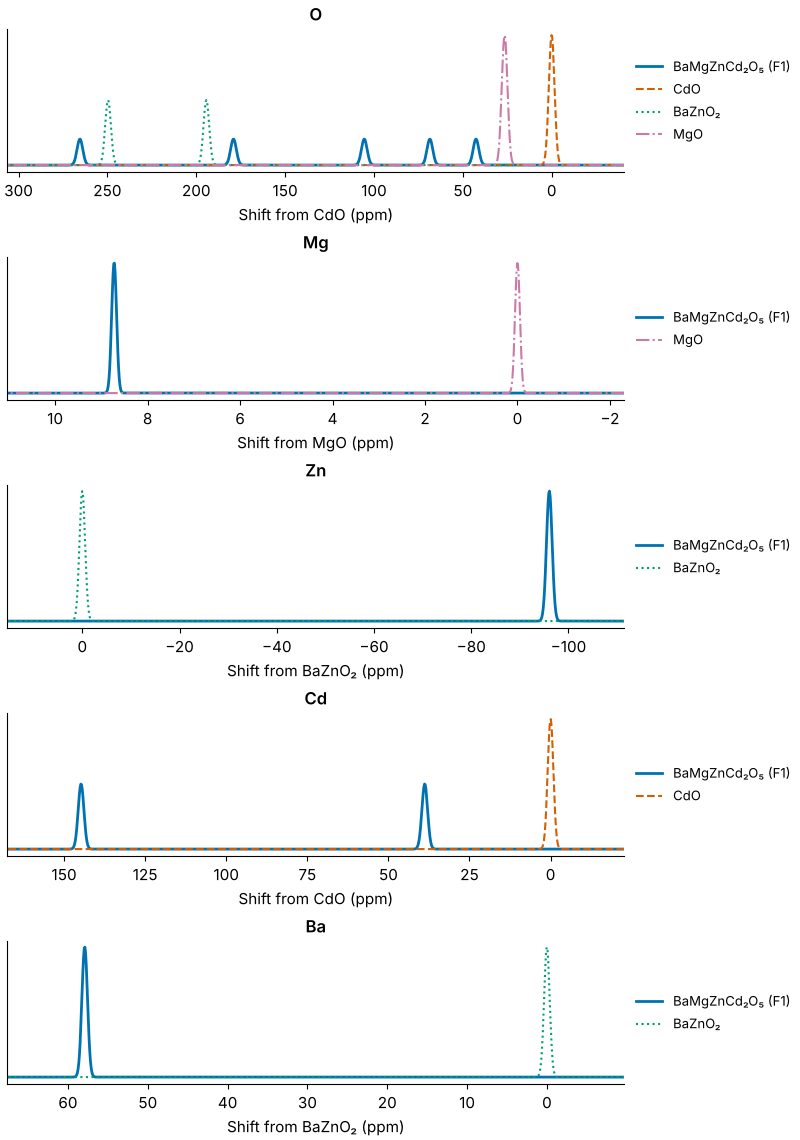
The isotropic NMR lines of BaMgZnCd2O5 (F1) and of its competing phases, as fast spinning would leave them, in r²SCAN-L. Areas follow the numbers of atoms. The widths are only for drawing, and quadrupolar shifts and broadening are left out.

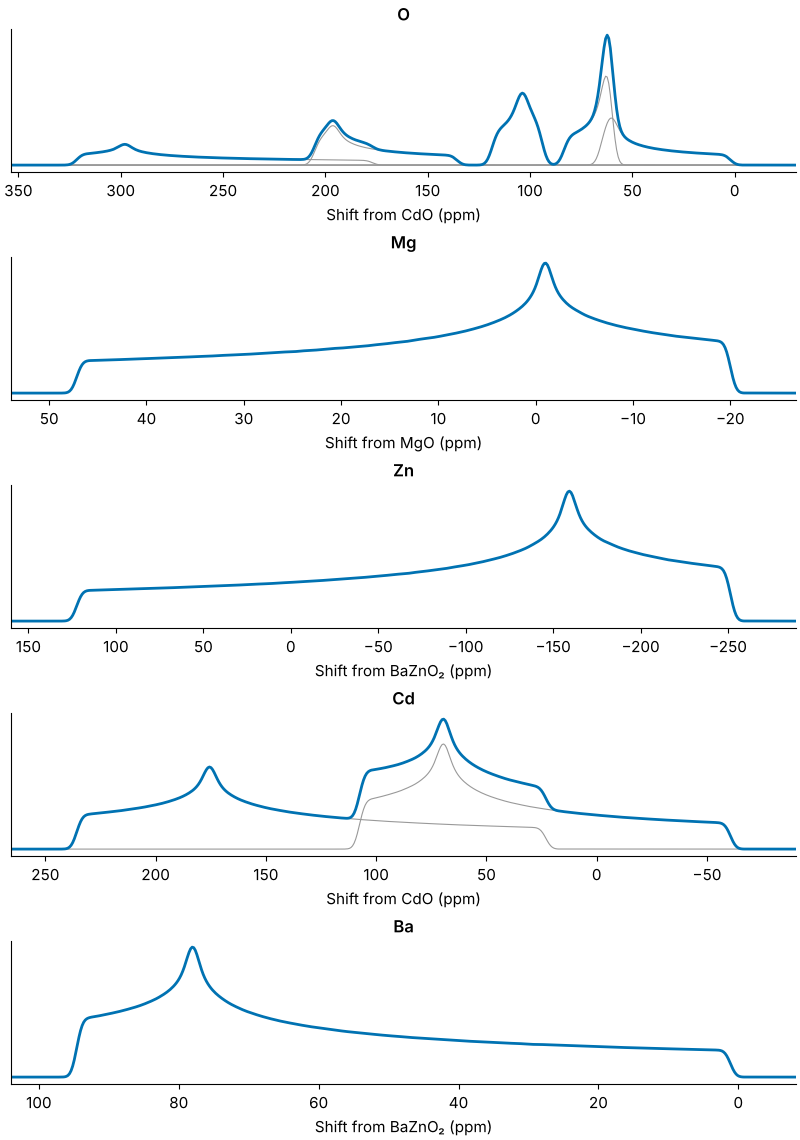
The lines of a powder of BaMgZnCd2O5 (F1-1) at rest, from the shieldings' anisotropy alone. Thick lines are the sums, and thin ones single sites. Quadrupolar and dipolar broadening are left out.

### Wall times

Each is the whole time from the start to the converged result. Like runs can differ several times over from one machine to another.

```
VASP, r²SCAN-L, NMR shieldings, BaMgZnCd2O5 (F1-1), 20 atoms, 600 eV, 176 k-points: 97.8 min on 16 virtual CPU cores (AMD EPYC)
VASP, r²SCAN-L, NMR shieldings, BaMgZnCd2O5 (F1-1), 20 atoms, 600 eV, 96 k-points: 37.9 min on 16 virtual CPU cores (AMD EPYC)
VASP, r²SCAN-L, NMR shieldings, CdO, 2 atoms, 600 eV, 5324 k-points: 2.4 min on 16 virtual CPU cores (AMD EPYC)
VASP, r²SCAN-L, NMR shieldings, CdO, 2 atoms, 600 eV, 2048 k-points: 1.1 min on 16 virtual CPU cores (AMD EPYC)
VASP, r²SCAN-L, NMR shieldings, BaZnO2, 8 atoms, 600 eV, 396 k-points: 14.1 min on 16 virtual CPU cores (AMD EPYC)
VASP, r²SCAN-L, NMR shieldings, BaZnO2, 8 atoms, 600 eV, 160 k-points: 6.7 min on 16 virtual CPU cores (AMD EPYC)
VASP, r²SCAN-L, NMR shieldings, MgO, 2 atoms, 600 eV, 1372 k-points: 0.68 min on 16 virtual CPU cores (Intel(R) Xeon(R) Processor @ 2.80GHz)
VASP, r²SCAN-L, NMR shieldings, MgO, 2 atoms, 600 eV, 500 k-points: 0.53 min on 16 virtual CPU cores (AMD EPYC)
```

## Core-level photoemission of BaMgZnCd2O5, polymorph F1

A core electron's binding energy is the cost of taking it out, and has two parts. The first is the depth of its level in the ground state, which follows the electrostatic potential at the atom. The second is the energy that the other electrons gain as they screen the hole. The second's change between crystals can outweigh the first's, so both are calculated. What the hole adds to the depth is E(hole) − E(ground) + the level in that supercell + the images' correction, or in a metal less the Fermi level in place of that correction. Softer PAW files move the zero of all levels, so a supercell's level differs from that in the crystal's own cell.

The depths come from the crystal's own cell, in r²SCAN at a cutoff of 500 eV, on the structure that r²SCAN+rVV10 relaxed. They are repeated in LAK, a meta-GGA of another design, for an error bar. A level includes exchange and correlation, and feels the potential over its own shell, so its shifts differ from shell to shell, and from those of the electrostatic potential at the core. The holes are made one at a time in supercells, in the same functional at 450 eV with the atoms held, and with softer PAW files for the atoms that only screen. They are made on sites that are picked to differ in depth and in neighbours, and each other site takes the screening of the one that is most like it in both.

Every energy with a hole holds a constant of that atom's PAW file, so the sums below aren't binding energies, and only their differences between crystals or sites have meaning. Each crystal's energies are counted from its own valence top, or from its Fermi level if it has no gap. A spectrometer counts from the Fermi level, whose place in a gap depends on the sample, so a measurement would shift all of one insulator's lines together, and their spacings are the safer test. Spin–orbit partners, multiplets and satellites aren't calculated.

Orderings of polymorph F1: F1-1, Cmc21, 20 atoms, standing for orderings with 78% of the polymorph's weight at 300 K; F1-18, P1, 40 atoms, standing for orderings with 22% of the polymorph's weight at 300 K.

For reference, CdO, BaZnO2 and MgO are relaxed in the same way and put through the same calculation. They made up the lowest mixture of competing phases at 0 K in the learned potential of the structure search. DFT may favour another mixture, so a sample that split could hold other phases, with other spectra.

### BaMgZnCd2O5, polymorph F1, ordering F1-1

Within 0.02 Å its space group is Cmc21, and its cell of 20 atoms has these vectors in Å, which fix x, y and z: a₁ = (3.4698, 0.0000, 0.0000); a₂ = (0.0000, 0.0000, 4.4859); a₃ = (1.7349, -17.3316, 0.0000). Each atom's number in VASP's tables for this cell (a supercell has its own), its site and its fractional coordinates are:

(This output is printed above, under “NMR shieldings of BaMgZnCd2O5, polymorph F1”.)

(This table is printed above, under “NMR shieldings of BaMgZnCd2O5, polymorph F1”.)

The ground state in r²SCAN, on a 7×5×2 mesh, where the highest filled level is at 4.3659 and the lowest empty one at 5.5477 eV. Its core levels, by atom, are:

```
       N       E                     dE             d eps       ncg     rms          rms(c)
DAV:   9    -0.261232002612E+03    0.82083E-06   -0.47335E-06  3560   0.235E-02
   1 F= -.26123200E+03 E0= -.26123200E+03  d E =-.996460E-28

the core state eigenenergies are
   1-  1s   -513.3926
   2-  1s   -512.9120
   3-  1s   -512.9120
   4-  1s   -513.3926
   5-  1s   -512.7060
   6-  1s   -512.1285
   7-  1s   -512.7844
   8-  1s   -512.7844
   9-  1s   -512.1285
  10-  1s   -512.7060
  11-  1s  -1270.2038  2s    -74.6839  2p    -40.8098
  12-  1s  -1270.2038  2s    -74.6839  2p    -40.8098
  13-  1s  -9578.1716  2s  -1168.2831  2p  -1015.1947  3s   -127.3498  3p    -80.7597
  14-  1s  -9578.1716  2s  -1168.2831  2p  -1015.1947  3s   -127.3498  3p    -80.7597
  15-  1s -26622.1333  2s  -3967.7545  2p  -3565.1633  3s   -742.0134  3p   -608.7128
       3d   -400.0671  4s   -103.0101  4p    -63.4355
  16-  1s -26621.7926  2s  -3967.4042  2p  -3564.8122  3s   -741.6872  3p   -608.3864
       3d   -399.7377  4s   -102.7386  4p    -63.1736
  17-  1s -26621.7926  2s  -3967.4042  2p  -3564.8122  3s   -741.6872  3p   -608.3864
       3d   -399.7377  4s   -102.7386  4p    -63.1736
  18-  1s -26622.1333  2s  -3967.7545  2p  -3565.1633  3s   -742.0134  3p   -608.7128
       3d   -400.0671  4s   -103.0101  4p    -63.4355
  19-  1s -37373.7625  2s  -5926.1774  2p  -5319.6288  3s  -1253.4423  3p  -1057.8249
       3d   -774.0911  4s   -241.5916  4p   -177.8871  4d    -84.8670
  20-  1s -37373.7625  2s  -5926.1774  2p  -5319.6288  3s  -1253.4423  3p  -1057.8249
       3d   -774.0911  4s   -241.5916  4p   -177.8871  4d    -84.8670
```

The ground state in LAK, on a 7×5×2 mesh, where the highest filled level is at 4.5897 and the lowest empty one at 5.9939 eV. Its core levels, by atom, are:

```
       N       E                     dE             d eps       ncg     rms          rms(c)
DAV:  10     0.130826034940E+03   -0.23688E-05   -0.33749E-06  3640   0.199E-02
   1 F= 0.13082603E+03 E0= 0.13082603E+03  d E =-.288398E-25

the core state eigenenergies are
   1-  1s   -513.6540
   2-  1s   -513.1822
   3-  1s   -513.1822
   4-  1s   -513.6540
   5-  1s   -513.0227
   6-  1s   -512.4594
   7-  1s   -513.1435
   8-  1s   -513.1435
   9-  1s   -512.4594
  10-  1s   -513.0227
  11-  1s  -1271.8494  2s    -76.2301  2p    -41.9240
  12-  1s  -1271.8494  2s    -76.2301  2p    -41.9240
  13-  1s  -9589.6945  2s  -1173.6281  2p  -1021.2563  3s   -129.7865  3p    -82.8307
  14-  1s  -9589.6945  2s  -1173.6281  2p  -1021.2563  3s   -129.7865  3p    -82.8307
  15-  1s -26642.8875  2s  -3978.9925  2p  -3577.4087  3s   -746.2140  3p   -612.9477
       3d   -404.6335  4s   -104.5450  4p    -64.8802
  16-  1s -26642.5642  2s  -3978.6605  2p  -3577.0757  3s   -745.9018  3p   -612.6354
       3d   -404.3190  4s   -104.2818  4p    -64.6259
  17-  1s -26642.5642  2s  -3978.6605  2p  -3577.0757  3s   -745.9018  3p   -612.6354
       3d   -404.3190  4s   -104.2818  4p    -64.6259
  18-  1s -26642.8875  2s  -3978.9925  2p  -3577.4087  3s   -746.2140  3p   -612.9477
       3d   -404.6335  4s   -104.5450  4p    -64.8802
  19-  1s -37399.7696  2s  -5941.0652  2p  -5335.7228  3s  -1259.3256  3p  -1063.9376
       3d   -781.1148  4s   -244.7048  4p   -180.8917  4d    -87.4084
  20-  1s -37399.7696  2s  -5941.0652  2p  -5335.7228  3s  -1259.3256  3p  -1063.9376
       3d   -781.1148  4s   -244.7048  4p   -180.8917  4d    -87.4084
```

A level's depth is the highest filled level less its own energy:

| Site | Shell | Depth in r²SCAN (eV) | Depth in LAK (eV) |
| --- | --- | --- | --- |
| O1 | 1s | 517.759 | 518.244 |
| O2 | 1s | 517.278 | 517.772 |
| O3 | 1s | 517.072 | 517.612 |
| O4 | 1s | 516.494 | 517.049 |
| O5 | 1s | 517.150 | 517.733 |
| Mg1 | 2p | 45.176 | 46.514 |
| Zn1 | 2p | 1019.561 | 1025.846 |
| Cd1 | 3d | 404.433 | 409.223 |
| Cd2 | 3d | 404.104 | 408.909 |
| Ba1 | 3d | 778.457 | 785.704 |

Its holes are made in a supercell of 120 atoms, in which a hole's images lie at least 9.6 Å away. The electron leaves the cell, whose charge a uniform background cancels.

The charge's images are screened by the electrons' permittivity, which r²SCAN gives, for independent particles and at zero frequency, as:

```
  frequency dependent      REAL DIELECTRIC FUNCTION (independent particle, no local field effects) density-density
     E(ev)        X           Y           Z
  ------------------------------------------------
    0.000000    4.440319    4.486809    4.556948
```

Only the diagonal is shown and used.

With it, Ewald's sum for a point charge in this supercell gives 0.337 eV, which the images have taken off the hole's energy and is added back.

A hole in O1's 1s shell, on a 3×2×2 mesh. The settings with the hole are below, and then the last cycles without it and with it.

```
ENCUT = 450
LREAL = Auto
NBANDS = 486
ISMEAR = 0
SIGMA = 0.03
METAGGA = R2SCAN
ICORELEVEL = 2
CLNT = 1
CLN = 1
CLL = 0
CLZ = 1
NELECT = 936.0

       N       E                     dE             d eps       ncg     rms          rms(c)
DAV:   7    -0.154655179524E+04   -0.37557E-04   -0.37463E-03  9180   0.129E-01    0.106E-01
DAV:   8    -0.154655173440E+04    0.60834E-04   -0.49276E-04  6360   0.641E-02
   1 F= -.15465517E+04 E0= -.15465517E+04  d E =-.326050E-11
the core state eigenenergies are
   1-  1s   -516.0173

       N       E                     dE             d eps       ncg     rms          rms(c)
DAV:  17    -0.167668792418E+04   -0.14628E-03   -0.18055E-03  9070   0.125E-01    0.680E-02
DAV:  18    -0.167668794352E+04   -0.19335E-04   -0.17127E-04  4830   0.575E-02
   1 F= -.16766879E+04 E0= -.16766879E+04  d E =-.376546E-18
```

VASP's list of core levels for the supercell without the hole has it at -516.0173 eV. So the hole adds (-1676.688) − (-1546.552) + (-516.017) + 0.337 = -645.817 eV to the level's depth.

A hole in O2's 1s shell, on a 3×2×2 mesh. The settings with the hole are below, and then the last cycles without it and with it.

```
ENCUT = 450
LREAL = Auto
NBANDS = 486
ISMEAR = 0
SIGMA = 0.03
METAGGA = R2SCAN
ICORELEVEL = 2
CLNT = 1
CLN = 1
CLL = 0
CLZ = 1
NELECT = 936.0

       N       E                     dE             d eps       ncg     rms          rms(c)
DAV:   7    -0.154655180435E+04   -0.20868E-04   -0.33563E-03  9170   0.133E-01    0.107E-01
DAV:   8    -0.154655175450E+04    0.49851E-04   -0.53447E-04  6430   0.686E-02
   1 F= -.15465518E+04 E0= -.15465518E+04  d E =-.426697E-11
the core state eigenenergies are
   1-  1s   -515.5227

       N       E                     dE             d eps       ncg     rms          rms(c)
DAV:  16    -0.167706247568E+04    0.73787E-04   -0.23661E-03 10600   0.189E-01    0.988E-02
DAV:  17    -0.167706247634E+04   -0.65759E-06   -0.63866E-04  7460   0.802E-02
   1 F= -.16770625E+04 E0= -.16770625E+04  d E =-.206298E-24
```

VASP's list of core levels for the supercell without the hole has it at -515.5227 eV. So the hole adds (-1677.062) − (-1546.552) + (-515.523) + 0.337 = -645.697 eV to the level's depth.

A hole in O4's 1s shell, on a 3×2×2 mesh. The settings with the hole are below, and then the last cycles without it and with it.

```
ENCUT = 450
LREAL = Auto
NBANDS = 486
ISMEAR = 0
SIGMA = 0.03
METAGGA = R2SCAN
ICORELEVEL = 2
CLNT = 1
CLN = 1
CLL = 0
CLZ = 1
NELECT = 936.0

       N       E                     dE             d eps       ncg     rms          rms(c)
DAV:   7    -0.154654936008E+04   -0.21563E-04   -0.32326E-03  9200   0.133E-01    0.101E-01
DAV:   8    -0.154654930967E+04    0.50417E-04   -0.50655E-04  6370   0.696E-02
   1 F= -.15465493E+04 E0= -.15465493E+04  d E =-.559537E-15
the core state eigenenergies are
   1-  1s   -514.7394

       N       E                     dE             d eps       ncg     rms          rms(c)
DAV:  16    -0.167748943663E+04    0.20445E-04   -0.21358E-03 10180   0.121E-01    0.938E-02
DAV:  17    -0.167748934249E+04    0.94138E-04   -0.48386E-04  6790   0.902E-02
   1 F= -.16774893E+04 E0= -.16774893E+04  d E =-.173306E-20
```

VASP's list of core levels for the supercell without the hole has it at -514.7394 eV. So the hole adds (-1677.489) − (-1546.549) + (-514.739) + 0.337 = -645.343 eV to the level's depth.

A hole in O5's 1s shell, on a 3×2×2 mesh. The settings with the hole are below, and then the last cycles without it and with it.

```
ENCUT = 450
LREAL = Auto
NBANDS = 486
ISMEAR = 0
SIGMA = 0.03
METAGGA = R2SCAN
ICORELEVEL = 2
CLNT = 1
CLN = 1
CLL = 0
CLZ = 1
NELECT = 936.0

       N       E                     dE             d eps       ncg     rms          rms(c)
DAV:   7    -0.154654881773E+04    0.27686E-05   -0.35660E-03  9160   0.128E-01    0.105E-01
DAV:   8    -0.154654876140E+04    0.56326E-04   -0.51790E-04  6510   0.654E-02
   1 F= -.15465488E+04 E0= -.15465488E+04  d E =-.471963E-12
the core state eigenenergies are
   1-  1s   -515.4330

       N       E                     dE             d eps       ncg     rms          rms(c)
DAV:  15    -0.167639391069E+04    0.31362E-04   -0.17447E-03  8970   0.123E-01    0.109E-01
DAV:  16    -0.167639387745E+04    0.33234E-04   -0.74448E-04  8040   0.704E-02
   1 F= -.16763939E+04 E0= -.16763939E+04  d E =-.338086E-18
```

VASP's list of core levels for the supercell without the hole has it at -515.4330 eV. So the hole adds (-1676.394) − (-1546.549) + (-515.433) + 0.337 = -644.941 eV to the level's depth.

A hole in Mg1's 2p shell, on a 3×2×2 mesh. The settings with the hole are below, and then the last cycles without it and with it.

```
ENCUT = 450
LREAL = Auto
NBANDS = 486
ISMEAR = 0
SIGMA = 0.03
METAGGA = R2SCAN
ICORELEVEL = 2
CLNT = 2
CLN = 2
CLL = 1
CLZ = 1
NELECT = 936.0

       N       E                     dE             d eps       ncg     rms          rms(c)
DAV:   7    -0.154657392677E+04    0.74102E-05   -0.34020E-03  9064   0.139E-01    0.106E-01
DAV:   8    -0.154657387412E+04    0.52647E-04   -0.56032E-04  6576   0.759E-02
   1 F= -.15465739E+04 E0= -.15465739E+04  d E =-.534346E-27
the core state eigenenergies are
  61-  1s  -1272.7211  2s    -77.2045  2p    -43.3304

       N       E                     dE             d eps       ncg     rms          rms(c)
DAV:  32    -0.154063725591E+04   -0.33460E-02   -0.33055E-02  8128   0.249E-01    0.110E-01
DAV:  33    -0.154063720898E+04    0.46934E-04   -0.37153E-04  6264   0.313E-02
   1 F= -.15406372E+04 E0= -.15406372E+04  d E =-.319549E-14
```

VASP's list of core levels for the supercell without the hole has it at -43.3304 eV. So the hole adds (-1540.637) − (-1546.574) + (-43.330) + 0.337 = -37.057 eV to the level's depth.

A hole in Zn1's 2p shell, on a 3×2×2 mesh. The settings with the hole are below, and then the last cycles without it and with it.

```
ENCUT = 450
LREAL = Auto
NBANDS = 486
ISMEAR = 0
SIGMA = 0.03
METAGGA = R2SCAN
ICORELEVEL = 2
CLNT = 3
CLN = 2
CLL = 1
CLZ = 1
NELECT = 936.0

       N       E                     dE             d eps       ncg     rms          rms(c)
DAV:   7    -0.154658545154E+04   -0.48243E-04   -0.30535E-03  9304   0.159E-01    0.114E-01
DAV:   8    -0.154658544190E+04    0.96421E-05   -0.59625E-04  6880   0.934E-02
   1 F= -.15465854E+04 E0= -.15465854E+04  d E =-.391540E-27
the core state eigenenergies are
  73-  1s  -9580.7119  2s  -1170.8164  2p  -1017.7299  3s   -129.8463  3p    -83.2553

       N       E                     dE             d eps       ncg     rms          rms(c)
DAV:  18    -0.186225216668E+04    0.95334E-04   -0.15489E-03  9472   0.149E-01    0.525E-02
DAV:  19    -0.186225213031E+04    0.36362E-04   -0.80994E-04  8072   0.107E-01
   1 F= -.18622521E+04 E0= -.18622521E+04  d E =-.587664E-12
```

VASP's list of core levels for the supercell without the hole has it at -1017.7299 eV. So the hole adds (-1862.252) − (-1546.585) + (-1017.730) + 0.337 = -1333.060 eV to the level's depth.

A hole in Cd1's 3d shell, on a 3×2×2 mesh. The settings with the hole are below, and then the last cycles without it and with it.

```
ENCUT = 450
LREAL = Auto
NBANDS = 486
ISMEAR = 0
SIGMA = 0.03
METAGGA = R2SCAN
ICORELEVEL = 2
CLNT = 4
CLN = 3
CLL = 2
CLZ = 1
NELECT = 936.0

       N       E                     dE             d eps       ncg     rms          rms(c)
DAV:   8    -0.154666075703E+04   -0.15490E-03   -0.21936E-03  8424   0.148E-01    0.102E-01
DAV:   9    -0.154666070679E+04    0.50243E-04   -0.52623E-04  5960   0.962E-02
   1 F= -.15466607E+04 E0= -.15466607E+04  d E =-.336942E-26
the core state eigenenergies are
  85-  1s -26624.6153  2s  -3970.2371  2p  -3567.6459  3s   -744.4964  3p   -611.1958
       3d   -402.5501  4s   -105.4938  4p    -65.9193

       N       E                     dE             d eps       ncg     rms          rms(c)
DAV:  16    -0.173870373575E+04    0.10354E-03   -0.36511E-03 11168   0.226E-01    0.831E-02
DAV:  17    -0.173870376419E+04   -0.28441E-04   -0.11384E-03  7904   0.108E-01
   1 F= -.17387038E+04 E0= -.17387038E+04  d E =-.299922E-27
```

VASP's list of core levels for the supercell without the hole has it at -402.5501 eV. So the hole adds (-1738.704) − (-1546.661) + (-402.550) + 0.337 = -594.256 eV to the level's depth.

A hole in Cd2's 3d shell, on a 3×2×2 mesh. The settings with the hole are below, and then the last cycles without it and with it.

```
ENCUT = 450
LREAL = Auto
NBANDS = 486
ISMEAR = 0
SIGMA = 0.03
METAGGA = R2SCAN
ICORELEVEL = 2
CLNT = 4
CLN = 3
CLL = 2
CLZ = 1
NELECT = 936.0

       N       E                     dE             d eps       ncg     rms          rms(c)
DAV:   8    -0.154665628977E+04   -0.16224E-03   -0.22253E-03  8416   0.152E-01    0.101E-01
DAV:   9    -0.154665624457E+04    0.45202E-04   -0.59128E-04  5936   0.969E-02
   1 F= -.15466562E+04 E0= -.15466562E+04  d E =-.271235E-26
the core state eigenenergies are
  85-  1s -26624.2712  2s  -3969.8832  2p  -3567.2911  3s   -744.1668  3p   -610.8660
       3d   -402.2172  4s   -105.2193  4p    -65.6545

       N       E                     dE             d eps       ncg     rms          rms(c)
DAV:  16    -0.173889059737E+04    0.12587E-04   -0.14233E-03  9224   0.201E-01    0.592E-02
DAV:  17    -0.173889070540E+04   -0.10803E-03   -0.86576E-04  6648   0.660E-02
   1 F= -.17388907E+04 E0= -.17388907E+04  d E =-.357269E-26
```

VASP's list of core levels for the supercell without the hole has it at -402.2172 eV. So the hole adds (-1738.891) − (-1546.656) + (-402.217) + 0.337 = -594.115 eV to the level's depth.

A hole in Ba1's 3d shell, on a 3×2×2 mesh. The settings with the hole are below, and then the last cycles without it and with it.

```
ENCUT = 450
LREAL = Auto
NBANDS = 486
ISMEAR = 0
SIGMA = 0.03
METAGGA = R2SCAN
ICORELEVEL = 2
CLNT = 5
CLN = 3
CLL = 2
CLZ = 1
NELECT = 936.0

       N       E                     dE             d eps       ncg     rms          rms(c)
DAV:   8    -0.154807274870E+04   -0.41153E-04   -0.13625E-03  7760   0.134E-01    0.877E-02
DAV:   9    -0.154807270538E+04    0.43327E-04   -0.49713E-04  6224   0.866E-02
   1 F= -.15480727E+04 E0= -.15480727E+04  d E =-.204217E-24
the core state eigenenergies are
 109-  1s -37376.2182  2s  -5928.6330  2p  -5322.0844  3s  -1255.8979  3p  -1060.2805
       3d   -776.5467  4s   -244.0473  4p   -180.3428  4d    -87.3226

       N       E                     dE             d eps       ncg     rms          rms(c)
DAV:  36    -0.157945351286E+04   -0.24293E-03   -0.33567E-05  4448   0.211E-02    0.488E-01
DAV:  37    -0.157945355390E+04   -0.41038E-04   -0.19047E-05  4168   0.103E-02
   1 F= -.15794536E+04 E0= -.15794536E+04  d E =-.147741E-22
```

VASP's list of core levels for the supercell without the hole has it at -776.5467 eV. So the hole adds (-1579.454) − (-1548.073) + (-776.547) + 0.337 = -807.591 eV to the level's depth.

| Site | Depth (eV) | Hole taken from | What it adds (eV) | Sum (eV) |
| --- | --- | --- | --- | --- |
| O1 | 517.759 | O1 | -645.817 | -128.058 |
| O2 | 517.278 | O2 | -645.697 | -128.419 |
| O3 | 517.072 | O5 | -644.941 | -127.869 |
| O4 | 516.494 | O4 | -645.343 | -128.848 |
| O5 | 517.150 | O5 | -644.941 | -127.791 |
| Mg1 | 45.176 | Mg1 | -37.057 | 8.119 |
| Zn1 | 1019.561 | Zn1 | -1333.060 | -313.499 |
| Cd1 | 404.433 | Cd1 | -594.256 | -189.823 |
| Cd2 | 404.104 | Cd2 | -594.115 | -190.011 |
| Ba1 | 778.457 | Ba1 | -807.591 | -29.134 |

### BaMgZnCd2O5, polymorph F1, ordering F1-18

Within 0.02 Å its space group is P1, and its cell of 40 atoms has these vectors in Å, which fix x, y and z: a₁ = (5.6497, 0.0045, 0.0012); a₂ = (-1.4288, 5.4662, -0.0009); a₃ = (-1.0552, -1.3690, 17.4453). Each atom's number in VASP's tables for this cell (a supercell has its own), its site and its fractional coordinates are:

(This output is printed above, under “Field gradients at the nuclei of BaMgZnCd2O5, polymorph F1”.)

(This table is printed above, under “Field gradients at the nuclei of BaMgZnCd2O5, polymorph F1”.)

The ground state in r²SCAN, on a 4×4×2 mesh, where the highest filled level is at 4.4899 and the lowest empty one at 5.4997 eV. Its core levels, by atom, are:

```
       N       E                     dE             d eps       ncg     rms          rms(c)
DAV:  10    -0.522404142461E+03    0.56762E-05   -0.78194E-06  5912   0.355E-02
   1 F= -.52240414E+03 E0= -.52240414E+03  d E =-.105491E-22

the core state eigenenergies are
   1-  1s   -513.4135
   2-  1s   -512.9448
   3-  1s   -512.9348
   4-  1s   -513.4094
   5-  1s   -512.6994
   6-  1s   -512.3761
   7-  1s   -512.9189
   8-  1s   -512.7415
   9-  1s   -512.4130
  10-  1s   -512.2228
  11-  1s   -513.4159
  12-  1s   -512.9610
  13-  1s   -512.9414
  14-  1s   -513.4139
  15-  1s   -512.6902
  16-  1s   -512.0964
  17-  1s   -512.9182
  18-  1s   -512.7393
  19-  1s   -512.1291
  20-  1s   -512.0644
  21-  1s  -1270.2583  2s    -74.7498  2p    -40.8756
  22-  1s  -1270.1206  2s    -74.5921  2p    -40.7179
  23-  1s  -1270.2584  2s    -74.7496  2p    -40.8755
  24-  1s  -1270.1270  2s    -74.5972  2p    -40.7229
  25-  1s  -9578.0644  2s  -1168.1703  2p  -1015.0825  3s   -127.2296  3p    -80.6386
  26-  1s  -9578.1508  2s  -1168.2624  2p  -1015.1740  3s   -127.3263  3p    -80.7359
  27-  1s  -9578.1230  2s  -1168.2290  2p  -1015.1413  3s   -127.2816  3p    -80.6901
  28-  1s  -9578.1521  2s  -1168.2635  2p  -1015.1752  3s   -127.3265  3p    -80.7362
  29-  1s -26622.2062  2s  -3967.8271  2p  -3565.2359  3s   -742.0864  3p   -608.7858
       3d   -400.1401  4s   -103.0841  4p    -63.5096
  30-  1s -26621.8178  2s  -3967.4305  2p  -3564.8384  3s   -741.7146  3p   -608.4139
       3d   -399.7651  4s   -102.7681  4p    -63.2034
  31-  1s -26621.8160  2s  -3967.4289  2p  -3564.8367  3s   -741.7127  3p   -608.4120
       3d   -399.7632  4s   -102.7657  4p    -63.2010
  32-  1s -26622.1799  2s  -3967.8009  2p  -3565.2097  3s   -742.0606  3p   -608.7600
       3d   -400.1143  4s   -103.0594  4p    -63.4850
  33-  1s -26622.1707  2s  -3967.7917  2p  -3565.2005  3s   -742.0501  3p   -608.7495
       3d   -400.1039  4s   -103.0460  4p    -63.4711
  34-  1s -26621.7831  2s  -3967.3959  2p  -3564.8036  3s   -741.6816  3p   -608.3808
       3d   -399.7319  4s   -102.7384  4p    -63.1742
  35-  1s -26621.7791  2s  -3967.3919  2p  -3564.7997  3s   -741.6775  3p   -608.3767
       3d   -399.7278  4s   -102.7340  4p    -63.1698
  36-  1s -26622.1487  2s  -3967.7697  2p  -3565.1786  3s   -742.0284  3p   -608.7278
       3d   -400.0821  4s   -103.0248  4p    -63.4500
  37-  1s -37373.7077  2s  -5926.1232  2p  -5319.5746  3s  -1253.3890  3p  -1057.7716
       3d   -774.0377  4s   -241.5398  4p   -177.8355  4d    -84.8158
  38-  1s -37373.7363  2s  -5926.1520  2p  -5319.6033  3s  -1253.4179  3p  -1057.8006
       3d   -774.0666  4s   -241.5689  4p   -177.8646  4d    -84.8449
  39-  1s -37373.7037  2s  -5926.1194  2p  -5319.5707  3s  -1253.3852  3p  -1057.7678
       3d   -774.0339  4s   -241.5362  4p   -177.8319  4d    -84.8122
  40-  1s -37373.7327  2s  -5926.1484  2p  -5319.5998  3s  -1253.4144  3p  -1057.7971
       3d   -774.0631  4s   -241.5655  4p   -177.8613  4d    -84.8415
```

The ground state in LAK, on a 4×4×2 mesh, where the highest filled level is at 4.7147 and the lowest empty one at 5.9479 eV. Its core levels, by atom, are:

```
       N       E                     dE             d eps       ncg     rms          rms(c)
DAV:  13     0.261700999776E+03    0.44459E-06   -0.27155E-06  5280   0.214E-02
   1 F= 0.26170100E+03 E0= 0.26170100E+03  d E =-.422562E-18

the core state eigenenergies are
   1-  1s   -513.6734
   2-  1s   -513.2139
   3-  1s   -513.2022
   4-  1s   -513.6687
   5-  1s   -512.9898
   6-  1s   -512.6892
   7-  1s   -513.2655
   8-  1s   -513.0828
   9-  1s   -512.7263
  10-  1s   -512.5833
  11-  1s   -513.6755
  12-  1s   -513.2313
  13-  1s   -513.2092
  14-  1s   -513.6732
  15-  1s   -512.9850
  16-  1s   -512.4233
  17-  1s   -513.2656
  18-  1s   -513.0813
  19-  1s   -512.4571
  20-  1s   -512.4309
  21-  1s  -1271.9131  2s    -76.3035  2p    -41.9976
  22-  1s  -1271.7559  2s    -76.1282  2p    -41.8221
  23-  1s  -1271.9130  2s    -76.3033  2p    -41.9974
  24-  1s  -1271.7609  2s    -76.1303  2p    -41.8241
  25-  1s  -9589.6026  2s  -1173.5311  2p  -1021.1599  3s   -129.6752  3p    -82.7181
  26-  1s  -9589.6607  2s  -1173.5941  2p  -1021.2224  3s   -129.7496  3p    -82.7937
  27-  1s  -9589.6570  2s  -1173.5846  2p  -1021.2138  3s   -129.7206  3p    -82.7629
  28-  1s  -9589.6625  2s  -1173.5956  2p  -1021.2240  3s   -129.7499  3p    -82.7939
  29-  1s -26642.9601  2s  -3979.0650  2p  -3577.4811  3s   -746.2867  3p   -613.0203
       3d   -404.7062  4s   -104.6183  4p    -64.9536
  30-  1s -26642.5878  2s  -3978.6852  2p  -3577.1002  3s   -745.9279  3p   -612.6615
       3d   -404.3451  4s   -104.3106  4p    -64.6551
  31-  1s -26642.5856  2s  -3978.6831  2p  -3577.0981  3s   -745.9255  3p   -612.6591
       3d   -404.3427  4s   -104.3075  4p    -64.6518
  32-  1s -26642.9326  2s  -3979.0375  2p  -3577.4536  3s   -746.2595  3p   -612.9932
       3d   -404.6790  4s   -104.5918  4p    -64.9272
  33-  1s -26642.9262  2s  -3979.0309  2p  -3577.4471  3s   -746.2515  3p   -612.9852
       3d   -404.6711  4s   -104.5809  4p    -64.9158
  34-  1s -26642.5489  2s  -3978.6465  2p  -3577.0614  3s   -745.8913  3p   -612.6249
       3d   -404.3082  4s   -104.2785  4p    -64.6236
  35-  1s -26642.5442  2s  -3978.6419  2p  -3577.0568  3s   -745.8865  3p   -612.6201
       3d   -404.3034  4s   -104.2732  4p    -64.6182
  36-  1s -26642.9032  2s  -3979.0078  2p  -3577.4241  3s   -746.2285  3p   -612.9621
       3d   -404.6481  4s   -104.5577  4p    -64.8927
  37-  1s -37399.7190  2s  -5941.0152  2p  -5335.6727  3s  -1259.2766  3p  -1063.8886
       3d   -781.0657  4s   -244.6576  4p   -180.8447  4d    -87.3619
  38-  1s -37399.7527  2s  -5941.0488  2p  -5335.7063  3s  -1259.3101  3p  -1063.9220
       3d   -781.0991  4s   -244.6907  4p   -180.8777  4d    -87.3947
  39-  1s -37399.7150  2s  -5941.0112  2p  -5335.6687  3s  -1259.2727  3p  -1063.8846
       3d   -781.0617  4s   -244.6538  4p   -180.8409  4d    -87.3581
  40-  1s -37399.7489  2s  -5941.0451  2p  -5335.7026  3s  -1259.3064  3p  -1063.9184
       3d   -781.0955  4s   -244.6872  4p   -180.8742  4d    -87.3913
```

A level's depth is the highest filled level less its own energy:

| Site | Shell | Depth in r²SCAN (eV) | Depth in LAK (eV) |
| --- | --- | --- | --- |
| O1 | 1s | 517.903 | 518.388 |
| O2 | 1s | 517.435 | 517.929 |
| O3 | 1s | 517.425 | 517.917 |
| O4 | 1s | 517.899 | 518.383 |
| O5 | 1s | 517.189 | 517.704 |
| O6 | 1s | 516.866 | 517.404 |
| O7 | 1s | 517.409 | 517.980 |
| O8 | 1s | 517.231 | 517.798 |
| O9 | 1s | 516.903 | 517.441 |
| O10 | 1s | 516.713 | 517.298 |
| O11 | 1s | 517.906 | 518.390 |
| O12 | 1s | 517.451 | 517.946 |
| O13 | 1s | 517.431 | 517.924 |
| O14 | 1s | 517.904 | 518.388 |
| O15 | 1s | 517.180 | 517.700 |
| O16 | 1s | 516.586 | 517.138 |
| O17 | 1s | 517.408 | 517.980 |
| O18 | 1s | 517.229 | 517.796 |
| O19 | 1s | 516.619 | 517.172 |
| O20 | 1s | 516.554 | 517.146 |
| Mg1 | 2p | 45.365 | 46.712 |
| Mg2 | 2p | 45.208 | 46.537 |
| Mg3 | 2p | 45.365 | 46.712 |
| Mg4 | 2p | 45.213 | 46.539 |
| Zn1 | 2p | 1019.572 | 1025.875 |
| Zn2 | 2p | 1019.664 | 1025.937 |
| Zn3 | 2p | 1019.631 | 1025.928 |
| Zn4 | 2p | 1019.665 | 1025.939 |
| Cd1 | 3d | 404.630 | 409.421 |
| Cd2 | 3d | 404.255 | 409.060 |
| Cd3 | 3d | 404.253 | 409.057 |
| Cd4 | 3d | 404.604 | 409.394 |
| Cd5 | 3d | 404.594 | 409.386 |
| Cd6 | 3d | 404.222 | 409.023 |
| Cd7 | 3d | 404.218 | 409.018 |
| Cd8 | 3d | 404.572 | 409.363 |
| Ba1 | 3d | 778.528 | 785.780 |
| Ba2 | 3d | 778.557 | 785.814 |
| Ba3 | 3d | 778.524 | 785.776 |
| Ba4 | 3d | 778.553 | 785.810 |

Its holes are made in a supercell of 120 atoms, in which a hole's images lie at least 8.9 Å away. The electron leaves the cell, whose charge a uniform background cancels.

The charge's images are screened by the electrons' permittivity, which r²SCAN gives, for independent particles and at zero frequency, as:

```
  frequency dependent      REAL DIELECTRIC FUNCTION (independent particle, no local field effects) density-density
     E(ev)        X           Y           Z
  ------------------------------------------------
    0.000000    4.521688    4.483655    4.591967
```

Only the diagonal is shown and used.

With it, Ewald's sum for a point charge in this supercell gives 0.331 eV, which the images have taken off the hole's energy and is added back.

A hole in O9's 1s shell, on a 3×2×2 mesh. The settings with the hole are below, and then the last cycles without it and with it.

```
ENCUT = 450
LREAL = Auto
NBANDS = 486
ISMEAR = 0
SIGMA = 0.03
METAGGA = R2SCAN
ICORELEVEL = 2
CLNT = 1
CLN = 1
CLL = 0
CLZ = 1
NELECT = 936.0

       N       E                     dE             d eps       ncg     rms          rms(c)
DAV:   8    -0.154635079798E+04    0.52499E-04   -0.13393E-03  8590   0.108E-01    0.622E-02
DAV:   9    -0.154635081682E+04   -0.18838E-04   -0.42067E-04  6170   0.555E-02
   1 F= -.15463508E+04 E0= -.15463508E+04  d E =-.158553E-17
the core state eigenenergies are
   1-  1s   -515.0372

       N       E                     dE             d eps       ncg     rms          rms(c)
DAV:  17    -0.167708581425E+04   -0.40752E-04   -0.14819E-03  8990   0.104E-01    0.715E-02
DAV:  18    -0.167708576443E+04    0.49825E-04   -0.25362E-04  5130   0.715E-02
   1 F= -.16770858E+04 E0= -.16770858E+04  d E =-.499093E-20
```

VASP's list of core levels for the supercell without the hole has it at -515.0372 eV. So the hole adds (-1677.086) − (-1546.351) + (-515.037) + 0.331 = -645.441 eV to the level's depth.

A hole in O11's 1s shell, on a 3×2×2 mesh. The settings with the hole are below, and then the last cycles without it and with it.

```
ENCUT = 450
LREAL = Auto
NBANDS = 486
ISMEAR = 0
SIGMA = 0.03
METAGGA = R2SCAN
ICORELEVEL = 2
CLNT = 1
CLN = 1
CLL = 0
CLZ = 1
NELECT = 936.0

       N       E                     dE             d eps       ncg     rms          rms(c)
DAV:   8    -0.154635462171E+04    0.52260E-04   -0.13319E-03  8510   0.108E-01    0.645E-02
DAV:   9    -0.154635463281E+04   -0.11103E-04   -0.38541E-04  5800   0.593E-02
   1 F= -.15463546E+04 E0= -.15463546E+04  d E =-.550349E-16
the core state eigenenergies are
   1-  1s   -516.0433

       N       E                     dE             d eps       ncg     rms          rms(c)
DAV:  17    -0.167646406118E+04    0.32111E-04   -0.15919E-03  9500   0.130E-01    0.117E-01
DAV:  18    -0.167646404989E+04    0.11283E-04   -0.64290E-04  6830   0.681E-02
   1 F= -.16764640E+04 E0= -.16764640E+04  d E =-.963876E-11
```

VASP's list of core levels for the supercell without the hole has it at -516.0433 eV. So the hole adds (-1676.464) − (-1546.355) + (-516.043) + 0.331 = -645.822 eV to the level's depth.

A hole in O17's 1s shell, on a 3×2×2 mesh. The settings with the hole are below, and then the last cycles without it and with it.

```
ENCUT = 450
LREAL = Auto
NBANDS = 486
ISMEAR = 0
SIGMA = 0.03
METAGGA = R2SCAN
ICORELEVEL = 2
CLNT = 1
CLN = 1
CLL = 0
CLZ = 1
NELECT = 936.0

       N       E                     dE             d eps       ncg     rms          rms(c)
DAV:   8    -0.154635009247E+04    0.49466E-04   -0.13625E-03  8500   0.107E-01    0.680E-02
DAV:   9    -0.154635009474E+04   -0.22725E-05   -0.30644E-04  5230   0.618E-02
   1 F= -.15463501E+04 E0= -.15463501E+04  d E =-.352818E-17
the core state eigenenergies are
   1-  1s   -515.5714

       N       E                     dE             d eps       ncg     rms          rms(c)
DAV:  15    -0.167601696090E+04   -0.24033E-03   -0.29002E-03  8260   0.152E-01    0.115E-01
DAV:  16    -0.167601690898E+04    0.51921E-04   -0.33467E-04  5710   0.866E-02
   1 F= -.16760169E+04 E0= -.16760169E+04  d E =-.641830E-11
```

VASP's list of core levels for the supercell without the hole has it at -515.5714 eV. So the hole adds (-1676.017) − (-1546.350) + (-515.571) + 0.331 = -644.907 eV to the level's depth.

A hole in O20's 1s shell, on a 3×2×2 mesh. The settings with the hole are below, and then the last cycles without it and with it.

```
ENCUT = 450
LREAL = Auto
NBANDS = 486
ISMEAR = 0
SIGMA = 0.03
METAGGA = R2SCAN
ICORELEVEL = 2
CLNT = 1
CLN = 1
CLL = 0
CLZ = 1
NELECT = 936.0

       N       E                     dE             d eps       ncg     rms          rms(c)
DAV:   8    -0.154635217698E+04    0.49075E-04   -0.13372E-03  8560   0.107E-01    0.659E-02
DAV:   9    -0.154635218608E+04   -0.91028E-05   -0.36385E-04  5790   0.583E-02
   1 F= -.15463522E+04 E0= -.15463522E+04  d E =-.979832E-17
the core state eigenenergies are
   1-  1s   -514.6989

       N       E                     dE             d eps       ncg     rms          rms(c)
DAV:  18    -0.167682652830E+04    0.26309E-03   -0.32101E-03  9640   0.159E-01    0.715E-02
DAV:  19    -0.167682653044E+04   -0.21398E-05   -0.29311E-04  5550   0.637E-02
   1 F= -.16768265E+04 E0= -.16768265E+04  d E =-.146825E-24
```

VASP's list of core levels for the supercell without the hole has it at -514.6989 eV. So the hole adds (-1676.827) − (-1546.352) + (-514.699) + 0.331 = -644.842 eV to the level's depth.

A hole in Mg1's 2p shell, on a 3×2×2 mesh. The settings with the hole are below, and then the last cycles without it and with it.

```
ENCUT = 450
LREAL = Auto
NBANDS = 486
ISMEAR = 0
SIGMA = 0.03
METAGGA = R2SCAN
ICORELEVEL = 2
CLNT = 2
CLN = 2
CLL = 1
CLZ = 1
NELECT = 936.0

       N       E                     dE             d eps       ncg     rms          rms(c)
DAV:   7    -0.154637616570E+04   -0.17912E-03   -0.51058E-03  9568   0.215E-01    0.154E-01
DAV:   8    -0.154637612463E+04    0.41064E-04   -0.11698E-03  8176   0.921E-02
   1 F= -.15463761E+04 E0= -.15463761E+04  d E =-.113804E-14
the core state eigenenergies are
  61-  1s  -1272.7813  2s    -77.2754  2p    -43.4013

       N       E                     dE             d eps       ncg     rms          rms(c)
DAV:  54    -0.154030954457E+04    0.12839E-03   -0.94750E-05  4944   0.120E-02    0.117E-01
DAV:  55    -0.154030944298E+04    0.10158E-03   -0.12382E-05  4136   0.534E-03
   1 F= -.15403094E+04 E0= -.15403094E+04  d E =-.572649E-14
```

VASP's list of core levels for the supercell without the hole has it at -43.4013 eV. So the hole adds (-1540.309) − (-1546.376) + (-43.401) + 0.331 = -37.004 eV to the level's depth.

A hole in Mg2's 2p shell, on a 3×2×2 mesh. The settings with the hole are below, and then the last cycles without it and with it.

```
ENCUT = 450
LREAL = Auto
NBANDS = 486
ISMEAR = 0
SIGMA = 0.03
METAGGA = R2SCAN
ICORELEVEL = 2
CLNT = 2
CLN = 2
CLL = 1
CLZ = 1
NELECT = 936.0

       N       E                     dE             d eps       ncg     rms          rms(c)
DAV:   7    -0.154637635792E+04   -0.17096E-03   -0.51467E-03  9552   0.213E-01    0.154E-01
DAV:   8    -0.154637631482E+04    0.43101E-04   -0.11693E-03  8272   0.934E-02
   1 F= -.15463763E+04 E0= -.15463763E+04  d E =-.933925E-16
the core state eigenenergies are
  61-  1s  -1272.6398  2s    -77.1151  2p    -43.2409

       N       E                     dE             d eps       ncg     rms          rms(c)
DAV:  53    -0.154053908208E+04    0.11694E-03   -0.92343E-03  9040   0.151E-01    0.493E-02
DAV:  54    -0.154053908241E+04   -0.33059E-06   -0.33518E-04  6064   0.356E-02
   1 F= -.15405391E+04 E0= -.15405391E+04  d E =-.322232E-18
```

VASP's list of core levels for the supercell without the hole has it at -43.2409 eV. So the hole adds (-1540.539) − (-1546.376) + (-43.241) + 0.331 = -37.073 eV to the level's depth.

A hole in Zn3's 2p shell, on a 3×2×2 mesh. The settings with the hole are below, and then the last cycles without it and with it.

```
ENCUT = 450
LREAL = Auto
NBANDS = 486
ISMEAR = 0
SIGMA = 0.03
METAGGA = R2SCAN
ICORELEVEL = 2
CLNT = 3
CLN = 2
CLL = 1
CLZ = 1
NELECT = 936.0

       N       E                     dE             d eps       ncg     rms          rms(c)
DAV:   7    -0.154638519542E+04   -0.18749E-03   -0.74780E-03 10712   0.239E-01    0.170E-01
DAV:   8    -0.154638528990E+04   -0.94480E-04   -0.10783E-03  7960   0.984E-02
   1 F= -.15463853E+04 E0= -.15463853E+04  d E =-.899994E-14
the core state eigenenergies are
  73-  1s  -9580.6625  2s  -1170.7623  2p  -1017.6763  3s   -129.7808  3p    -83.1884

       N       E                     dE             d eps       ncg     rms          rms(c)
DAV:  16    -0.186214843818E+04    0.14735E-03   -0.31081E-03 10688   0.171E-01    0.760E-02
DAV:  17    -0.186214840858E+04    0.29603E-04   -0.11183E-03  8208   0.145E-01
   1 F= -.18621484E+04 E0= -.18621484E+04  d E =-.147955E-18
```

VASP's list of core levels for the supercell without the hole has it at -1017.6763 eV. So the hole adds (-1862.148) − (-1546.385) + (-1017.676) + 0.331 = -1333.108 eV to the level's depth.

A hole in Zn4's 2p shell, on a 3×2×2 mesh. The settings with the hole are below, and then the last cycles without it and with it.

```
ENCUT = 450
LREAL = Auto
NBANDS = 486
ISMEAR = 0
SIGMA = 0.03
METAGGA = R2SCAN
ICORELEVEL = 2
CLNT = 3
CLN = 2
CLL = 1
CLZ = 1
NELECT = 936.0

       N       E                     dE             d eps       ncg     rms          rms(c)
DAV:   8    -0.154638766757E+04   -0.99356E-04   -0.13083E-03  9240   0.120E-01    0.105E-01
DAV:   9    -0.154638757512E+04    0.92449E-04   -0.35853E-04  5656   0.735E-02
   1 F= -.15463876E+04 E0= -.15463876E+04  d E =-.274236E-14
the core state eigenenergies are
  73-  1s  -9580.6915  2s  -1170.7960  2p  -1017.7095  3s   -129.8232  3p    -83.2320

       N       E                     dE             d eps       ncg     rms          rms(c)
DAV:  18    -0.186209796571E+04    0.11848E-04   -0.12348E-03  7240   0.110E-01    0.632E-02
DAV:  19    -0.186209794725E+04    0.18463E-04   -0.66871E-04  7664   0.703E-02
   1 F= -.18620979E+04 E0= -.18620979E+04  d E =-.271318E-11
```

VASP's list of core levels for the supercell without the hole has it at -1017.7095 eV. So the hole adds (-1862.098) − (-1546.388) + (-1017.710) + 0.331 = -1333.089 eV to the level's depth.

A hole in Cd1's 3d shell, on a 3×2×2 mesh. The settings with the hole are below, and then the last cycles without it and with it.

```
ENCUT = 450
LREAL = Auto
NBANDS = 486
ISMEAR = 0
SIGMA = 0.03
METAGGA = R2SCAN
ICORELEVEL = 2
CLNT = 4
CLN = 3
CLL = 2
CLZ = 1
NELECT = 936.0

       N       E                     dE             d eps       ncg     rms          rms(c)
DAV:   8    -0.154646468604E+04   -0.91016E-04   -0.16952E-03  7456   0.153E-01    0.115E-01
DAV:   9    -0.154646466264E+04    0.23402E-04   -0.63707E-04  6368   0.103E-01
   1 F= -.15464647E+04 E0= -.15464647E+04  d E =-.339425E-19
the core state eigenenergies are
  85-  1s -26624.6918  2s  -3970.3133  2p  -3567.7221  3s   -744.5728  3p   -611.2722
       3d   -402.6265  4s   -105.5711  4p    -65.9967

       N       E                     dE             d eps       ncg     rms          rms(c)
DAV:  14    -0.173845547800E+04   -0.75745E-03   -0.10694E-02  8096   0.230E-01    0.234E-01
DAV:  15    -0.173845540284E+04    0.75164E-04   -0.52867E-04  6448   0.108E-01
   1 F= -.17384554E+04 E0= -.17384554E+04  d E =-.545547E-16
```

VASP's list of core levels for the supercell without the hole has it at -402.6265 eV. So the hole adds (-1738.455) − (-1546.465) + (-402.627) + 0.331 = -594.286 eV to the level's depth.

A hole in Cd7's 3d shell, on a 3×2×2 mesh. The settings with the hole are below, and then the last cycles without it and with it.

```
ENCUT = 450
LREAL = Auto
NBANDS = 486
ISMEAR = 0
SIGMA = 0.03
METAGGA = R2SCAN
ICORELEVEL = 2
CLNT = 4
CLN = 3
CLL = 2
CLZ = 1
NELECT = 936.0

       N       E                     dE             d eps       ncg     rms          rms(c)
DAV:   8    -0.154646021286E+04   -0.90530E-04   -0.15927E-03  7288   0.152E-01    0.111E-01
DAV:   9    -0.154646019410E+04    0.18755E-04   -0.62956E-04  6064   0.106E-01
   1 F= -.15464602E+04 E0= -.15464602E+04  d E =-.170263E-14
the core state eigenenergies are
  85-  1s -26624.2612  2s  -3969.8744  2p  -3567.2821  3s   -744.1605  3p   -610.8597
       3d   -402.2107  4s   -105.2179  4p    -65.6538

       N       E                     dE             d eps       ncg     rms          rms(c)
DAV:  17    -0.173870092457E+04   -0.10106E-03   -0.21332E-03  9312   0.935E-02    0.600E-02
DAV:  18    -0.173870091506E+04    0.95125E-05   -0.35152E-04  5416   0.680E-02
   1 F= -.17387009E+04 E0= -.17387009E+04  d E =-.726318E-17
```

VASP's list of core levels for the supercell without the hole has it at -402.2107 eV. So the hole adds (-1738.701) − (-1546.460) + (-402.211) + 0.331 = -594.120 eV to the level's depth.

The hole in Ba1 gave nothing, since the electrons didn't settle.

A hole in Ba2's 3d shell, on a 3×2×2 mesh. The settings with the hole are below, and then the last cycles without it and with it.

```
ENCUT = 450
LREAL = Auto
NBANDS = 486
ISMEAR = 0
SIGMA = 0.03
METAGGA = R2SCAN
ICORELEVEL = 2
CLNT = 5
CLN = 3
CLL = 2
CLZ = 1
NELECT = 936.0

       N       E                     dE             d eps       ncg     rms          rms(c)
DAV:   8    -0.154787518024E+04   -0.12367E-03   -0.24563E-03  8344   0.180E-01    0.128E-01
DAV:   9    -0.154787515403E+04    0.26218E-04   -0.11542E-03  8112   0.110E-01
   1 F= -.15478752E+04 E0= -.15478752E+04  d E =-.141608E-14
the core state eigenenergies are
 109-  1s -37376.1975  2s  -5928.6128  2p  -5322.0642  3s  -1255.8785  3p  -1060.2611
       3d   -776.5272  4s   -244.0293  4p   -180.3249  4d    -87.3050

       N       E                     dE             d eps       ncg     rms          rms(c)
DAV:  37    -0.157928400868E+04    0.72754E-02   -0.10867E-03  7424   0.161E-01    0.123E+00
DAV:  38    -0.157928409182E+04   -0.83149E-04   -0.10476E-03  7200   0.518E-02
   1 F= -.15792841E+04 E0= -.15792841E+04  d E =-.215666E-14
```

VASP's list of core levels for the supercell without the hole has it at -776.5272 eV. So the hole adds (-1579.284) − (-1547.875) + (-776.527) + 0.331 = -807.605 eV to the level's depth.

| Site | Depth (eV) | Hole taken from | What it adds (eV) | Sum (eV) |
| --- | --- | --- | --- | --- |
| O1 | 517.903 | O11 | -645.822 | -127.918 |
| O2 | 517.435 | O11 | -645.822 | -128.387 |
| O3 | 517.425 | O11 | -645.822 | -128.397 |
| O4 | 517.899 | O11 | -645.822 | -127.922 |
| O5 | 517.189 | O17 | -644.907 | -127.718 |
| O6 | 516.866 | O9 | -645.441 | -128.575 |
| O7 | 517.409 | O17 | -644.907 | -127.498 |
| O8 | 517.231 | O17 | -644.907 | -127.676 |
| O9 | 516.903 | O9 | -645.441 | -128.538 |
| O10 | 516.713 | O20 | -644.842 | -128.130 |
| O11 | 517.906 | O11 | -645.822 | -127.916 |
| O12 | 517.451 | O11 | -645.822 | -128.371 |
| O13 | 517.431 | O11 | -645.822 | -128.390 |
| O14 | 517.904 | O11 | -645.822 | -127.918 |
| O15 | 517.180 | O17 | -644.907 | -127.727 |
| O16 | 516.586 | O9 | -645.441 | -128.855 |
| O17 | 517.408 | O17 | -644.907 | -127.499 |
| O18 | 517.229 | O17 | -644.907 | -127.678 |
| O19 | 516.619 | O9 | -645.441 | -128.822 |
| O20 | 516.554 | O20 | -644.842 | -128.288 |
| Mg1 | 45.365 | Mg1 | -37.004 | 8.362 |
| Mg2 | 45.208 | Mg2 | -37.073 | 8.135 |
| Mg3 | 45.365 | Mg1 | -37.004 | 8.362 |
| Mg4 | 45.213 | Mg2 | -37.073 | 8.140 |
| Zn1 | 1019.572 | Zn3 | -1333.108 | -313.536 |
| Zn2 | 1019.664 | Zn4 | -1333.089 | -313.425 |
| Zn3 | 1019.631 | Zn3 | -1333.108 | -313.477 |
| Zn4 | 1019.665 | Zn4 | -1333.089 | -313.424 |
| Cd1 | 404.630 | Cd1 | -594.286 | -189.656 |
| Cd2 | 404.255 | Cd7 | -594.120 | -189.865 |
| Cd3 | 404.253 | Cd7 | -594.120 | -189.867 |
| Cd4 | 404.604 | Cd1 | -594.286 | -189.682 |
| Cd5 | 404.594 | Cd1 | -594.286 | -189.692 |
| Cd6 | 404.222 | Cd7 | -594.120 | -189.899 |
| Cd7 | 404.218 | Cd7 | -594.120 | -189.903 |
| Cd8 | 404.572 | Cd1 | -594.286 | -189.714 |
| Ba1 | 778.528 | Ba2 | -807.605 | -29.078 |
| Ba2 | 778.557 | Ba2 | -807.605 | -29.049 |
| Ba3 | 778.524 | Ba2 | -807.605 | -29.081 |
| Ba4 | 778.553 | Ba2 | -807.605 | -29.052 |

### CdO, a competing phase

Within 0.02 Å its space group is Fm-3m, and its cell of 2 atoms has these vectors in Å, which fix x, y and z: a₁ = (0.0000, 2.3443, 2.3443); a₂ = (2.3443, 0.0000, 2.3443); a₃ = (2.3443, 2.3443, 0.0000). Each atom's number in VASP's tables for this cell (a supercell has its own), its site and its fractional coordinates are:

```
  1 O1    0.50000 0.50000 0.50000
  2 Cd1   0.00000 0.00000 0.00000
```

| Site | Atoms in the cell | Neighbours (within 1.2 times either atom's nearest, as they are or scaled by covalent radii, with no atom but hydrogen between; a cation among anions lists only those) |
| --- | --- | --- |
| O1 | 1 | 6 Cd at 2.34 Å |
| Cd1 | 1 | 6 O at 2.34 Å |

The ground state in r²SCAN, on a 9×9×9 mesh, where the highest filled level is at 4.7508 and the lowest empty one at 4.8855 eV. Its core levels, by atom, are:

```
       N       E                     dE             d eps       ncg     rms          rms(c)
DAV:   9    -0.286439414288E+02    0.56518E-07   -0.35485E-08   824   0.324E-03
   1 F= -.28643941E+02 E0= -.28643941E+02  d E =-.112001E-05

the core state eigenenergies are
   1-  1s   -512.7834
   2-  1s -26621.3653  2s  -3966.9719  2p  -3564.3803  3s   -741.2510  3p   -607.9502
       3d   -399.3017  4s   -102.2960  4p    -62.7302
```

The ground state in LAK, on a 9×9×9 mesh, where the highest filled level is at 5.0126 and the lowest empty one at 5.4484 eV. Its core levels, by atom, are:

```
       N       E                     dE             d eps       ncg     rms          rms(c)
DAV:  10     0.223408222208E+02   -0.93820E-07   -0.35453E-08   912   0.331E-03
   1 F= 0.22340822E+02 E0= 0.22340822E+02  d E =-.111471E-12

the core state eigenenergies are
   1-  1s   -512.9878
   2-  1s -26642.0929  2s  -3978.1841  2p  -3576.5998  3s   -745.4198  3p   -612.1534
       3d   -403.8374  4s   -103.7899  4p    -64.1329
```

A level's depth is the highest filled level less its own energy:

| Site | Shell | Depth in r²SCAN (eV) | Depth in LAK (eV) |
| --- | --- | --- | --- |
| O1 | 1s | 517.534 | 518.000 |
| Cd1 | 3d | 404.053 | 408.850 |

Its holes are made in a supercell of 40 atoms, in which a hole's images lie at least 8.8 Å away. The electron leaves the cell, whose charge a uniform background cancels.

With a gap under 0.15 eV its permittivity wasn't calculated, so the images aren't corrected for, and only its lines' spacings can be set against another crystal's.

A hole in O1's 1s shell, on a 3×3×3 mesh. The hole pulls an empty level down to the valence top or below it, and the gap, which is negative if an empty level of one spin lies under a filled one of the other, goes from 0.10 to 0.04 eV. Electrons flow into that level, and the charge may spread. The settings with the hole are below, and then the last cycles without it and with it.

```
ENCUT = 450
LREAL = Auto
NBANDS = 188
ISMEAR = 0
SIGMA = 0.03
METAGGA = R2SCAN
ICORELEVEL = 2
CLNT = 1
CLN = 1
CLL = 0
CLZ = 1
NELECT = 360.0

       N       E                     dE             d eps       ncg     rms          rms(c)
DAV:   6    -0.571137530064E+03    0.17398E-04   -0.92979E-04  2412   0.896E-02    0.272E-02
DAV:   7    -0.571137539699E+03   -0.96347E-05   -0.77746E-05  1368   0.412E-02
   1 F= -.57113754E+03 E0= -.57113745E+03  d E =-.173277E-03
the core state eigenenergies are
   1-  1s   -515.8717

       N       E                     dE             d eps       ncg     rms          rms(c)
DAV:  12    -0.701629526981E+03   -0.62397E-04   -0.48321E-04  2288   0.597E-02    0.359E-02
DAV:  13    -0.701629528188E+03   -0.12066E-05   -0.64186E-05  1432   0.673E-02
   1 F= -.70162953E+03 E0= -.70162862E+03  d E =-.182281E-02
```

VASP's list of core levels for the supercell without the hole has it at -515.8717 eV. So the hole adds (-701.629) − (-571.137) + (-515.872) + 0.000 = -646.363 eV to the level's depth.

A hole in Cd1's 3d shell, on a 3×3×3 mesh. The hole pulls an empty level down to the valence top or below it, and the gap, which is negative if an empty level of one spin lies under a filled one of the other, goes from 0.10 to 1.31 eV. Electrons flow into that level, and the charge may spread. The settings with the hole are below, and then the last cycles without it and with it.

```
ENCUT = 450
LREAL = Auto
NBANDS = 188
ISMEAR = 0
SIGMA = 0.03
METAGGA = R2SCAN
ICORELEVEL = 2
CLNT = 2
CLN = 3
CLL = 2
CLZ = 1
NELECT = 360.0

       N       E                     dE             d eps       ncg     rms          rms(c)
DAV:   6    -0.571235469040E+03    0.11536E-03   -0.73670E-04  2176   0.803E-02    0.332E-02
DAV:   7    -0.571235488793E+03   -0.19754E-04   -0.76548E-05  1416   0.312E-02
   1 F= -.57123549E+03 E0= -.57123540E+03  d E =-.168131E-03
the core state eigenenergies are
  21-  1s -26624.2363  2s  -3969.8432  2p  -3567.2516  3s   -744.1227  3p   -610.8219
       3d   -402.1734  4s   -105.1684  4p    -65.6027

       N       E                     dE             d eps       ncg     rms          rms(c)
DAV:  12    -0.763754149597E+03    0.13342E-03   -0.50518E-04  2456   0.765E-02    0.412E-02
DAV:  13    -0.763754149347E+03    0.24917E-06   -0.18989E-04  1744   0.355E-02
   1 F= -.76375415E+03 E0= -.76375296E+03  d E =-.238789E-02
```

VASP's list of core levels for the supercell without the hole has it at -402.1734 eV. So the hole adds (-763.753) − (-571.235) + (-402.173) + 0.000 = -594.691 eV to the level's depth.

| Site | Depth (eV) | Hole taken from | What it adds (eV) | Sum (eV) |
| --- | --- | --- | --- | --- |
| O1 | 517.534 | O1 | -646.363 | -128.829 |
| Cd1 | 404.053 | Cd1 | -594.691 | -190.638 |

### BaZnO2, a competing phase

Within 0.02 Å its space group is Cmcm, and its cell of 8 atoms has these vectors in Å, which fix x, y and z: a₁ = (3.4664, 0.0000, 0.0000); a₂ = (0.0000, 0.0000, 5.9181); a₃ = (1.7332, -5.9750, 0.0000). Each atom's number in VASP's tables for this cell (a supercell has its own), its site and its fractional coordinates are:

```
  1 O1    0.69196 0.25000 0.61609
  2 O1    0.30804 0.75000 0.38391
  3 O2    0.00000 0.50000 0.00000
  4 O2    0.00000 0.00000 0.00000
  5 Zn1   0.89198 0.75000 0.21603
  6 Zn1   0.10802 0.25000 0.78397
  7 Ba1   0.37300 0.25000 0.25401
  8 Ba1   0.62700 0.75000 0.74599
```

(This table is printed above, under “NMR shieldings of BaMgZnCd2O5, polymorph F1”.)

The ground state in r²SCAN, on a 7×4×4 mesh, where the highest filled level is at 4.6166 and the lowest empty one at 7.4704 eV. Its core levels, by atom, are:

```
       N       E                     dE             d eps       ncg     rms          rms(c)
DAV:  10    -0.115454298480E+03    0.14534E-05   -0.10975E-06  3256   0.329E-02
   1 F= -.11545430E+03 E0= -.11545430E+03  d E =-.261112E-24

the core state eigenenergies are
   1-  1s   -512.6786
   2-  1s   -512.6786
   3-  1s   -512.3314
   4-  1s   -512.3314
   5-  1s  -9578.2586  2s  -1168.4033  2p  -1015.3134  3s   -127.3963  3p    -80.8005
   6-  1s  -9578.2586  2s  -1168.4033  2p  -1015.3134  3s   -127.3963  3p    -80.8005
   7-  1s -37373.5377  2s  -5925.9524  2p  -5319.4038  3s  -1253.2187  3p  -1057.6013
       3d   -773.8673  4s   -241.3696  4p   -177.6651  4d    -84.6450
   8-  1s -37373.5377  2s  -5925.9524  2p  -5319.4038  3s  -1253.2187  3p  -1057.6013
       3d   -773.8673  4s   -241.3696  4p   -177.6651  4d    -84.6450
```

The ground state in LAK, on a 7×4×4 mesh, where the highest filled level is at 4.8719 and the lowest empty one at 7.9635 eV. Its core levels, by atom, are:

```
       N       E                     dE             d eps       ncg     rms          rms(c)
DAV:  11     0.634845796899E+02    0.67239E-08   -0.13772E-06  3240   0.248E-02
   1 F= 0.63484580E+02 E0= 0.63484580E+02  d E =-.389414E-12

the core state eigenenergies are
   1-  1s   -512.9975
   2-  1s   -512.9975
   3-  1s   -512.6451
   4-  1s   -512.6451
   5-  1s  -9589.7534  2s  -1173.7194  2p  -1021.3464  3s   -129.8279  3p    -82.8671
   6-  1s  -9589.7534  2s  -1173.7194  2p  -1021.3464  3s   -129.8279  3p    -82.8671
   7-  1s -37399.5443  2s  -5940.8396  2p  -5335.4971  3s  -1259.1014  3p  -1063.7134
       3d   -780.8904  4s   -244.4823  4p   -180.6691  4d    -87.1855
   8-  1s -37399.5443  2s  -5940.8396  2p  -5335.4971  3s  -1259.1014  3p  -1063.7134
       3d   -780.8904  4s   -244.4823  4p   -180.6691  4d    -87.1855
```

A level's depth is the highest filled level less its own energy:

| Site | Shell | Depth in r²SCAN (eV) | Depth in LAK (eV) |
| --- | --- | --- | --- |
| O1 | 1s | 517.295 | 517.869 |
| O2 | 1s | 516.948 | 517.517 |
| Zn1 | 2p | 1019.930 | 1026.218 |
| Ba1 | 3d | 778.484 | 785.762 |

Its holes are made in a supercell of 40 atoms, in which a hole's images lie at least 8.6 Å away. The electron leaves the cell, whose charge a uniform background cancels.

The charge's images are screened by the electrons' permittivity, which r²SCAN gives, for independent particles and at zero frequency, as:

```
  frequency dependent      REAL DIELECTRIC FUNCTION (independent particle, no local field effects) density-density
     E(ev)        X           Y           Z          XY          YZ          ZX
  --------------------------------------------------------------------------------------------------------------
    0.000000    4.321566    4.197541    3.968105   -0.000000    0.000000    0.000000
```

With it, Ewald's sum for a point charge in this supercell gives 0.584 eV, which the images have taken off the hole's energy and is added back.

A hole in O1's 1s shell, on a 2×2×2 mesh. The settings with the hole are below, and then the last cycles without it and with it.

```
ENCUT = 450
LREAL = Auto
NBANDS = 178
ISMEAR = 0
SIGMA = 0.03
METAGGA = R2SCAN
ICORELEVEL = 2
CLNT = 1
CLN = 1
CLL = 0
CLZ = 1
NELECT = 340.0

       N       E                     dE             d eps       ncg     rms          rms(c)
DAV:   7    -0.561943151693E+03   -0.33842E-04   -0.96838E-04  2808   0.185E-01    0.400E-02
DAV:   8    -0.561943160409E+03   -0.87161E-05   -0.16465E-04  1824   0.580E-02
   1 F= -.56194316E+03 E0= -.56194316E+03  d E =-.176657E-14
the core state eigenenergies are
   1-  1s   -515.6194

       N       E                     dE             d eps       ncg     rms          rms(c)
DAV:  15    -0.692294435154E+03   -0.49732E-04   -0.18521E-04  1792   0.617E-02    0.552E-02
DAV:  16    -0.692294432327E+03    0.28270E-05   -0.42933E-05  1368   0.857E-02
   1 F= -.69229443E+03 E0= -.69229443E+03  d E =-.119505E-10
```

VASP's list of core levels for the supercell without the hole has it at -515.6194 eV. So the hole adds (-692.294) − (-561.943) + (-515.619) + 0.584 = -645.387 eV to the level's depth.

A hole in O2's 1s shell, on a 2×2×2 mesh. The settings with the hole are below, and then the last cycles without it and with it.

```
ENCUT = 450
LREAL = Auto
NBANDS = 178
ISMEAR = 0
SIGMA = 0.03
METAGGA = R2SCAN
ICORELEVEL = 2
CLNT = 1
CLN = 1
CLL = 0
CLZ = 1
NELECT = 340.0

       N       E                     dE             d eps       ncg     rms          rms(c)
DAV:   7    -0.561941600719E+03   -0.23926E-04   -0.63336E-04  3680   0.171E-01    0.354E-02
DAV:   8    -0.561941607292E+03   -0.65736E-05   -0.14842E-04  2312   0.470E-02
   1 F= -.56194161E+03 E0= -.56194161E+03  d E =-.645773E-21
the core state eigenenergies are
   1-  1s   -515.2578

       N       E                     dE             d eps       ncg     rms          rms(c)
DAV:  14    -0.692435379745E+03   -0.69259E-04   -0.76789E-04  3408   0.166E-01    0.567E-02
DAV:  15    -0.692435390087E+03   -0.10341E-04   -0.34745E-04  2720   0.952E-02
   1 F= -.69243539E+03 E0= -.69243539E+03  d E =-.673320E-20
```

VASP's list of core levels for the supercell without the hole has it at -515.2578 eV. So the hole adds (-692.435) − (-561.942) + (-515.258) + 0.584 = -645.168 eV to the level's depth.

A hole in Zn1's 2p shell, on a 2×2×2 mesh. The settings with the hole are below, and then the last cycles without it and with it.

```
ENCUT = 450
LREAL = Auto
NBANDS = 178
ISMEAR = 0
SIGMA = 0.03
METAGGA = R2SCAN
ICORELEVEL = 2
CLNT = 2
CLN = 2
CLL = 1
CLZ = 1
NELECT = 340.0

       N       E                     dE             d eps       ncg     rms          rms(c)
DAV:   8    -0.561980519400E+03   -0.47481E-04   -0.75072E-04  3000   0.150E-01    0.431E-02
DAV:   9    -0.561980491901E+03    0.27499E-04   -0.90760E-05  1400   0.902E-02
   1 F= -.56198049E+03 E0= -.56198049E+03  d E =-.237704E-20
the core state eigenenergies are
  21-  1s  -9581.0619  2s  -1171.2005  2p  -1018.1123  3s   -130.1596  3p    -83.5632

       N       E                     dE             d eps       ncg     rms          rms(c)
DAV:  14    -0.877769637952E+03    0.49239E-04   -0.11034E-03  2928   0.182E-01    0.317E-02
DAV:  15    -0.877769634800E+03    0.31521E-05   -0.16527E-04  1984   0.764E-02
   1 F= -.87776963E+03 E0= -.87776963E+03  d E =-.134354E-17
```

VASP's list of core levels for the supercell without the hole has it at -1018.1123 eV. So the hole adds (-877.770) − (-561.980) + (-1018.112) + 0.584 = -1333.318 eV to the level's depth.

A hole in Ba1's 3d shell, on a 2×2×2 mesh. The settings with the hole are below, and then the last cycles without it and with it.

```
ENCUT = 450
LREAL = Auto
NBANDS = 178
ISMEAR = 0
SIGMA = 0.03
METAGGA = R2SCAN
ICORELEVEL = 2
CLNT = 3
CLN = 3
CLL = 2
CLZ = 1
NELECT = 340.0

       N       E                     dE             d eps       ncg     rms          rms(c)
DAV:   8    -0.563465791735E+03   -0.73124E-04   -0.86671E-04  2864   0.179E-01    0.389E-02
DAV:   9    -0.563465788575E+03    0.31601E-05   -0.12437E-04  1412   0.118E-01
   1 F= -.56346579E+03 E0= -.56346579E+03  d E =-.163826E-24
the core state eigenenergies are
  31-  1s -37376.2036  2s  -5928.6185  2p  -5322.0698  3s  -1255.8852  3p  -1060.2678
       3d   -776.5337  4s   -244.0371  4p   -180.3327  4d    -87.3128

       N       E                     dE             d eps       ncg     rms          rms(c)
DAV:  43    -0.594953626228E+03    0.20196E-03   -0.52173E-04  2694   0.994E-02    0.119E+00
DAV:  44    -0.594953626417E+03   -0.18894E-06   -0.45911E-05  1144   0.317E-02
   1 F= -.59495363E+03 E0= -.59495363E+03  d E =-.723704E-11
```

VASP's list of core levels for the supercell without the hole has it at -776.5337 eV. So the hole adds (-594.954) − (-563.466) + (-776.534) + 0.584 = -807.438 eV to the level's depth.

| Site | Depth (eV) | Hole taken from | What it adds (eV) | Sum (eV) |
| --- | --- | --- | --- | --- |
| O1 | 517.295 | O1 | -645.387 | -128.092 |
| O2 | 516.948 | O2 | -645.168 | -128.220 |
| Zn1 | 1019.930 | Zn1 | -1333.318 | -313.388 |
| Ba1 | 778.484 | Ba1 | -807.438 | -28.954 |

### MgO, a competing phase

Within 0.02 Å its space group is Fm-3m, and its cell of 2 atoms has these vectors in Å, which fix x, y and z: a₁ = (0.0000, 2.0935, 2.0935); a₂ = (2.0935, 0.0000, 2.0935); a₃ = (2.0935, 2.0935, 0.0000). Each atom's number in VASP's tables for this cell (a supercell has its own), its site and its fractional coordinates are:

```
  1 O1    0.50000 0.50000 0.50000
  2 Mg1   0.00000 0.00000 0.00000
```

| Site | Atoms in the cell | Neighbours (within 1.2 times either atom's nearest, as they are or scaled by covalent radii, with no atom but hydrogen between; a cation among anions lists only those) |
| --- | --- | --- |
| O1 | 1 | 6 Mg at 2.09 Å |
| Mg1 | 1 | 6 O at 2.09 Å |

The ground state in r²SCAN, on a 10×10×10 mesh, where the highest filled level is at 3.5416 and the lowest empty one at 9.3277 eV. Its core levels, by atom, are:

```
       N       E                     dE             d eps       ncg     rms          rms(c)
DAV:   8    -0.161828540088E+02    0.97803E-07   -0.45105E-09  1088   0.605E-04
   1 F= -.16182854E+02 E0= -.16182854E+02  d E =-.587696E-49

the core state eigenenergies are
   1-  1s   -512.4794
   2-  1s  -1270.3066  2s    -74.8086  2p    -40.9342
```

The ground state in LAK, on a 10×10×10 mesh, where the highest filled level is at 3.6550 and the lowest empty one at 9.7100 eV. Its core levels, by atom, are:

```
       N       E                     dE             d eps       ncg     rms          rms(c)
DAV:  10    -0.115933824860E+02    0.14876E-06   -0.17906E-09   912   0.323E-04
   1 F= -.11593382E+02 E0= -.11593382E+02  d E =-.540084E-13

the core state eigenenergies are
   1-  1s   -512.9854
   2-  1s  -1272.1199  2s    -76.5052  2p    -42.1994
```

A level's depth is the highest filled level less its own energy:

| Site | Shell | Depth in r²SCAN (eV) | Depth in LAK (eV) |
| --- | --- | --- | --- |
| O1 | 1s | 516.021 | 516.640 |
| Mg1 | 2p | 44.476 | 45.854 |

Its holes are made in a supercell of 54 atoms, in which a hole's images lie at least 8.9 Å away. The electron leaves the cell, whose charge a uniform background cancels.

The charge's images are screened by the electrons' permittivity, which r²SCAN gives, for independent particles and at zero frequency, as:

```
  frequency dependent      REAL DIELECTRIC FUNCTION (independent particle, no local field effects) density-density
     E(ev)        X           Y           Z          XY          YZ          ZX
  --------------------------------------------------------------------------------------------------------------
    0.000000    2.880063    2.880063    2.880063    0.000000    0.000000   -0.000000
```

With it, Ewald's sum for a point charge in this supercell gives 0.912 eV, which the images have taken off the hole's energy and is added back.

A hole in O1's 1s shell, on a 3×3×3 mesh. The settings with the hole are below, and then the last cycles without it and with it.

```
ENCUT = 450
LREAL = Auto
NBANDS = 117
ISMEAR = 0
SIGMA = 0.03
METAGGA = R2SCAN
ICORELEVEL = 2
CLNT = 1
CLN = 1
CLL = 0
CLZ = 1
NELECT = 216.0

       N       E                     dE             d eps       ncg     rms          rms(c)
DAV:   5    -0.436473393269E+03    0.38820E-03   -0.17384E-03  1552   0.192E-01    0.427E-02
DAV:   6    -0.436473413502E+03   -0.20234E-04   -0.36210E-05  1008   0.392E-02
   1 F= -.43647341E+03 E0= -.43647341E+03  d E =-.279414E-13
the core state eigenenergies are
   1-  1s   -513.2146

       N       E                     dE             d eps       ncg     rms          rms(c)
DAV:  13    -0.568146832054E+03   -0.14664E-04   -0.60954E-04  1552   0.100E-01    0.380E-02
DAV:  14    -0.568146811928E+03    0.20126E-04   -0.77946E-05  1008   0.396E-02
   1 F= -.56814681E+03 E0= -.56814681E+03  d E =-.228790E-11
```

VASP's list of core levels for the supercell without the hole has it at -513.2146 eV. So the hole adds (-568.147) − (-436.473) + (-513.215) + 0.912 = -643.976 eV to the level's depth.

A hole in Mg1's 2p shell, on a 3×3×3 mesh. The settings with the hole are below, and then the last cycles without it and with it.

```
ENCUT = 450
LREAL = Auto
NBANDS = 117
ISMEAR = 0
SIGMA = 0.03
METAGGA = R2SCAN
ICORELEVEL = 2
CLNT = 2
CLN = 2
CLL = 1
CLZ = 1
NELECT = 216.0

       N       E                     dE             d eps       ncg     rms          rms(c)
DAV:   6    -0.436500917665E+03    0.47599E-03   -0.29687E-03  2000   0.166E-01    0.677E-02
DAV:   7    -0.436500877789E+03    0.39876E-04   -0.46776E-04  1528   0.604E-02
   1 F= -.43650088E+03 E0= -.43650088E+03  d E =-.538399E-13
the core state eigenenergies are
  28-  1s  -1270.9389  2s    -75.4418  2p    -41.5674

       N       E                     dE             d eps       ncg     rms          rms(c)
DAV:  14    -0.432520457608E+03   -0.81559E-04   -0.13559E-03  1664   0.121E-01    0.789E-02
DAV:  15    -0.432520435239E+03    0.22369E-04   -0.56967E-05  1008   0.312E-02
   1 F= -.43252044E+03 E0= -.43252044E+03  d E =-.657191E-25
```

VASP's list of core levels for the supercell without the hole has it at -41.5674 eV. So the hole adds (-432.520) − (-436.501) + (-41.567) + 0.912 = -36.674 eV to the level's depth.

| Site | Depth (eV) | Hole taken from | What it adds (eV) | Sum (eV) |
| --- | --- | --- | --- | --- |
| O1 | 516.021 | O1 | -643.976 | -127.955 |
| Mg1 | 44.476 | Mg1 | -36.674 | 7.801 |

### Shifts

The mean of O's sums in BaZnO2, weighted by atoms, is -128.156 eV. So O1's line lies at -128.058 − (-128.156) = +0.10 eV from it. The column without the hole is the same difference of the depths alone, and the error bar is how much that changes in LAK.

| Element | Reference | Mean of its sums (eV) |
| --- | --- | --- |
| O | BaZnO2 | -128.156 |
| Mg | MgO | 7.801 |
| Zn | BaZnO2 | -313.388 |
| Cd | F1-1 itself, for want of another | -189.917 |
| Ba | BaZnO2 | -28.954 |

| Line | Phase | Site | Atoms | Reference | Shift (eV) | That shell's level, without the hole (eV) | Own hole |
| --- | --- | --- | --- | --- | --- | --- | --- |
| O 1s | F1-1 | O1 | 2 | BaZnO2 | +0.10 ± 0.09 | +0.64 | yes |
| O 1s | F1-1 | O2 | 2 | BaZnO2 | -0.26 ± 0.08 | +0.16 | yes |
| O 1s | F1-1 | O3 | 2 | BaZnO2 | +0.29 ± 0.03 | -0.05 | no |
| O 1s | F1-1 | O4 | 2 | BaZnO2 | -0.69 ± 0.02 | -0.63 | yes |
| O 1s | F1-1 | O5 | 2 | BaZnO2 | +0.36 ± 0.01 | +0.03 | yes |
| O 1s | F1-18 | O1 | 1 | BaZnO2 | +0.24 ± 0.09 | +0.78 | no |
| O 1s | F1-18 | O2 | 1 | BaZnO2 | -0.23 ± 0.08 | +0.31 | no |
| O 1s | F1-18 | O3 | 1 | BaZnO2 | -0.24 ± 0.08 | +0.30 | no |
| O 1s | F1-18 | O4 | 1 | BaZnO2 | +0.23 ± 0.09 | +0.78 | no |
| O 1s | F1-18 | O5 | 1 | BaZnO2 | +0.44 ± 0.06 | +0.07 | no |
| O 1s | F1-18 | O6 | 1 | BaZnO2 | -0.42 ± 0.03 | -0.26 | no |
| O 1s | F1-18 | O7 | 1 | BaZnO2 | +0.66 ± <0.01 | +0.29 | no |
| O 1s | F1-18 | O8 | 1 | BaZnO2 | +0.48 ± 0.01 | +0.11 | no |
| O 1s | F1-18 | O9 | 1 | BaZnO2 | -0.38 ± 0.03 | -0.22 | yes |
| O 1s | F1-18 | O10 | 1 | BaZnO2 | +0.03 ± 0.01 | -0.41 | no |
| O 1s | F1-18 | O11 | 1 | BaZnO2 | +0.24 ± 0.09 | +0.78 | yes |
| O 1s | F1-18 | O12 | 1 | BaZnO2 | -0.22 ± 0.08 | +0.33 | no |
| O 1s | F1-18 | O13 | 1 | BaZnO2 | -0.23 ± 0.08 | +0.31 | no |
| O 1s | F1-18 | O14 | 1 | BaZnO2 | +0.24 ± 0.09 | +0.78 | no |
| O 1s | F1-18 | O15 | 1 | BaZnO2 | +0.43 ± 0.05 | +0.06 | no |
| O 1s | F1-18 | O16 | 1 | BaZnO2 | -0.70 ± 0.02 | -0.54 | no |
| O 1s | F1-18 | O17 | 1 | BaZnO2 | +0.66 ± <0.01 | +0.29 | yes |
| O 1s | F1-18 | O18 | 1 | BaZnO2 | +0.48 ± <0.01 | +0.11 | no |
| O 1s | F1-18 | O19 | 1 | BaZnO2 | -0.67 ± 0.02 | -0.50 | no |
| O 1s | F1-18 | O20 | 1 | BaZnO2 | -0.13 ± 0.02 | -0.57 | yes |
| O 1s | BaZnO2 | O1 | 2 | BaZnO2 | +0.06 ± <0.01 | +0.17 | yes |
| O 1s | BaZnO2 | O2 | 2 | BaZnO2 | -0.06 ± <0.01 | -0.17 | yes |
| O 1s | MgO | O1 | 1 | BaZnO2 | +0.20 ± 0.05 | -1.10 | yes |
| Mg 2p | F1-1 | Mg1 | 2 | MgO | +0.32 ± 0.04 | +0.70 | yes |
| Mg 2p | F1-18 | Mg1 | 1 | MgO | +0.56 ± 0.03 | +0.89 | yes |
| Mg 2p | F1-18 | Mg2 | 1 | MgO | +0.33 ± 0.05 | +0.73 | yes |
| Mg 2p | F1-18 | Mg3 | 1 | MgO | +0.56 ± 0.03 | +0.89 | no |
| Mg 2p | F1-18 | Mg4 | 1 | MgO | +0.34 ± 0.05 | +0.74 | no |
| Zn 2p | F1-1 | Zn1 | 2 | BaZnO2 | -0.11 ± <0.01 | -0.37 | yes |
| Zn 2p | F1-18 | Zn1 | 1 | BaZnO2 | -0.15 ± 0.01 | -0.36 | no |
| Zn 2p | F1-18 | Zn2 | 1 | BaZnO2 | -0.04 ± 0.02 | -0.27 | no |
| Zn 2p | F1-18 | Zn3 | 1 | BaZnO2 | -0.09 ± 0.01 | -0.30 | yes |
| Zn 2p | F1-18 | Zn4 | 1 | BaZnO2 | -0.04 ± 0.01 | -0.26 | yes |
| Cd 3d | F1-1 | Cd1 | 2 | F1-1's own mean | +0.09 ± 0.01 | +0.16 | yes |
| Cd 3d | F1-1 | Cd2 | 2 | F1-1's own mean | -0.09 ± 0.01 | -0.16 | yes |
| Cd 3d | F1-18 | Cd1 | 1 | F1-1's own mean | +0.26 ± 0.01 | +0.36 | yes |
| Cd 3d | F1-18 | Cd2 | 1 | F1-1's own mean | +0.05 ± 0.01 | -0.01 | no |
| Cd 3d | F1-18 | Cd3 | 1 | F1-1's own mean | +0.05 ± 0.01 | -0.02 | no |
| Cd 3d | F1-18 | Cd4 | 1 | F1-1's own mean | +0.24 ± 0.01 | +0.34 | no |
| Cd 3d | F1-18 | Cd5 | 1 | F1-1's own mean | +0.22 ± 0.01 | +0.33 | no |
| Cd 3d | F1-18 | Cd6 | 1 | F1-1's own mean | +0.02 ± <0.01 | -0.05 | no |
| Cd 3d | F1-18 | Cd7 | 1 | F1-1's own mean | +0.01 ± <0.01 | -0.05 | yes |
| Cd 3d | F1-18 | Cd8 | 1 | F1-1's own mean | +0.20 ± 0.01 | +0.30 | no |
| Ba 3d | F1-1 | Ba1 | 2 | BaZnO2 | -0.18 ± 0.03 | -0.03 | yes |
| Ba 3d | F1-18 | Ba1 | 1 | BaZnO2 | -0.12 ± 0.03 | +0.04 | no |
| Ba 3d | F1-18 | Ba2 | 1 | BaZnO2 | -0.09 ± 0.02 | +0.07 | yes |
| Ba 3d | F1-18 | Ba3 | 1 | BaZnO2 | -0.13 ± 0.03 | +0.04 | no |
| Ba 3d | F1-18 | Ba4 | 1 | BaZnO2 | -0.10 ± 0.02 | +0.07 | no |

Where a hole closes the gap in one of two crystals that are compared, that crystal's correction for images is added to the ± of that line's shifts and spacings, and where it does in both, the difference between their corrections is.

The spacing of two elements' lines needs no valence top, and no correction for images while both holes stay compact, so its change from a competing phase is the surer mark. Its error bar is how much the same change, taken from the depths alone, differs in LAK.

| Lines | Phase | Competing phase | Difference of the mean sums (eV) | The same in the competing phase (eV) | Change (eV) |
| --- | --- | --- | --- | --- | --- |
| Mg 2p − O 1s | F1-1 | MgO | 136.316 | 135.756 | +0.56 ± 0.05 |
| Mg 2p − O 1s | F1-18 | MgO | 136.361 | 135.756 | +0.61 ± 0.05 |
| Zn 2p − O 1s | F1-1 | BaZnO2 | -185.302 | -185.232 | -0.07 ± 0.04 |
| Zn 2p − O 1s | F1-18 | BaZnO2 | -185.354 | -185.232 | -0.12 ± 0.04 |
| Cd 3d − O 1s | F1-1 | CdO | -61.720 | -61.810 | +0.09 ± 0.07 |
| Cd 3d − O 1s | F1-18 | CdO | -61.674 | -61.810 | +0.14 ± 0.06 |
| Ba 3d − O 1s | F1-1 | BaZnO2 | 99.063 | 99.202 | -0.14 ± 0.01 |
| Ba 3d − O 1s | F1-18 | BaZnO2 | 99.046 | 99.202 | -0.16 ± 0.02 |
| Ba 3d − Zn 2p | F1-1 | BaZnO2 | 284.365 | 284.434 | -0.07 ± 0.03 |
| Ba 3d − Zn 2p | F1-18 | BaZnO2 | 284.401 | 284.434 | -0.03 ± 0.02 |

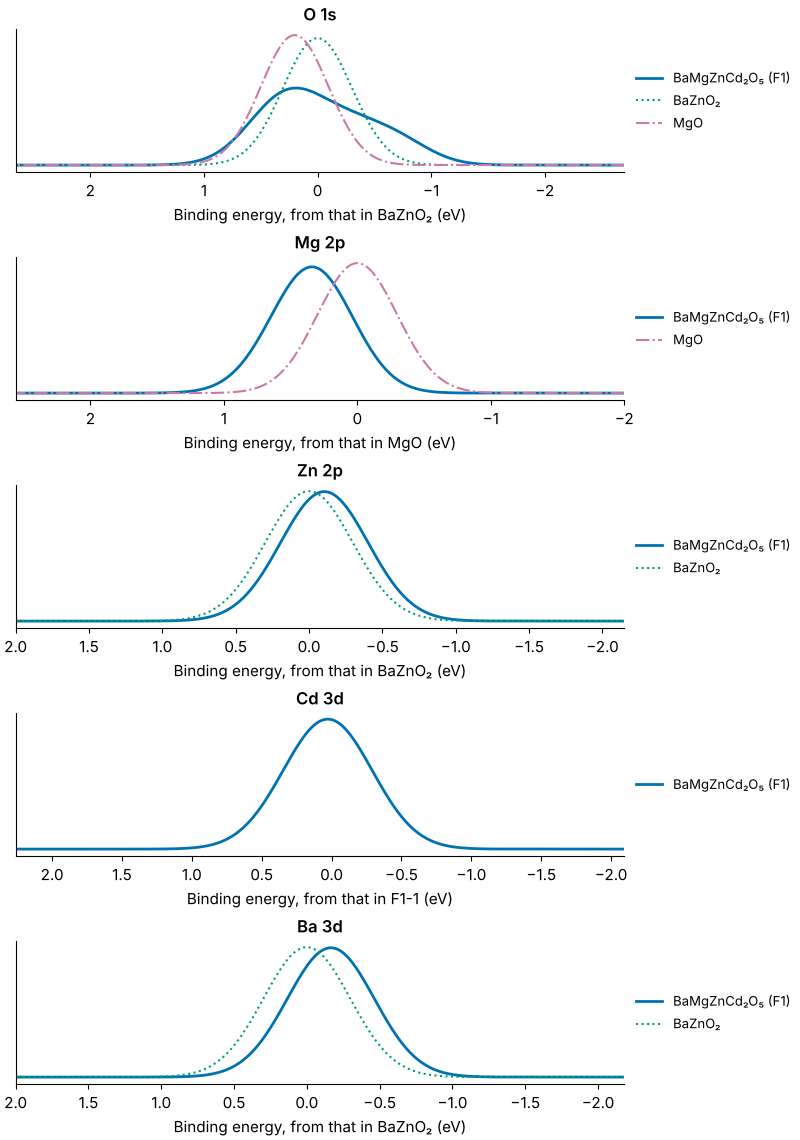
The core-level photoemission lines of BaMgZnCd2O5 (F1) and of its competing phases, with a core hole, in r²SCAN. Each crystal's energies are counted from its own valence top, or Fermi level if it has no gap, so unless both are metals, an offset between two crystals' lines includes the difference between those zeros. Each panel's zero is the mean line of the phase that its axis names. No competing phase is drawn for Cd. Lines are drawn 0.7 eV wide, without spin–orbit partners or satellites.

### Wall times

Each is the whole time from the start to the converged result. Like runs can differ several times over from one machine to another.

```
VASP, r²SCAN, core levels, BaMgZnCd2O5 (F1-1), 20 atoms, 500 eV, 7×5×2 k-points: 3.0 min on 16 virtual CPU cores (AMD EPYC)
VASP, LAK, core levels, BaMgZnCd2O5 (F1-1), 20 atoms, 500 eV, 7×5×2 k-points: 2.2 min on 16 virtual CPU cores (AMD EPYC)
VASP, r²SCAN, permittivity, BaMgZnCd2O5 (F1-1), 20 atoms, 450 eV, 10×8×2 k-points: 5.4 min on 16 virtual CPU cores (AMD EPYC)
VASP, r²SCAN, ground state, a hole in O1's 1s and its K edge, BaMgZnCd2O5 (F1-1), 120 atoms, 450 eV, 3×2×2 k-points, then 1380 bands on 3×3×2: 21.7 min on 60 virtual CPU cores (AMD EPYC)
VASP, r²SCAN, ground state, a hole in O2's 1s and its K edge, BaMgZnCd2O5 (F1-1), 120 atoms, 450 eV, 3×2×2 k-points, then 1380 bands on 3×3×2: 31.2 min on 60 virtual CPU cores (AMD EPYC)
VASP, r²SCAN, ground state, a hole in O4's 1s and its K edge, BaMgZnCd2O5 (F1-1), 120 atoms, 450 eV, 3×2×2 k-points, then 1380 bands on 3×3×2: 22.0 min on 60 virtual CPU cores (AMD EPYC)
VASP, r²SCAN, ground state, a hole in O5's 1s and its K edge, BaMgZnCd2O5 (F1-1), 120 atoms, 450 eV, 3×2×2 k-points, then 1380 bands on 3×3×2: 22.5 min on 60 virtual CPU cores (AMD EPYC)
VASP, r²SCAN, ground state and a hole in Mg1's 2p, BaMgZnCd2O5 (F1-1), 120 atoms, 450 eV, 3×2×2 k-points: 43.2 min on 16 virtual CPU cores (AMD EPYC)
VASP, r²SCAN, ground state and a hole in Zn1's 2p, BaMgZnCd2O5 (F1-1), 120 atoms, 450 eV, 3×2×2 k-points: 29.7 min on 16 virtual CPU cores (AMD EPYC)
VASP, r²SCAN, ground state and a hole in Cd1's 3d, BaMgZnCd2O5 (F1-1), 120 atoms, 450 eV, 3×2×2 k-points: 45.2 min on 16 virtual CPU cores (Intel(R) Xeon(R) Processor @ 2.80GHz)
VASP, r²SCAN, ground state and a hole in Cd2's 3d, BaMgZnCd2O5 (F1-1), 120 atoms, 450 eV, 3×2×2 k-points: 35.6 min on 16 virtual CPU cores (AMD EPYC)
VASP, r²SCAN, ground state and a hole in Ba1's 3d, BaMgZnCd2O5 (F1-1), 120 atoms, 450 eV, 3×2×2 k-points: 201.7 min on 16 virtual CPU cores (AMD EPYC)
VASP, r²SCAN, core levels, BaMgZnCd2O5 (F1-18), 40 atoms, 500 eV, 4×4×2 k-points: 10.2 min on 16 virtual CPU cores (AMD EPYC)
VASP, LAK, core levels, BaMgZnCd2O5 (F1-18), 40 atoms, 500 eV, 4×4×2 k-points: 9.8 min on 16 virtual CPU cores (AMD EPYC)
VASP, r²SCAN, permittivity, BaMgZnCd2O5 (F1-18), 40 atoms, 450 eV, 6×6×2 k-points: 19.7 min on 16 virtual CPU cores (AMD EPYC)
VASP, r²SCAN, ground state, a hole in O9's 1s and its K edge, BaMgZnCd2O5 (F1-18), 120 atoms, 450 eV, 3×2×2 k-points, then 1380 bands on 3×3×2: 21.0 min on 60 virtual CPU cores (AMD EPYC)
VASP, r²SCAN, ground state, a hole in O11's 1s and its K edge, BaMgZnCd2O5 (F1-18), 120 atoms, 450 eV, 3×2×2 k-points, then 1380 bands on 3×3×2: 49.0 min on 60 virtual CPU cores (AMD EPYC)
VASP, r²SCAN, ground state, a hole in O17's 1s and its K edge, BaMgZnCd2O5 (F1-18), 120 atoms, 450 eV, 3×2×2 k-points, then 1380 bands on 3×3×2: 28.1 min on 60 virtual CPU cores (AMD EPYC)
VASP, r²SCAN, ground state, a hole in O20's 1s and its K edge, BaMgZnCd2O5 (F1-18), 120 atoms, 450 eV, 3×2×2 k-points, then 1380 bands on 3×3×2: 39.5 min on 60 virtual CPU cores (AMD EPYC)
VASP, r²SCAN, ground state and a hole in Mg1's 2p, BaMgZnCd2O5 (F1-18), 120 atoms, 450 eV, 3×2×2 k-points: 55.0 min on 16 virtual CPU cores (AMD EPYC)
VASP, r²SCAN, ground state and a hole in Mg2's 2p, BaMgZnCd2O5 (F1-18), 120 atoms, 450 eV, 3×2×2 k-points: 72.7 min on 16 virtual CPU cores (AMD EPYC)
VASP, r²SCAN, ground state and a hole in Zn3's 2p, BaMgZnCd2O5 (F1-18), 120 atoms, 450 eV, 3×2×2 k-points: 46.1 min on 16 virtual CPU cores (AMD EPYC)
VASP, r²SCAN, ground state and a hole in Zn4's 2p, BaMgZnCd2O5 (F1-18), 120 atoms, 450 eV, 3×2×2 k-points: 75.7 min on 16 virtual CPU cores (Intel(R) Xeon(R) Processor)
VASP, r²SCAN, ground state and a hole in Cd1's 3d, BaMgZnCd2O5 (F1-18), 120 atoms, 450 eV, 3×2×2 k-points: 28.4 min on 16 virtual CPU cores (AMD EPYC)
VASP, r²SCAN, ground state and a hole in Cd7's 3d, BaMgZnCd2O5 (F1-18), 120 atoms, 450 eV, 3×2×2 k-points: 42.0 min on 16 virtual CPU cores (AMD EPYC)
VASP, r²SCAN, ground state and a hole in Ba2's 3d, BaMgZnCd2O5 (F1-18), 120 atoms, 450 eV, 3×2×2 k-points: 230.1 min on 16 virtual CPU cores (Intel(R) Xeon(R) Processor)
VASP, r²SCAN, core levels, CdO, 2 atoms, 500 eV, 9×9×9 k-points: 0.20 min on 16 virtual CPU cores (AMD EPYC)
VASP, LAK, core levels, CdO, 2 atoms, 500 eV, 9×9×9 k-points: 0.27 min on 16 virtual CPU cores (AMD EPYC)
VASP, r²SCAN, ground state, a hole in O1's 1s and its K edge, CdO, 40 atoms, 450 eV, 3×3×3 k-points, then 480 bands on 4×4×4: 9.0 min on 16 virtual CPU cores (AMD EPYC)
VASP, r²SCAN, ground state and a hole in Cd1's 3d, CdO, 40 atoms, 450 eV, 3×3×3 k-points: 3.0 min on 16 virtual CPU cores (AMD EPYC)
VASP, r²SCAN, core levels, BaZnO2, 8 atoms, 500 eV, 7×4×4 k-points: 1.1 min on 16 virtual CPU cores (AMD EPYC)
VASP, LAK, core levels, BaZnO2, 8 atoms, 500 eV, 7×4×4 k-points: 0.83 min on 16 virtual CPU cores (AMD EPYC)
VASP, r²SCAN, permittivity, BaZnO2, 8 atoms, 450 eV, 8×5×5 k-points: 0.53 min on 16 virtual CPU cores (AMD EPYC)
VASP, r²SCAN, ground state, a hole in O1's 1s and its K edge, BaZnO2, 40 atoms, 450 eV, 2×2×2 k-points, then 528 bands on 3×3×3: 7.2 min on 16 virtual CPU cores (AMD EPYC)
VASP, r²SCAN, ground state, a hole in O2's 1s and its K edge, BaZnO2, 40 atoms, 450 eV, 2×2×2 k-points, then 528 bands on 3×3×3: 7.7 min on 16 virtual CPU cores (AMD EPYC)
VASP, r²SCAN, ground state and a hole in Zn1's 2p, BaZnO2, 40 atoms, 450 eV, 2×2×2 k-points: 3.9 min on 16 virtual CPU cores (AMD EPYC)
VASP, r²SCAN, ground state and a hole in Ba1's 3d, BaZnO2, 40 atoms, 450 eV, 2×2×2 k-points: 9.9 min on 16 virtual CPU cores (AMD EPYC)
VASP, r²SCAN, core levels, MgO, 2 atoms, 500 eV, 10×10×10 k-points: 7.7 min on 16 virtual CPU cores (Intel(R) Xeon(R) Processor)
VASP, LAK, core levels, MgO, 2 atoms, 500 eV, 10×10×10 k-points: 0.27 min on 16 virtual CPU cores (AMD EPYC)
VASP, r²SCAN, permittivity, MgO, 2 atoms, 450 eV, 9×9×9 k-points: 0.32 min on 16 virtual CPU cores (AMD EPYC)
VASP, r²SCAN, ground state, a hole in O1's 1s and its K edge, MgO, 54 atoms, 450 eV, 3×3×3 k-points, then 400 bands on 4×4×4: 5.5 min on 16 virtual CPU cores (AMD EPYC)
VASP, r²SCAN, ground state and a hole in Mg1's 2p, MgO, 54 atoms, 450 eV, 3×3×3 k-points: 7.2 min on 16 virtual CPU cores (Intel(R) Xeon(R) Processor)
```

Further known sources of error: a numerical error that none of the above covers.

## Valence photoemission of BaMgZnCd2O5, polymorph F1

An X-ray ejects a valence electron from close to a nucleus, where its orbital is much as in the free atom. So the spectrum is the density of filled states, with each element's s, p, d and f parts weighted by that atomic shell's cross-section: I(E) = Σ (σ/s) × D(E), with s the share that is explained below. The weights fall at different rates as the photons harden, so two photon energies tell the orbitals apart.

The states are from r²SCAN, at a cutoff of 500 eV, on the structure that r²SCAN+rVV10 relaxed, and are repeated in LAK, a meta-GGA of another design, for an error bar. Their energies are Kohn–Sham levels, which put localised bands at too small a binding energy. Spin–orbit splitting, satellites, lifetimes and the angle of emission are left out. Spectra are broadened to 0.6 eV at half height.

A cross-section is for a whole electron, while D(E) counts only the part of each state that lies inside the atoms' spheres. So each cross-section is divided by the share of the free atom's orbital that lies inside the same sphere. That is rough where the share is small, as for a cation's empty outer shells.

Nothing bound by more than 34 eV is shown.

Orderings of polymorph F1: F1-1, Cmc21, 20 atoms, standing for orderings with 78% of the polymorph's weight at 300 K; F1-18, P1, 40 atoms, standing for orderings with 22% of the polymorph's weight at 300 K.

For reference, CdO, BaZnO2 and MgO are relaxed in the same way and put through the same calculation. They made up the lowest mixture of competing phases at 0 K in the learned potential of the structure search. DFT may favour another mixture, so a sample that split could hold other phases, with other spectra.

The cross-sections are calculated for free atoms in their ground configurations, in the Hartree–Fock–Slater model, without relativity. For each electron of a shell l they are σ = (4π²αω/3)[l R(l − 1)² + (l + 1) R(l + 1)²]/(2l + 1), with R the radial dipole integral to the continuum. Each orbital is given the cross-section of the element's outermost shell of that kind. Where the filled s or p shell beneath is in the valence too, states within 6 eV of that deep band's peak are given the deep shell's cross-section instead. A d or f part with no such shell in the valence is mostly the neighbours' tails, and gets no weight.

| Shell | Level in the free atom (eV) | Barns per electron at 1.5 keV | Barns per electron at 6 keV | Radius set for the sphere (Å) | Share inside it |
| --- | --- | --- | --- | --- | --- |
| O 2s | -29.2 | 934 | 18.3 | 0.85 | 0.85 |
| O 2p | -14.2 | 63.5 | 0.31 | 0.85 | 0.778 |
| Mg 3s | -6.9 | 190 | 5.1 | 1.41 | 0.42 |
| Mg 3p | -3.6 | 13.9 | 0.0991 | 1.41 | 0.15 |
| Zn 4s | -8.4 | 408 | 22.3 | 1.22 | 0.432 |
| Zn 4p | -3.8 | 107 | 2.31 | 1.22 | 0.129 |
| Zn 3d | -17.1 | 1080 | 5.15 | 1.22 | 0.985 |
| Cd 5s | -7.7 | 368 | 25 | 1.44 | 0.48 |
| Cd 5p | -3.7 | 137 | 5.78 | 1.44 | 0.163 |
| Cd 4d | -18.3 | 2570 | 31 | 1.44 | 0.984 |
| Ba 6s | -4.5 | 146 | 10.2 | 1.45 | 0.0748 |
| Ba 5s | -36.0 | 1490 | 103 | 1.45 | 0.961 |
| Ba 6p | -2.7 | 70.7 | 3.51 | 1.45 | 0.0259 |
| Ba 5p | -22.9 | 1370 | 68.1 | 1.45 | 0.907 |
| Ba 5d | -4.9 | 552 | 9.43 | 1.45 | 0.538 |

### BaMgZnCd2O5, polymorph F1, ordering F1-1

In r²SCAN, on a 8×6×2 mesh, the highest filled level is at 4.4610 eV. The settings and the last cycles are below, and then, as a sample of VASP's projections, those of the highest filled band at the first k-point. The atoms are 10 O, 2 Mg, 2 Zn, 4 Cd, 2 Ba, in that order.

```
ENCUT = 500
ISMEAR = 0
SIGMA = 0.03
METAGGA = R2SCAN
LORBIT = 1
RWIGS = 0.85 1.41 1.22 1.44 1.45

       N       E                     dE             d eps       ncg     rms          rms(c)
DAV:   6    -0.261211110515E+03   -0.11433E-04   -0.43679E-04 11680   0.141E-01    0.404E-02
DAV:   7    -0.261211092912E+03    0.17603E-04   -0.23316E-05  5296   0.813E-02
   1 F= -.26121109E+03 E0= -.26121109E+03  d E =-.301764E-11

band    78 # energy    4.06026324 # occ.  2.00000000
ion      s     py     pz     px    dxy    dyz    dz2    dxz  x2-y2  fy3x2   fxyz   fyz2    fz3   fxz2   fzx2    fx3    tot
    1  0.000  0.000  0.000  0.000  0.000  0.000  0.000  0.000  0.000  0.000  0.000  0.000  0.000  0.000  0.000  0.000  0.000
    2  0.000  0.000  0.004  0.000  0.000  0.000  0.000  0.000  0.000  0.000  0.000  0.000  0.000  0.000  0.000  0.000  0.004
    3  0.000  0.000  0.004  0.000  0.000  0.000  0.000  0.000  0.000  0.000  0.000  0.000  0.000  0.000  0.000  0.000  0.004
    4  0.000  0.000  0.000  0.000  0.000  0.000  0.000  0.000  0.000  0.000  0.000  0.000  0.000  0.000  0.000  0.000  0.000
    5  0.000  0.000  0.057  0.000  0.000  0.000  0.000  0.000  0.000  0.000  0.000  0.000  0.000  0.000  0.000  0.000  0.057
    6  0.000  0.000  0.233  0.000  0.000  0.000  0.000  0.000  0.000  0.000  0.000  0.000  0.000  0.000  0.000  0.000  0.233
    7  0.000  0.000  0.035  0.000  0.000  0.000  0.000  0.000  0.000  0.000  0.000  0.000  0.000  0.000  0.000  0.000  0.035
    8  0.000  0.000  0.035  0.000  0.000  0.000  0.000  0.000  0.000  0.000  0.000  0.000  0.000  0.000  0.000  0.000  0.035
    9  0.000  0.000  0.233  0.000  0.000  0.000  0.000  0.000  0.000  0.000  0.000  0.000  0.000  0.000  0.000  0.000  0.233
   10  0.000  0.000  0.057  0.000  0.000  0.000  0.000  0.000  0.000  0.000  0.000  0.000  0.000  0.000  0.000  0.000  0.057
   11  0.000  0.000  0.001  0.000  0.000  0.001  0.000  0.000  0.000  0.000  0.000  0.000  0.005  0.000  0.000  0.000  0.008
   12  0.000  0.000  0.001  0.000  0.000  0.001  0.000  0.000  0.000  0.000  0.000  0.000  0.005  0.000  0.000  0.000  0.008
   13  0.000  0.000  0.000  0.000  0.000  0.000  0.001  0.000  0.000  0.000  0.000  0.000  0.001  0.000  0.000  0.000  0.002
   14  0.000  0.000  0.000  0.000  0.000  0.000  0.001  0.000  0.000  0.000  0.000  0.000  0.001  0.000  0.000  0.000  0.002
   15  0.000  0.000  0.000  0.000  0.000  0.003  0.000  0.000  0.000  0.000  0.000  0.000  0.001  0.000  0.001  0.000  0.005
   16  0.000  0.000  0.000  0.000  0.000  0.000  0.000  0.000  0.000  0.000  0.000  0.000  0.000  0.000  0.000  0.000  0.000
   17  0.000  0.000  0.000  0.000  0.000  0.000  0.000  0.000  0.000  0.000  0.000  0.000  0.000  0.000  0.000  0.000  0.000
   18  0.000  0.000  0.000  0.000  0.000  0.003  0.000  0.000  0.000  0.000  0.000  0.000  0.001  0.000  0.001  0.000  0.005
   19  0.000  0.000  0.016  0.000  0.000  0.000  0.000  0.000  0.000  0.000  0.000  0.000  0.000  0.000  0.004  0.000  0.020
   20  0.000  0.000  0.016  0.000  0.000  0.000  0.000  0.000  0.000  0.000  0.000  0.000  0.000  0.000  0.004  0.000  0.020
tot    0.000  0.000  0.692  0.000  0.000  0.010  0.002  0.000  0.000  0.000  0.000  0.000  0.014  0.000  0.009  0.000  0.728
```

In LAK, on a 8×6×2 mesh, the highest filled level is at 4.6744 eV. The settings and the last cycles are below, and then, as a sample of VASP's projections, those of the highest filled band at the first k-point. The atoms are 10 O, 2 Mg, 2 Zn, 4 Cd, 2 Ba, in that order.

```
ENCUT = 500
ISMEAR = 0
SIGMA = 0.03
METAGGA = LAK
LORBIT = 1
RWIGS = 0.85 1.41 1.22 1.44 1.45

       N       E                     dE             d eps       ncg     rms          rms(c)
DAV:   8     0.130849330271E+03    0.34251E-04   -0.69005E-05  7144   0.795E-02    0.180E-02
DAV:   9     0.130849318955E+03   -0.11316E-04   -0.26169E-05  5240   0.512E-02
   1 F= 0.13084932E+03 E0= 0.13084932E+03  d E =-.124582E-10

band    78 # energy    4.31445324 # occ.  2.00000000
ion      s     py     pz     px    dxy    dyz    dz2    dxz  x2-y2  fy3x2   fxyz   fyz2    fz3   fxz2   fzx2    fx3    tot
    1  0.000  0.000  0.000  0.000  0.000  0.000  0.000  0.000  0.000  0.000  0.000  0.000  0.000  0.000  0.000  0.000  0.000
    2  0.000  0.000  0.004  0.000  0.000  0.000  0.000  0.000  0.000  0.000  0.000  0.000  0.000  0.000  0.000  0.000  0.004
    3  0.000  0.000  0.004  0.000  0.000  0.000  0.000  0.000  0.000  0.000  0.000  0.000  0.000  0.000  0.000  0.000  0.004
    4  0.000  0.000  0.000  0.000  0.000  0.000  0.000  0.000  0.000  0.000  0.000  0.000  0.000  0.000  0.000  0.000  0.000
    5  0.000  0.000  0.056  0.000  0.000  0.000  0.000  0.000  0.000  0.000  0.000  0.000  0.000  0.000  0.000  0.000  0.056
    6  0.000  0.000  0.236  0.000  0.000  0.000  0.000  0.000  0.000  0.000  0.000  0.000  0.000  0.000  0.000  0.000  0.236
    7  0.000  0.000  0.033  0.000  0.000  0.000  0.000  0.000  0.000  0.000  0.000  0.000  0.000  0.000  0.000  0.000  0.033
    8  0.000  0.000  0.033  0.000  0.000  0.000  0.000  0.000  0.000  0.000  0.000  0.000  0.000  0.000  0.000  0.000  0.033
    9  0.000  0.000  0.236  0.000  0.000  0.000  0.000  0.000  0.000  0.000  0.000  0.000  0.000  0.000  0.000  0.000  0.236
   10  0.000  0.000  0.056  0.000  0.000  0.000  0.000  0.000  0.000  0.000  0.000  0.000  0.000  0.000  0.000  0.000  0.056
   11  0.000  0.000  0.001  0.000  0.000  0.001  0.000  0.000  0.000  0.000  0.000  0.000  0.005  0.000  0.000  0.000  0.008
   12  0.000  0.000  0.001  0.000  0.000  0.001  0.000  0.000  0.000  0.000  0.000  0.000  0.005  0.000  0.000  0.000  0.008
   13  0.000  0.000  0.000  0.000  0.000  0.000  0.001  0.000  0.000  0.000  0.000  0.000  0.001  0.000  0.000  0.000  0.002
   14  0.000  0.000  0.000  0.000  0.000  0.000  0.001  0.000  0.000  0.000  0.000  0.000  0.001  0.000  0.000  0.000  0.002
   15  0.000  0.000  0.000  0.000  0.000  0.003  0.000  0.000  0.000  0.000  0.000  0.000  0.001  0.000  0.001  0.000  0.004
   16  0.000  0.000  0.000  0.000  0.000  0.000  0.000  0.000  0.000  0.000  0.000  0.000  0.000  0.000  0.000  0.000  0.000
   17  0.000  0.000  0.000  0.000  0.000  0.000  0.000  0.000  0.000  0.000  0.000  0.000  0.000  0.000  0.000  0.000  0.000
   18  0.000  0.000  0.000  0.000  0.000  0.003  0.000  0.000  0.000  0.000  0.000  0.000  0.001  0.000  0.001  0.000  0.004
   19  0.000  0.000  0.016  0.000  0.000  0.000  0.000  0.000  0.000  0.000  0.000  0.000  0.000  0.000  0.004  0.000  0.020
   20  0.000  0.000  0.016  0.000  0.000  0.000  0.000  0.000  0.000  0.000  0.000  0.000  0.000  0.000  0.004  0.000  0.020
tot    0.000  0.000  0.690  0.000  0.000  0.010  0.002  0.000  0.000  0.000  0.000  0.000  0.014  0.000  0.009  0.000  0.726
```

The filled states of r²SCAN, per eV and atom, summed from VASP's projections with a Gaussian of standard deviation 0.15 eV, and the two spectra in barns per eV and atom, are below. Rows with next to no filled states are left out.

| Binding energy (eV) | O s | O p | Mg s | Mg p | Mg d | Mg f | Zn s | Zn p | Zn d | Cd s | Cd p | Cd d | Cd f | Ba s | Ba p | Ba d | At 1.5 keV | At 6 keV |
| --- | --- | --- | --- | --- | --- | --- | --- | --- | --- | --- | --- | --- | --- | --- | --- | --- | --- | --- |
| -0.2 | 0.000 | 0.008 | 0.000 | 0.000 | 0.000 | 0.000 | 0.000 | 0.000 | 0.000 | 0.000 | 0.000 | 0.002 | 0.000 | 0.000 | 0.000 | 0.000 | 22.8 | 0.266 |
| 0.0 | 0.000 | 0.063 | 0.000 | 0.001 | 0.001 | 0.000 | 0.000 | 0.000 | 0.006 | 0.000 | 0.000 | 0.013 | 0.000 | 0.000 | 0.000 | 0.000 | 64.1 | 0.774 |
| 0.2 | 0.001 | 0.202 | 0.000 | 0.002 | 0.002 | 0.001 | 0.000 | 0.001 | 0.024 | 0.001 | 0.002 | 0.029 | 0.001 | 0.000 | 0.002 | 0.001 | 127 | 1.64 |
| 0.4 | 0.001 | 0.372 | 0.001 | 0.003 | 0.004 | 0.002 | 0.000 | 0.002 | 0.036 | 0.001 | 0.003 | 0.041 | 0.002 | 0.000 | 0.006 | 0.002 | 193 | 2.73 |
| 0.6 | 0.001 | 0.530 | 0.001 | 0.004 | 0.007 | 0.004 | 0.001 | 0.004 | 0.040 | 0.001 | 0.005 | 0.047 | 0.002 | 0.000 | 0.012 | 0.004 | 245 | 3.72 |
| 0.8 | 0.002 | 0.609 | 0.001 | 0.006 | 0.009 | 0.005 | 0.001 | 0.006 | 0.045 | 0.002 | 0.008 | 0.049 | 0.003 | 0.001 | 0.013 | 0.007 | 280 | 4.38 |
| 1.0 | 0.002 | 0.627 | 0.001 | 0.009 | 0.009 | 0.004 | 0.001 | 0.007 | 0.045 | 0.003 | 0.013 | 0.055 | 0.005 | 0.001 | 0.011 | 0.008 | 296 | 4.69 |
| 1.2 | 0.003 | 0.593 | 0.002 | 0.010 | 0.010 | 0.004 | 0.001 | 0.009 | 0.049 | 0.003 | 0.015 | 0.051 | 0.005 | 0.001 | 0.011 | 0.007 | 289 | 4.64 |
| 1.4 | 0.003 | 0.527 | 0.002 | 0.010 | 0.012 | 0.003 | 0.001 | 0.009 | 0.050 | 0.003 | 0.015 | 0.040 | 0.005 | 0.002 | 0.009 | 0.007 | 265 | 4.3 |
| 1.6 | 0.003 | 0.462 | 0.002 | 0.010 | 0.011 | 0.002 | 0.001 | 0.008 | 0.043 | 0.002 | 0.015 | 0.032 | 0.005 | 0.003 | 0.006 | 0.007 | 241 | 3.93 |
| 1.8 | 0.003 | 0.446 | 0.002 | 0.014 | 0.010 | 0.002 | 0.001 | 0.009 | 0.044 | 0.003 | 0.019 | 0.031 | 0.004 | 0.002 | 0.006 | 0.006 | 230 | 3.78 |
| 2.0 | 0.003 | 0.444 | 0.003 | 0.020 | 0.010 | 0.002 | 0.002 | 0.009 | 0.044 | 0.004 | 0.025 | 0.035 | 0.004 | 0.001 | 0.005 | 0.006 | 224 | 3.71 |
| 2.2 | 0.003 | 0.377 | 0.004 | 0.019 | 0.007 | 0.002 | 0.003 | 0.008 | 0.044 | 0.005 | 0.024 | 0.030 | 0.003 | 0.001 | 0.005 | 0.005 | 211 | 3.52 |
| 2.4 | 0.003 | 0.286 | 0.006 | 0.015 | 0.006 | 0.001 | 0.003 | 0.007 | 0.043 | 0.006 | 0.019 | 0.023 | 0.002 | 0.000 | 0.004 | 0.004 | 196 | 3.29 |
| 2.6 | 0.004 | 0.254 | 0.012 | 0.013 | 0.005 | 0.002 | 0.005 | 0.007 | 0.058 | 0.008 | 0.015 | 0.019 | 0.002 | 0.000 | 0.003 | 0.003 | 194 | 3.26 |
| 2.8 | 0.005 | 0.260 | 0.019 | 0.012 | 0.005 | 0.002 | 0.004 | 0.007 | 0.072 | 0.011 | 0.016 | 0.021 | 0.002 | 0.000 | 0.004 | 0.003 | 197 | 3.35 |
| 3.0 | 0.004 | 0.214 | 0.017 | 0.009 | 0.004 | 0.002 | 0.003 | 0.005 | 0.056 | 0.015 | 0.016 | 0.021 | 0.002 | 0.000 | 0.003 | 0.002 | 192 | 3.44 |
| 3.2 | 0.004 | 0.172 | 0.012 | 0.006 | 0.003 | 0.001 | 0.003 | 0.004 | 0.046 | 0.019 | 0.013 | 0.021 | 0.002 | 0.000 | 0.002 | 0.002 | 200 | 3.84 |
| 3.4 | 0.006 | 0.177 | 0.008 | 0.005 | 0.002 | 0.001 | 0.007 | 0.004 | 0.049 | 0.034 | 0.011 | 0.034 | 0.002 | 0.000 | 0.002 | 0.001 | 245 | 4.95 |
| 3.6 | 0.008 | 0.217 | 0.005 | 0.004 | 0.003 | 0.001 | 0.013 | 0.004 | 0.072 | 0.053 | 0.013 | 0.058 | 0.002 | 0.000 | 0.002 | 0.002 | 317 | 6.34 |
| 3.8 | 0.009 | 0.239 | 0.004 | 0.005 | 0.004 | 0.001 | 0.017 | 0.006 | 0.106 | 0.055 | 0.016 | 0.068 | 0.002 | 0.000 | 0.002 | 0.002 | 360 | 6.97 |
| 4.0 | 0.006 | 0.209 | 0.004 | 0.006 | 0.004 | 0.001 | 0.015 | 0.006 | 0.106 | 0.049 | 0.015 | 0.061 | 0.001 | 0.000 | 0.002 | 0.002 | 337 | 6.15 |
| 4.2 | 0.003 | 0.108 | 0.002 | 0.004 | 0.002 | 0.001 | 0.009 | 0.004 | 0.088 | 0.026 | 0.006 | 0.028 | 0.001 | 0.000 | 0.002 | 0.001 | 291 | 4.34 |
| 4.4 | 0.001 | 0.035 | 0.001 | 0.002 | 0.001 | 0.000 | 0.003 | 0.002 | 0.166 | 0.007 | 0.001 | 0.006 | 0.000 | 0.000 | 0.001 | 0.001 | 328 | 3 |
| 4.6 | 0.002 | 0.028 | 0.001 | 0.002 | 0.001 | 0.000 | 0.001 | 0.002 | 0.452 | 0.001 | 0.000 | 0.001 | 0.000 | 0.000 | 0.001 | 0.000 | 467 | 2.91 |
| 4.8 | 0.002 | 0.053 | 0.002 | 0.003 | 0.002 | 0.000 | 0.003 | 0.003 | 0.586 | 0.000 | 0.000 | 0.001 | 0.000 | 0.000 | 0.002 | 0.000 | 598 | 3.4 |
| 5.0 | 0.002 | 0.077 | 0.003 | 0.005 | 0.002 | 0.001 | 0.005 | 0.004 | 0.601 | 0.000 | 0.000 | 0.001 | 0.000 | 0.000 | 0.002 | 0.000 | 654 | 3.73 |
| 5.2 | 0.001 | 0.091 | 0.005 | 0.005 | 0.002 | 0.001 | 0.005 | 0.004 | 0.555 | 0.000 | 0.000 | 0.001 | 0.000 | 0.000 | 0.002 | 0.000 | 664 | 3.89 |
| 5.4 | 0.001 | 0.134 | 0.010 | 0.006 | 0.003 | 0.001 | 0.010 | 0.004 | 0.636 | 0.000 | 0.000 | 0.002 | 0.000 | 0.000 | 0.003 | 0.001 | 634 | 3.92 |
| 5.6 | 0.001 | 0.124 | 0.008 | 0.006 | 0.003 | 0.001 | 0.016 | 0.003 | 0.482 | 0.000 | 0.000 | 0.002 | 0.000 | 0.000 | 0.003 | 0.001 | 509 | 3.48 |
| 5.8 | 0.001 | 0.058 | 0.003 | 0.002 | 0.002 | 0.001 | 0.014 | 0.001 | 0.175 | 0.000 | 0.000 | 0.005 | 0.000 | 0.000 | 0.001 | 0.000 | 370 | 3.16 |
| 6.0 | 0.002 | 0.015 | 0.001 | 0.001 | 0.000 | 0.000 | 0.004 | 0.000 | 0.038 | 0.000 | 0.000 | 0.043 | 0.000 | 0.000 | 0.000 | 0.000 | 499 | 5.63 |
| 6.2 | 0.005 | 0.005 | 0.000 | 0.000 | 0.000 | 0.000 | 0.000 | 0.000 | 0.003 | 0.000 | 0.000 | 0.284 | 0.000 | 0.000 | 0.000 | 0.000 | 1150 | 13.9 |
| 6.4 | 0.008 | 0.012 | 0.000 | 0.000 | 0.000 | 0.000 | 0.000 | 0.000 | 0.000 | 0.001 | 0.001 | 0.923 | 0.000 | 0.000 | 0.001 | 0.000 | 2140 | 26 |
| 6.6 | 0.006 | 0.019 | 0.000 | 0.000 | 0.000 | 0.000 | 0.000 | 0.000 | 0.000 | 0.001 | 0.002 | 1.282 | 0.000 | 0.000 | 0.002 | 0.000 | 2880 | 35.1 |
| 6.8 | 0.004 | 0.026 | 0.001 | 0.000 | 0.000 | 0.000 | 0.000 | 0.000 | 0.000 | 0.001 | 0.003 | 1.189 | 0.000 | 0.000 | 0.004 | 0.000 | 3110 | 37.9 |
| 7.0 | 0.004 | 0.035 | 0.000 | 0.000 | 0.000 | 0.000 | 0.000 | 0.000 | 0.000 | 0.001 | 0.003 | 1.129 | 0.000 | 0.000 | 0.005 | 0.000 | 3180 | 38.8 |
| 7.2 | 0.003 | 0.055 | 0.000 | 0.000 | 0.000 | 0.000 | 0.000 | 0.000 | 0.000 | 0.004 | 0.006 | 1.321 | 0.000 | 0.000 | 0.006 | 0.000 | 3280 | 40.2 |
| 7.4 | 0.003 | 0.081 | 0.000 | 0.000 | 0.000 | 0.000 | 0.000 | 0.000 | 0.000 | 0.009 | 0.007 | 1.356 | 0.001 | 0.000 | 0.004 | 0.000 | 3050 | 37.6 |
| 7.6 | 0.002 | 0.074 | 0.000 | 0.000 | 0.000 | 0.000 | 0.000 | 0.000 | 0.000 | 0.011 | 0.004 | 0.923 | 0.000 | 0.000 | 0.002 | 0.000 | 2240 | 27.7 |
| 7.8 | 0.000 | 0.033 | 0.000 | 0.000 | 0.000 | 0.000 | 0.000 | 0.000 | 0.000 | 0.008 | 0.001 | 0.325 | 0.000 | 0.000 | 0.001 | 0.000 | 1180 | 14.7 |
| 8.0 | 0.000 | 0.006 | 0.000 | 0.000 | 0.000 | 0.000 | 0.000 | 0.000 | 0.000 | 0.002 | 0.000 | 0.051 | 0.000 | 0.000 | 0.000 | 0.000 | 426 | 5.32 |
| 8.2 | 0.000 | 0.000 | 0.000 | 0.000 | 0.000 | 0.000 | 0.000 | 0.000 | 0.000 | 0.000 | 0.000 | 0.003 | 0.000 | 0.000 | 0.000 | 0.000 | 100 | 1.26 |
| 10.0 | 0.000 | 0.000 | 0.000 | 0.000 | 0.000 | 0.000 | 0.000 | 0.000 | 0.000 | 0.000 | 0.000 | 0.000 | 0.000 | 0.000 | 0.004 | 0.000 | 26.5 | 1.31 |
| 10.2 | 0.000 | 0.000 | 0.000 | 0.000 | 0.000 | 0.000 | 0.000 | 0.000 | 0.000 | 0.000 | 0.000 | 0.000 | 0.000 | 0.000 | 0.038 | 0.000 | 74.8 | 3.68 |
| 10.4 | 0.001 | 0.001 | 0.000 | 0.000 | 0.000 | 0.000 | 0.000 | 0.000 | 0.000 | 0.000 | 0.000 | 0.000 | 0.000 | 0.000 | 0.097 | 0.000 | 147 | 7.23 |
| 10.6 | 0.002 | 0.001 | 0.000 | 0.000 | 0.000 | 0.000 | 0.000 | 0.000 | 0.000 | 0.000 | 0.000 | 0.001 | 0.000 | 0.000 | 0.142 | 0.000 | 245 | 11.9 |
| 10.8 | 0.006 | 0.001 | 0.000 | 0.000 | 0.000 | 0.000 | 0.000 | 0.000 | 0.000 | 0.000 | 0.000 | 0.001 | 0.000 | 0.000 | 0.200 | 0.000 | 409 | 19.9 |
| 11.0 | 0.011 | 0.004 | 0.000 | 0.000 | 0.000 | 0.000 | 0.000 | 0.000 | 0.000 | 0.000 | 0.000 | 0.003 | 0.000 | 0.000 | 0.423 | 0.000 | 642 | 31.2 |
| 11.2 | 0.013 | 0.010 | 0.000 | 0.000 | 0.000 | 0.000 | 0.000 | 0.000 | 0.001 | 0.000 | 0.001 | 0.005 | 0.000 | 0.000 | 0.672 | 0.000 | 769 | 37.4 |
| 11.4 | 0.008 | 0.007 | 0.000 | 0.000 | 0.000 | 0.000 | 0.000 | 0.000 | 0.001 | 0.000 | 0.000 | 0.003 | 0.000 | 0.000 | 0.451 | 0.000 | 629 | 30.5 |
| 11.6 | 0.005 | 0.002 | 0.000 | 0.000 | 0.000 | 0.000 | 0.000 | 0.000 | 0.000 | 0.000 | 0.000 | 0.001 | 0.000 | 0.000 | 0.138 | 0.000 | 361 | 17.5 |
| 11.8 | 0.004 | 0.002 | 0.000 | 0.000 | 0.000 | 0.000 | 0.000 | 0.000 | 0.000 | 0.000 | 0.000 | 0.001 | 0.000 | 0.000 | 0.095 | 0.000 | 183 | 8.84 |
| 12.0 | 0.002 | 0.001 | 0.000 | 0.000 | 0.000 | 0.000 | 0.000 | 0.000 | 0.000 | 0.000 | 0.000 | 0.000 | 0.000 | 0.000 | 0.061 | 0.000 | 98 | 4.72 |
| 12.2 | 0.001 | 0.000 | 0.000 | 0.000 | 0.000 | 0.000 | 0.000 | 0.000 | 0.000 | 0.000 | 0.000 | 0.000 | 0.000 | 0.000 | 0.019 | 0.000 | 46.1 | 2.22 |
| 12.4 | 0.000 | 0.000 | 0.000 | 0.000 | 0.000 | 0.000 | 0.000 | 0.000 | 0.000 | 0.000 | 0.000 | 0.000 | 0.000 | 0.000 | 0.002 | 0.000 | 15.3 | 0.738 |
| 16.4 | 0.007 | 0.000 | 0.000 | 0.000 | 0.000 | 0.000 | 0.000 | 0.000 | 0.000 | 0.000 | 0.000 | 0.000 | 0.000 | 0.000 | 0.000 | 0.000 | 58.2 | 1.19 |
| 16.6 | 0.109 | 0.000 | 0.001 | 0.002 | 0.001 | 0.000 | 0.000 | 0.000 | 0.000 | 0.000 | 0.001 | 0.002 | 0.000 | 0.000 | 0.002 | 0.000 | 159 | 3.26 |
| 16.8 | 0.319 | 0.000 | 0.002 | 0.005 | 0.004 | 0.001 | 0.000 | 0.000 | 0.000 | 0.001 | 0.002 | 0.005 | 0.001 | 0.001 | 0.006 | 0.001 | 249 | 5.12 |
| 17.0 | 0.219 | 0.000 | 0.002 | 0.004 | 0.003 | 0.001 | 0.000 | 0.000 | 0.000 | 0.001 | 0.002 | 0.003 | 0.000 | 0.001 | 0.006 | 0.000 | 249 | 5.14 |
| 17.2 | 0.080 | 0.000 | 0.000 | 0.001 | 0.001 | 0.000 | 0.000 | 0.000 | 0.001 | 0.000 | 0.001 | 0.001 | 0.000 | 0.000 | 0.002 | 0.000 | 260 | 5.35 |
| 17.4 | 0.296 | 0.000 | 0.000 | 0.003 | 0.003 | 0.001 | 0.001 | 0.003 | 0.004 | 0.001 | 0.002 | 0.003 | 0.001 | 0.001 | 0.002 | 0.000 | 417 | 8.52 |
| 17.6 | 0.661 | 0.000 | 0.001 | 0.005 | 0.004 | 0.001 | 0.002 | 0.005 | 0.006 | 0.003 | 0.007 | 0.011 | 0.002 | 0.002 | 0.007 | 0.001 | 617 | 12.6 |
| 17.8 | 0.582 | 0.000 | 0.003 | 0.007 | 0.004 | 0.002 | 0.002 | 0.004 | 0.004 | 0.004 | 0.007 | 0.012 | 0.002 | 0.001 | 0.006 | 0.000 | 687 | 14 |
| 18.0 | 0.572 | 0.000 | 0.006 | 0.008 | 0.004 | 0.002 | 0.003 | 0.004 | 0.003 | 0.005 | 0.008 | 0.011 | 0.002 | 0.000 | 0.002 | 0.000 | 624 | 12.6 |
| 18.2 | 0.430 | 0.000 | 0.006 | 0.005 | 0.003 | 0.002 | 0.004 | 0.003 | 0.002 | 0.006 | 0.005 | 0.007 | 0.001 | 0.000 | 0.001 | 0.000 | 468 | 9.5 |
| 18.4 | 0.182 | 0.000 | 0.004 | 0.002 | 0.001 | 0.001 | 0.004 | 0.001 | 0.000 | 0.004 | 0.002 | 0.002 | 0.000 | 0.000 | 0.000 | 0.000 | 268 | 5.52 |
| 18.6 | 0.052 | 0.000 | 0.002 | 0.001 | 0.000 | 0.000 | 0.002 | 0.000 | 0.000 | 0.001 | 0.000 | 0.000 | 0.000 | 0.000 | 0.000 | 0.000 | 112 | 2.35 |
| 18.8 | 0.006 | 0.000 | 0.000 | 0.000 | 0.000 | 0.000 | 0.000 | 0.000 | 0.000 | 0.000 | 0.000 | 0.000 | 0.000 | 0.000 | 0.000 | 0.000 | 33.3 | 0.708 |
| 25.8 | 0.000 | 0.000 | 0.000 | 0.000 | 0.000 | 0.000 | 0.000 | 0.000 | 0.000 | 0.000 | 0.000 | 0.000 | 0.000 | 0.007 | 0.000 | 0.000 | 77.7 | 5.39 |
| 26.0 | 0.000 | 0.000 | 0.000 | 0.000 | 0.000 | 0.000 | 0.000 | 0.000 | 0.000 | 0.000 | 0.000 | 0.000 | 0.000 | 0.104 | 0.000 | 0.000 | 226 | 15.7 |
| 26.2 | 0.001 | 0.000 | 0.000 | 0.000 | 0.000 | 0.000 | 0.000 | 0.000 | 0.000 | 0.000 | 0.000 | 0.000 | 0.000 | 0.342 | 0.000 | 0.000 | 383 | 26.6 |
| 26.4 | 0.001 | 0.000 | 0.000 | 0.000 | 0.000 | 0.000 | 0.000 | 0.000 | 0.000 | 0.000 | 0.000 | 0.000 | 0.000 | 0.342 | 0.000 | 0.000 | 383 | 26.6 |
| 26.6 | 0.000 | 0.000 | 0.000 | 0.000 | 0.000 | 0.000 | 0.000 | 0.000 | 0.000 | 0.000 | 0.000 | 0.000 | 0.000 | 0.103 | 0.000 | 0.000 | 225 | 15.6 |
| 26.8 | 0.000 | 0.000 | 0.000 | 0.000 | 0.000 | 0.000 | 0.000 | 0.000 | 0.000 | 0.000 | 0.000 | 0.000 | 0.000 | 0.007 | 0.000 | 0.000 | 77.4 | 5.37 |

The peaks at 1.5 keV are below. A peak's place in LAK is the energy that has the same share of the electrons above it.

| Phase | Binding energy (eV) | In LAK (eV) | Height (b/eV per atom) | Made of |
| --- | --- | --- | --- | --- |
| F1-1 | 1.0 ± <0.1 | 1.0 | 296 | Cd d 45%, Zn d 17%, O p 17%, Ba p 11% |
| F1-1 | 3.8 ± 0.1 | 3.7 | 360 | Cd d 43%, Zn d 28%, Cd s 11% |
| F1-1 | 5.2 ± 0.1 | 5.1 | 664 | Zn d 95% |
| F1-1 | 7.2 ± 0.1 | 7.3 | 3280 | Cd d 99% |
| F1-1 | 11.2 ± 0.1 | 11.3 | 769 | Ba p 97% |
| F1-1 | 17.8 ± 0.5 | 18.3 | 687 | O s 91% |
| F1-1 | 26.3 ± 0.1 | 26.4 | 409 | Ba s 100% |

### BaMgZnCd2O5, polymorph F1, ordering F1-18

In r²SCAN, on a 5×5×2 mesh, the highest filled level is at 4.4901 eV. The settings and the last cycles are below, and then, as a sample of VASP's projections, those of the highest filled band at the first k-point. The atoms are 20 O, 4 Mg, 4 Zn, 8 Cd, 4 Ba, in that order.

```
ENCUT = 500
ISMEAR = 0
SIGMA = 0.03
METAGGA = R2SCAN
LORBIT = 1
RWIGS = 0.85 1.41 1.22 1.44 1.45

       N       E                     dE             d eps       ncg     rms          rms(c)
DAV:   7    -0.522363765939E+03   -0.23696E-04   -0.40476E-04 12224   0.143E-01    0.350E-02
DAV:   8    -0.522363749804E+03    0.16136E-04   -0.44209E-05  7632   0.833E-02
   1 F= -.52236375E+03 E0= -.52236375E+03  d E =-.617795E-18

band   156 # energy    4.48982561 # occ.  2.00000000
ion      s     py     pz     px    dxy    dyz    dz2    dxz  x2-y2  fy3x2   fxyz   fyz2    fz3   fxz2   fzx2    fx3    tot
    1  0.000  0.039  0.000  0.003  0.000  0.000  0.000  0.000  0.000  0.000  0.000  0.000  0.000  0.000  0.000  0.000  0.041
    2  0.000  0.031  0.000  0.006  0.000  0.000  0.000  0.000  0.000  0.000  0.000  0.000  0.000  0.000  0.000  0.000  0.037
    3  0.000  0.044  0.000  0.025  0.000  0.000  0.000  0.000  0.000  0.000  0.000  0.000  0.000  0.000  0.000  0.000  0.069
    4  0.000  0.047  0.000  0.001  0.000  0.000  0.000  0.000  0.000  0.000  0.000  0.000  0.000  0.000  0.000  0.000  0.047
    5  0.000  0.015  0.000  0.009  0.000  0.000  0.000  0.000  0.000  0.000  0.000  0.000  0.000  0.000  0.000  0.000  0.025
    6  0.000  0.000  0.046  0.000  0.000  0.000  0.000  0.000  0.000  0.000  0.000  0.000  0.000  0.000  0.000  0.000  0.047
    7  0.000  0.002  0.001  0.000  0.000  0.000  0.000  0.000  0.000  0.000  0.000  0.000  0.000  0.000  0.000  0.000  0.004
    8  0.000  0.005  0.001  0.000  0.000  0.000  0.000  0.000  0.000  0.000  0.000  0.000  0.000  0.000  0.000  0.000  0.006
    9  0.000  0.000  0.020  0.000  0.000  0.000  0.000  0.000  0.000  0.000  0.000  0.000  0.000  0.000  0.000  0.000  0.021
   10  0.000  0.006  0.000  0.006  0.000  0.000  0.000  0.000  0.000  0.000  0.000  0.000  0.000  0.000  0.000  0.000  0.013
   11  0.000  0.038  0.000  0.003  0.000  0.000  0.000  0.000  0.000  0.000  0.000  0.000  0.000  0.000  0.000  0.000  0.041
   12  0.000  0.030  0.000  0.006  0.000  0.000  0.000  0.000  0.000  0.000  0.000  0.000  0.000  0.000  0.000  0.000  0.036
   13  0.000  0.043  0.000  0.025  0.000  0.000  0.000  0.000  0.000  0.000  0.000  0.000  0.000  0.000  0.000  0.000  0.068
   14  0.000  0.046  0.000  0.001  0.000  0.000  0.000  0.000  0.000  0.000  0.000  0.000  0.000  0.000  0.000  0.000  0.047
   15  0.000  0.015  0.001  0.009  0.000  0.000  0.000  0.000  0.000  0.000  0.000  0.000  0.000  0.000  0.000  0.000  0.024
   16  0.000  0.000  0.041  0.000  0.000  0.000  0.000  0.000  0.000  0.000  0.000  0.000  0.000  0.000  0.000  0.000  0.042
   17  0.000  0.001  0.000  0.001  0.000  0.000  0.000  0.000  0.000  0.000  0.000  0.000  0.000  0.000  0.000  0.000  0.002
   18  0.000  0.004  0.001  0.000  0.000  0.000  0.000  0.000  0.000  0.000  0.000  0.000  0.000  0.000  0.000  0.000  0.005
   19  0.000  0.000  0.018  0.000  0.000  0.000  0.000  0.000  0.000  0.000  0.000  0.000  0.000  0.000  0.000  0.000  0.018
   20  0.000  0.006  0.000  0.006  0.000  0.000  0.000  0.000  0.000  0.000  0.000  0.000  0.000  0.000  0.000  0.000  0.012
   21  0.000  0.000  0.000  0.000  0.000  0.000  0.000  0.000  0.000  0.000  0.000  0.000  0.000  0.000  0.000  0.000  0.001
   22  0.000  0.000  0.002  0.000  0.003  0.000  0.003  0.000  0.000  0.000  0.000  0.000  0.001  0.000  0.000  0.000  0.010
   23  0.000  0.000  0.000  0.000  0.000  0.000  0.000  0.000  0.000  0.000  0.000  0.000  0.000  0.000  0.000  0.000  0.001
   24  0.000  0.000  0.001  0.000  0.002  0.000  0.002  0.000  0.000  0.000  0.000  0.000  0.000  0.000  0.000  0.000  0.005
   25  0.002  0.000  0.002  0.000  0.003  0.000  0.013  0.000  0.000  0.000  0.000  0.000  0.000  0.000  0.000  0.000  0.021
   26  0.000  0.000  0.000  0.000  0.002  0.000  0.001  0.000  0.000  0.000  0.000  0.000  0.000  0.000  0.000  0.000  0.004
   27  0.001  0.000  0.001  0.000  0.002  0.000  0.006  0.000  0.000  0.000  0.000  0.000  0.000  0.000  0.000  0.000  0.010
   28  0.000  0.000  0.000  0.000  0.002  0.000  0.000  0.000  0.001  0.000  0.000  0.000  0.000  0.000  0.000  0.000  0.002
   29  0.001  0.000  0.000  0.000  0.007  0.000  0.009  0.000  0.001  0.000  0.000  0.000  0.000  0.000  0.000  0.000  0.018
   30  0.000  0.000  0.000  0.000  0.009  0.000  0.006  0.000  0.000  0.000  0.000  0.000  0.000  0.000  0.000  0.000  0.015
   31  0.000  0.000  0.000  0.000  0.004  0.000  0.003  0.000  0.000  0.000  0.000  0.000  0.000  0.000  0.000  0.000  0.007
   32  0.001  0.000  0.000  0.000  0.017  0.000  0.022  0.000  0.001  0.000  0.000  0.000  0.000  0.000  0.000  0.000  0.042
   33  0.000  0.000  0.000  0.000  0.007  0.000  0.009  0.000  0.000  0.000  0.000  0.000  0.000  0.000  0.000  0.000  0.017
   34  0.000  0.000  0.000  0.000  0.009  0.000  0.006  0.000  0.000  0.000  0.000  0.000  0.000  0.000  0.000  0.000  0.016
   35  0.000  0.000  0.000  0.000  0.004  0.000  0.003  0.000  0.000  0.000  0.000  0.000  0.000  0.000  0.000  0.000  0.008
   36  0.001  0.000  0.000  0.000  0.015  0.000  0.022  0.000  0.001  0.000  0.000  0.000  0.000  0.000  0.000  0.000  0.040
   37  0.000  0.000  0.000  0.000  0.000  0.000  0.000  0.000  0.000  0.000  0.000  0.000  0.000  0.000  0.000  0.000  0.000
   38  0.000  0.000  0.000  0.000  0.000  0.000  0.000  0.000  0.000  0.000  0.000  0.000  0.000  0.000  0.000  0.000  0.000
   39  0.000  0.000  0.000  0.000  0.000  0.000  0.000  0.000  0.000  0.000  0.000  0.000  0.000  0.000  0.000  0.000  0.000
   40  0.000  0.000  0.000  0.000  0.000  0.000  0.000  0.000  0.000  0.000  0.000  0.000  0.000  0.000  0.000  0.000  0.000
tot    0.009  0.373  0.139  0.100  0.085  0.000  0.106  0.000  0.006  0.000  0.002  0.000  0.002  0.000  0.001  0.000  0.822
```

In LAK, on a 5×5×2 mesh, the highest filled level is at 4.7138 eV. The settings and the last cycles are below, and then, as a sample of VASP's projections, those of the highest filled band at the first k-point. The atoms are 20 O, 4 Mg, 4 Zn, 8 Cd, 4 Ba, in that order.

```
ENCUT = 500
ISMEAR = 0
SIGMA = 0.03
METAGGA = LAK
LORBIT = 1
RWIGS = 0.85 1.41 1.22 1.44 1.45

       N       E                     dE             d eps       ncg     rms          rms(c)
DAV:   9     0.261745966896E+03    0.77663E-04   -0.11454E-04  9360   0.968E-02    0.235E-02
DAV:  10     0.261745985886E+03    0.18991E-04   -0.16435E-04  9424   0.980E-02
   1 F= 0.26174599E+03 E0= 0.26174599E+03  d E =-.884843E-11

band   156 # energy    4.71363619 # occ.  2.00000000
ion      s     py     pz     px    dxy    dyz    dz2    dxz  x2-y2  fy3x2   fxyz   fyz2    fz3   fxz2   fzx2    fx3    tot
    1  0.000  0.039  0.000  0.001  0.000  0.000  0.000  0.000  0.000  0.000  0.000  0.000  0.000  0.000  0.000  0.000  0.040
    2  0.000  0.036  0.000  0.023  0.000  0.000  0.000  0.000  0.000  0.000  0.000  0.000  0.000  0.000  0.000  0.000  0.059
    3  0.000  0.032  0.000  0.005  0.000  0.000  0.000  0.000  0.000  0.000  0.000  0.000  0.000  0.000  0.000  0.000  0.037
    4  0.000  0.036  0.000  0.002  0.000  0.000  0.000  0.000  0.000  0.000  0.000  0.000  0.000  0.000  0.000  0.000  0.038
    5  0.000  0.018  0.000  0.001  0.000  0.000  0.000  0.000  0.000  0.000  0.000  0.000  0.000  0.000  0.000  0.000  0.019
    6  0.000  0.000  0.022  0.000  0.000  0.000  0.000  0.000  0.000  0.000  0.000  0.000  0.000  0.000  0.000  0.000  0.022
    7  0.000  0.004  0.005  0.001  0.000  0.000  0.000  0.000  0.000  0.000  0.000  0.000  0.000  0.000  0.000  0.000  0.009
    8  0.000  0.011  0.001  0.007  0.000  0.000  0.000  0.000  0.000  0.000  0.000  0.000  0.000  0.000  0.000  0.000  0.018
    9  0.000  0.000  0.042  0.000  0.000  0.000  0.000  0.000  0.000  0.000  0.000  0.000  0.000  0.000  0.000  0.000  0.043
   10  0.000  0.012  0.000  0.015  0.000  0.000  0.000  0.000  0.000  0.000  0.000  0.000  0.000  0.000  0.000  0.000  0.027
   11  0.000  0.039  0.000  0.001  0.000  0.000  0.000  0.000  0.000  0.000  0.000  0.000  0.000  0.000  0.000  0.000  0.039
   12  0.000  0.035  0.000  0.022  0.000  0.000  0.000  0.000  0.000  0.000  0.000  0.000  0.000  0.000  0.000  0.000  0.057
   13  0.000  0.032  0.000  0.005  0.000  0.000  0.000  0.000  0.000  0.000  0.000  0.000  0.000  0.000  0.000  0.000  0.037
   14  0.000  0.035  0.000  0.002  0.000  0.000  0.000  0.000  0.000  0.000  0.000  0.000  0.000  0.000  0.000  0.000  0.038
   15  0.000  0.017  0.001  0.001  0.000  0.000  0.000  0.000  0.000  0.000  0.000  0.000  0.000  0.000  0.000  0.000  0.019
   16  0.000  0.000  0.018  0.000  0.000  0.000  0.000  0.000  0.000  0.000  0.000  0.000  0.000  0.000  0.000  0.000  0.018
   17  0.000  0.003  0.000  0.002  0.000  0.000  0.000  0.000  0.000  0.000  0.000  0.000  0.000  0.000  0.000  0.000  0.004
   18  0.000  0.010  0.001  0.006  0.000  0.000  0.000  0.000  0.000  0.000  0.000  0.000  0.000  0.000  0.000  0.000  0.017
   19  0.000  0.000  0.036  0.000  0.000  0.000  0.000  0.000  0.000  0.000  0.000  0.000  0.000  0.000  0.000  0.000  0.036
   20  0.000  0.011  0.000  0.015  0.000  0.000  0.000  0.000  0.000  0.000  0.000  0.000  0.000  0.000  0.000  0.000  0.026
   21  0.000  0.000  0.000  0.000  0.000  0.000  0.000  0.000  0.000  0.000  0.000  0.000  0.000  0.000  0.000  0.000  0.001
   22  0.000  0.000  0.001  0.000  0.002  0.000  0.001  0.000  0.000  0.000  0.000  0.000  0.000  0.000  0.000  0.000  0.005
   23  0.000  0.000  0.000  0.000  0.000  0.000  0.000  0.000  0.000  0.000  0.000  0.000  0.000  0.000  0.000  0.000  0.001
   24  0.000  0.000  0.002  0.000  0.004  0.000  0.003  0.000  0.000  0.000  0.000  0.000  0.001  0.000  0.000  0.000  0.010
   25  0.001  0.000  0.001  0.000  0.002  0.000  0.006  0.000  0.000  0.000  0.000  0.000  0.000  0.000  0.000  0.000  0.010
   26  0.000  0.000  0.000  0.000  0.006  0.000  0.004  0.000  0.000  0.000  0.000  0.000  0.000  0.000  0.000  0.000  0.011
   27  0.002  0.000  0.002  0.000  0.004  0.000  0.013  0.000  0.000  0.000  0.000  0.000  0.000  0.000  0.000  0.000  0.022
   28  0.000  0.000  0.000  0.000  0.007  0.000  0.001  0.000  0.000  0.000  0.000  0.000  0.000  0.000  0.000  0.000  0.009
   29  0.001  0.000  0.000  0.000  0.014  0.000  0.018  0.000  0.001  0.000  0.000  0.000  0.000  0.000  0.000  0.000  0.035
   30  0.000  0.000  0.000  0.000  0.003  0.000  0.002  0.000  0.000  0.000  0.000  0.000  0.000  0.000  0.000  0.000  0.006
   31  0.000  0.000  0.000  0.000  0.008  0.000  0.005  0.000  0.000  0.000  0.000  0.000  0.000  0.000  0.000  0.000  0.014
   32  0.000  0.000  0.000  0.000  0.007  0.000  0.009  0.000  0.001  0.000  0.000  0.000  0.000  0.000  0.000  0.000  0.018
   33  0.000  0.000  0.000  0.000  0.013  0.000  0.018  0.000  0.001  0.000  0.000  0.000  0.000  0.000  0.000  0.000  0.032
   34  0.000  0.000  0.000  0.000  0.003  0.000  0.002  0.000  0.000  0.000  0.000  0.000  0.000  0.000  0.000  0.000  0.006
   35  0.000  0.000  0.000  0.000  0.008  0.000  0.006  0.000  0.000  0.000  0.000  0.000  0.000  0.000  0.000  0.000  0.014
   36  0.000  0.000  0.000  0.000  0.006  0.000  0.009  0.000  0.001  0.000  0.000  0.000  0.000  0.000  0.000  0.000  0.017
   37  0.000  0.000  0.001  0.000  0.000  0.000  0.000  0.000  0.000  0.000  0.000  0.000  0.000  0.000  0.000  0.000  0.001
   38  0.000  0.000  0.000  0.000  0.000  0.000  0.000  0.000  0.000  0.000  0.000  0.000  0.000  0.000  0.000  0.000  0.000
   39  0.000  0.000  0.001  0.000  0.000  0.000  0.000  0.000  0.000  0.000  0.000  0.000  0.000  0.000  0.000  0.000  0.001
   40  0.000  0.000  0.000  0.000  0.000  0.000  0.000  0.000  0.000  0.000  0.000  0.000  0.000  0.000  0.000  0.000  0.000
tot    0.008  0.370  0.133  0.110  0.087  0.000  0.100  0.000  0.005  0.000  0.002  0.000  0.002  0.000  0.001  0.000  0.819
```

The filled states of r²SCAN, per eV and atom, summed from VASP's projections with a Gaussian of standard deviation 0.15 eV, and the two spectra in barns per eV and atom, are below. Rows with next to no filled states are left out.

| Binding energy (eV) | O s | O p | Mg s | Mg p | Mg d | Zn s | Zn p | Zn d | Cd s | Cd p | Cd d | Cd f | Ba s | Ba p | Ba d | At 1.5 keV | At 6 keV |
| --- | --- | --- | --- | --- | --- | --- | --- | --- | --- | --- | --- | --- | --- | --- | --- | --- | --- |
| -0.2 | 0.000 | 0.008 | 0.000 | 0.000 | 0.000 | 0.000 | 0.000 | 0.001 | 0.000 | 0.000 | 0.002 | 0.000 | 0.000 | 0.000 | 0.000 | 20.6 | 0.241 |
| 0.0 | 0.000 | 0.060 | 0.000 | 0.000 | 0.001 | 0.000 | 0.000 | 0.007 | 0.000 | 0.000 | 0.011 | 0.000 | 0.000 | 0.000 | 0.000 | 58.3 | 0.709 |
| 0.2 | 0.001 | 0.180 | 0.000 | 0.001 | 0.002 | 0.001 | 0.001 | 0.022 | 0.001 | 0.001 | 0.025 | 0.001 | 0.000 | 0.002 | 0.000 | 117 | 1.52 |
| 0.4 | 0.001 | 0.361 | 0.000 | 0.003 | 0.004 | 0.001 | 0.002 | 0.039 | 0.001 | 0.003 | 0.035 | 0.001 | 0.000 | 0.006 | 0.002 | 185 | 2.58 |
| 0.6 | 0.001 | 0.521 | 0.001 | 0.004 | 0.007 | 0.001 | 0.004 | 0.050 | 0.002 | 0.005 | 0.045 | 0.002 | 0.000 | 0.011 | 0.004 | 245 | 3.6 |
| 0.8 | 0.002 | 0.602 | 0.001 | 0.006 | 0.009 | 0.001 | 0.006 | 0.053 | 0.002 | 0.008 | 0.050 | 0.003 | 0.001 | 0.012 | 0.006 | 283 | 4.32 |
| 1.0 | 0.002 | 0.622 | 0.001 | 0.008 | 0.009 | 0.001 | 0.007 | 0.048 | 0.003 | 0.012 | 0.054 | 0.004 | 0.001 | 0.012 | 0.008 | 296 | 4.67 |
| 1.2 | 0.003 | 0.596 | 0.002 | 0.011 | 0.010 | 0.001 | 0.007 | 0.045 | 0.003 | 0.014 | 0.050 | 0.004 | 0.001 | 0.012 | 0.008 | 287 | 4.63 |
| 1.4 | 0.003 | 0.532 | 0.002 | 0.012 | 0.010 | 0.001 | 0.007 | 0.044 | 0.003 | 0.014 | 0.040 | 0.004 | 0.002 | 0.009 | 0.007 | 264 | 4.32 |
| 1.6 | 0.003 | 0.489 | 0.003 | 0.015 | 0.011 | 0.001 | 0.007 | 0.042 | 0.003 | 0.015 | 0.034 | 0.004 | 0.002 | 0.008 | 0.007 | 243 | 4.05 |
| 1.8 | 0.003 | 0.461 | 0.004 | 0.016 | 0.010 | 0.002 | 0.008 | 0.041 | 0.003 | 0.019 | 0.034 | 0.004 | 0.002 | 0.007 | 0.007 | 231 | 3.87 |
| 2.0 | 0.003 | 0.430 | 0.004 | 0.015 | 0.010 | 0.002 | 0.009 | 0.041 | 0.004 | 0.022 | 0.033 | 0.004 | 0.002 | 0.005 | 0.006 | 217 | 3.65 |
| 2.2 | 0.003 | 0.345 | 0.005 | 0.014 | 0.008 | 0.003 | 0.009 | 0.039 | 0.004 | 0.020 | 0.026 | 0.003 | 0.001 | 0.004 | 0.005 | 200 | 3.36 |
| 2.4 | 0.003 | 0.301 | 0.007 | 0.014 | 0.006 | 0.003 | 0.009 | 0.041 | 0.005 | 0.019 | 0.023 | 0.002 | 0.000 | 0.003 | 0.004 | 189 | 3.2 |
| 2.6 | 0.004 | 0.267 | 0.009 | 0.012 | 0.005 | 0.003 | 0.008 | 0.044 | 0.007 | 0.018 | 0.024 | 0.002 | 0.000 | 0.003 | 0.004 | 185 | 3.21 |
| 2.8 | 0.004 | 0.239 | 0.014 | 0.010 | 0.005 | 0.004 | 0.008 | 0.048 | 0.010 | 0.016 | 0.022 | 0.002 | 0.000 | 0.004 | 0.003 | 185 | 3.29 |
| 3.0 | 0.004 | 0.210 | 0.014 | 0.009 | 0.004 | 0.004 | 0.007 | 0.052 | 0.012 | 0.014 | 0.018 | 0.002 | 0.000 | 0.004 | 0.002 | 190 | 3.48 |
| 3.2 | 0.005 | 0.194 | 0.013 | 0.007 | 0.004 | 0.005 | 0.006 | 0.058 | 0.019 | 0.013 | 0.023 | 0.002 | 0.000 | 0.003 | 0.002 | 217 | 4.07 |
| 3.4 | 0.007 | 0.210 | 0.012 | 0.007 | 0.004 | 0.010 | 0.006 | 0.076 | 0.032 | 0.012 | 0.035 | 0.002 | 0.000 | 0.003 | 0.002 | 273 | 5.21 |
| 3.6 | 0.009 | 0.236 | 0.008 | 0.008 | 0.004 | 0.014 | 0.006 | 0.092 | 0.048 | 0.014 | 0.056 | 0.002 | 0.000 | 0.003 | 0.002 | 337 | 6.42 |
| 3.8 | 0.008 | 0.237 | 0.004 | 0.007 | 0.003 | 0.014 | 0.005 | 0.100 | 0.057 | 0.016 | 0.074 | 0.002 | 0.000 | 0.002 | 0.002 | 364 | 6.8 |
| 4.0 | 0.005 | 0.177 | 0.003 | 0.004 | 0.002 | 0.011 | 0.003 | 0.097 | 0.044 | 0.015 | 0.062 | 0.001 | 0.000 | 0.002 | 0.001 | 331 | 5.81 |
| 4.2 | 0.002 | 0.091 | 0.002 | 0.002 | 0.001 | 0.008 | 0.002 | 0.096 | 0.022 | 0.008 | 0.028 | 0.000 | 0.000 | 0.001 | 0.001 | 289 | 4.14 |
| 4.4 | 0.001 | 0.039 | 0.001 | 0.001 | 0.001 | 0.006 | 0.001 | 0.167 | 0.008 | 0.002 | 0.008 | 0.000 | 0.000 | 0.001 | 0.001 | 345 | 3.17 |
| 4.6 | 0.002 | 0.036 | 0.001 | 0.002 | 0.001 | 0.004 | 0.001 | 0.465 | 0.004 | 0.000 | 0.004 | 0.000 | 0.000 | 0.001 | 0.001 | 519 | 3.48 |
| 4.8 | 0.003 | 0.064 | 0.002 | 0.004 | 0.002 | 0.004 | 0.002 | 0.672 | 0.004 | 0.001 | 0.007 | 0.000 | 0.000 | 0.002 | 0.001 | 698 | 4.32 |
| 5.0 | 0.003 | 0.107 | 0.004 | 0.006 | 0.002 | 0.006 | 0.004 | 0.728 | 0.005 | 0.001 | 0.010 | 0.000 | 0.000 | 0.003 | 0.001 | 763 | 4.7 |
| 5.2 | 0.002 | 0.113 | 0.007 | 0.007 | 0.002 | 0.006 | 0.004 | 0.630 | 0.002 | 0.001 | 0.006 | 0.000 | 0.000 | 0.002 | 0.000 | 693 | 4.29 |
| 5.4 | 0.001 | 0.101 | 0.009 | 0.004 | 0.002 | 0.008 | 0.003 | 0.444 | 0.000 | 0.000 | 0.002 | 0.000 | 0.000 | 0.002 | 0.000 | 553 | 3.54 |
| 5.6 | 0.001 | 0.105 | 0.006 | 0.003 | 0.002 | 0.015 | 0.003 | 0.369 | 0.000 | 0.000 | 0.001 | 0.000 | 0.000 | 0.002 | 0.000 | 404 | 2.81 |
| 5.8 | 0.000 | 0.058 | 0.002 | 0.002 | 0.001 | 0.011 | 0.002 | 0.174 | 0.000 | 0.000 | 0.002 | 0.000 | 0.000 | 0.001 | 0.000 | 287 | 2.39 |
| 6.0 | 0.001 | 0.009 | 0.000 | 0.000 | 0.000 | 0.002 | 0.000 | 0.024 | 0.000 | 0.000 | 0.022 | 0.000 | 0.000 | 0.000 | 0.000 | 370 | 4.1 |
| 6.2 | 0.004 | 0.004 | 0.000 | 0.000 | 0.000 | 0.000 | 0.000 | 0.001 | 0.000 | 0.000 | 0.190 | 0.000 | 0.000 | 0.000 | 0.000 | 906 | 10.9 |
| 6.4 | 0.007 | 0.010 | 0.000 | 0.000 | 0.000 | 0.000 | 0.000 | 0.001 | 0.001 | 0.001 | 0.744 | 0.000 | 0.000 | 0.001 | 0.000 | 1850 | 22.4 |
| 6.6 | 0.006 | 0.016 | 0.000 | 0.000 | 0.000 | 0.000 | 0.000 | 0.001 | 0.001 | 0.002 | 1.200 | 0.000 | 0.000 | 0.002 | 0.000 | 2660 | 32.4 |
| 6.8 | 0.004 | 0.023 | 0.000 | 0.000 | 0.000 | 0.000 | 0.000 | 0.001 | 0.001 | 0.002 | 1.189 | 0.000 | 0.000 | 0.003 | 0.000 | 2990 | 36.4 |
| 7.0 | 0.004 | 0.033 | 0.000 | 0.000 | 0.000 | 0.000 | 0.000 | 0.001 | 0.001 | 0.003 | 1.078 | 0.000 | 0.000 | 0.004 | 0.000 | 3070 | 37.5 |
| 7.2 | 0.003 | 0.049 | 0.000 | 0.000 | 0.000 | 0.000 | 0.000 | 0.001 | 0.003 | 0.005 | 1.249 | 0.000 | 0.000 | 0.006 | 0.000 | 3220 | 39.4 |
| 7.4 | 0.003 | 0.073 | 0.000 | 0.000 | 0.000 | 0.000 | 0.000 | 0.001 | 0.007 | 0.007 | 1.386 | 0.000 | 0.000 | 0.005 | 0.000 | 3170 | 39 |
| 7.6 | 0.002 | 0.080 | 0.000 | 0.000 | 0.000 | 0.000 | 0.000 | 0.001 | 0.011 | 0.005 | 1.099 | 0.000 | 0.000 | 0.003 | 0.000 | 2570 | 31.6 |
| 7.8 | 0.001 | 0.050 | 0.000 | 0.000 | 0.000 | 0.000 | 0.000 | 0.000 | 0.010 | 0.002 | 0.523 | 0.000 | 0.000 | 0.001 | 0.000 | 1550 | 19.2 |
| 8.0 | 0.000 | 0.014 | 0.000 | 0.000 | 0.000 | 0.000 | 0.000 | 0.000 | 0.004 | 0.000 | 0.120 | 0.000 | 0.000 | 0.000 | 0.000 | 655 | 8.16 |
| 8.2 | 0.000 | 0.001 | 0.000 | 0.000 | 0.000 | 0.000 | 0.000 | 0.000 | 0.000 | 0.000 | 0.009 | 0.000 | 0.000 | 0.000 | 0.000 | 185 | 2.32 |
| 10.0 | 0.000 | 0.000 | 0.000 | 0.000 | 0.000 | 0.000 | 0.000 | 0.000 | 0.000 | 0.000 | 0.000 | 0.000 | 0.000 | 0.005 | 0.000 | 30.8 | 1.52 |
| 10.2 | 0.000 | 0.000 | 0.000 | 0.000 | 0.000 | 0.000 | 0.000 | 0.000 | 0.000 | 0.000 | 0.000 | 0.000 | 0.000 | 0.045 | 0.000 | 82.5 | 4.06 |
| 10.4 | 0.001 | 0.001 | 0.000 | 0.000 | 0.000 | 0.000 | 0.000 | 0.000 | 0.000 | 0.000 | 0.000 | 0.000 | 0.000 | 0.112 | 0.000 | 151 | 7.39 |
| 10.6 | 0.002 | 0.001 | 0.000 | 0.000 | 0.000 | 0.000 | 0.000 | 0.000 | 0.000 | 0.000 | 0.000 | 0.000 | 0.000 | 0.117 | 0.000 | 242 | 11.8 |
| 10.8 | 0.007 | 0.001 | 0.000 | 0.000 | 0.000 | 0.000 | 0.000 | 0.000 | 0.000 | 0.000 | 0.001 | 0.000 | 0.000 | 0.211 | 0.000 | 413 | 20.1 |
| 11.0 | 0.011 | 0.005 | 0.000 | 0.000 | 0.000 | 0.000 | 0.000 | 0.001 | 0.000 | 0.000 | 0.003 | 0.000 | 0.000 | 0.440 | 0.000 | 649 | 31.5 |
| 11.2 | 0.013 | 0.010 | 0.000 | 0.000 | 0.001 | 0.000 | 0.000 | 0.001 | 0.000 | 0.001 | 0.005 | 0.000 | 0.000 | 0.667 | 0.000 | 761 | 36.9 |
| 11.4 | 0.008 | 0.007 | 0.000 | 0.000 | 0.000 | 0.000 | 0.000 | 0.001 | 0.000 | 0.000 | 0.003 | 0.000 | 0.000 | 0.416 | 0.000 | 610 | 29.6 |
| 11.6 | 0.005 | 0.002 | 0.000 | 0.000 | 0.000 | 0.000 | 0.000 | 0.000 | 0.000 | 0.000 | 0.001 | 0.000 | 0.000 | 0.146 | 0.000 | 351 | 17 |
| 11.8 | 0.004 | 0.002 | 0.000 | 0.000 | 0.000 | 0.000 | 0.000 | 0.000 | 0.000 | 0.000 | 0.001 | 0.000 | 0.000 | 0.089 | 0.000 | 181 | 8.76 |
| 12.0 | 0.003 | 0.001 | 0.000 | 0.000 | 0.000 | 0.000 | 0.000 | 0.000 | 0.000 | 0.000 | 0.000 | 0.000 | 0.000 | 0.064 | 0.000 | 101 | 4.87 |
| 12.2 | 0.001 | 0.001 | 0.000 | 0.000 | 0.000 | 0.000 | 0.000 | 0.000 | 0.000 | 0.000 | 0.000 | 0.000 | 0.000 | 0.026 | 0.000 | 51.6 | 2.49 |
| 12.4 | 0.000 | 0.000 | 0.000 | 0.000 | 0.000 | 0.000 | 0.000 | 0.000 | 0.000 | 0.000 | 0.000 | 0.000 | 0.000 | 0.004 | 0.000 | 19 | 0.917 |
| 16.4 | 0.003 | 0.000 | 0.000 | 0.000 | 0.000 | 0.000 | 0.000 | 0.000 | 0.000 | 0.000 | 0.000 | 0.000 | 0.000 | 0.000 | 0.000 | 33.4 | 0.678 |
| 16.6 | 0.055 | 0.000 | 0.000 | 0.001 | 0.001 | 0.000 | 0.000 | 0.000 | 0.000 | 0.000 | 0.001 | 0.000 | 0.000 | 0.001 | 0.000 | 109 | 2.21 |
| 16.8 | 0.208 | 0.000 | 0.001 | 0.003 | 0.003 | 0.000 | 0.000 | 0.000 | 0.001 | 0.001 | 0.003 | 0.000 | 0.001 | 0.003 | 0.000 | 223 | 4.56 |
| 17.0 | 0.304 | 0.000 | 0.002 | 0.005 | 0.004 | 0.001 | 0.001 | 0.002 | 0.001 | 0.002 | 0.003 | 0.000 | 0.001 | 0.005 | 0.000 | 323 | 6.65 |
| 17.2 | 0.345 | 0.000 | 0.003 | 0.007 | 0.005 | 0.001 | 0.002 | 0.002 | 0.001 | 0.001 | 0.002 | 0.000 | 0.001 | 0.006 | 0.000 | 373 | 7.74 |
| 17.4 | 0.266 | 0.000 | 0.002 | 0.004 | 0.004 | 0.001 | 0.002 | 0.003 | 0.001 | 0.002 | 0.002 | 0.000 | 0.001 | 0.004 | 0.000 | 420 | 8.68 |
| 17.6 | 0.444 | 0.000 | 0.001 | 0.003 | 0.003 | 0.001 | 0.003 | 0.004 | 0.002 | 0.006 | 0.008 | 0.001 | 0.001 | 0.005 | 0.000 | 520 | 10.7 |
| 17.8 | 0.561 | 0.000 | 0.002 | 0.005 | 0.003 | 0.002 | 0.004 | 0.003 | 0.004 | 0.007 | 0.013 | 0.002 | 0.001 | 0.006 | 0.000 | 612 | 12.5 |
| 18.0 | 0.547 | 0.000 | 0.004 | 0.006 | 0.004 | 0.003 | 0.004 | 0.003 | 0.004 | 0.007 | 0.011 | 0.002 | 0.000 | 0.002 | 0.000 | 612 | 12.4 |
| 18.2 | 0.485 | 0.000 | 0.005 | 0.005 | 0.002 | 0.004 | 0.003 | 0.002 | 0.006 | 0.007 | 0.010 | 0.002 | 0.000 | 0.001 | 0.000 | 499 | 10.1 |
| 18.4 | 0.226 | 0.000 | 0.004 | 0.002 | 0.001 | 0.003 | 0.001 | 0.001 | 0.005 | 0.003 | 0.003 | 0.001 | 0.000 | 0.000 | 0.000 | 307 | 6.29 |
| 18.6 | 0.064 | 0.000 | 0.001 | 0.000 | 0.000 | 0.001 | 0.000 | 0.000 | 0.002 | 0.001 | 0.000 | 0.000 | 0.000 | 0.000 | 0.000 | 135 | 2.81 |
| 18.8 | 0.007 | 0.000 | 0.000 | 0.000 | 0.000 | 0.000 | 0.000 | 0.000 | 0.000 | 0.000 | 0.000 | 0.000 | 0.000 | 0.000 | 0.000 | 40.9 | 0.864 |
| 25.8 | 0.000 | 0.000 | 0.000 | 0.000 | 0.000 | 0.000 | 0.000 | 0.000 | 0.000 | 0.000 | 0.000 | 0.000 | 0.009 | 0.000 | 0.000 | 80.8 | 5.61 |
| 26.0 | 0.000 | 0.000 | 0.000 | 0.000 | 0.000 | 0.000 | 0.000 | 0.000 | 0.000 | 0.000 | 0.000 | 0.000 | 0.111 | 0.000 | 0.000 | 229 | 15.9 |
| 26.2 | 0.000 | 0.000 | 0.000 | 0.000 | 0.000 | 0.000 | 0.000 | 0.000 | 0.000 | 0.000 | 0.000 | 0.000 | 0.341 | 0.000 | 0.000 | 382 | 26.5 |
| 26.4 | 0.001 | 0.000 | 0.000 | 0.000 | 0.000 | 0.000 | 0.000 | 0.000 | 0.000 | 0.000 | 0.000 | 0.000 | 0.334 | 0.000 | 0.000 | 379 | 26.3 |
| 26.6 | 0.000 | 0.000 | 0.000 | 0.000 | 0.000 | 0.000 | 0.000 | 0.000 | 0.000 | 0.000 | 0.000 | 0.000 | 0.103 | 0.000 | 0.000 | 223 | 15.4 |
| 26.8 | 0.000 | 0.000 | 0.000 | 0.000 | 0.000 | 0.000 | 0.000 | 0.000 | 0.000 | 0.000 | 0.000 | 0.000 | 0.008 | 0.000 | 0.000 | 76.8 | 5.33 |

The peaks at 1.5 keV are below. A peak's place in LAK is the energy that has the same share of the electrons above it.

| Phase | Binding energy (eV) | In LAK (eV) | Height (b/eV per atom) | Made of |
| --- | --- | --- | --- | --- |
| F1-18 | 1.0 ± <0.1 | 1.0 | 296 | Cd d 45%, Zn d 18%, O p 16%, Ba p 11% |
| F1-18 | 3.8 ± 0.1 | 3.7 | 364 | Cd d 44%, Zn d 29%, Cd s 10% |
| F1-18 | 5.0 ± 0.1 | 4.9 | 763 | Zn d 93% |
| F1-18 | 7.3 ± 0.1 | 7.4 | 3250 | Cd d 99% |
| F1-18 | 11.2 ± 0.1 | 11.3 | 761 | Ba p 97% |
| F1-18 | 17.9 ± 0.5 | 18.4 | 626 | O s 91% |
| F1-18 | 26.3 ± 0.1 | 26.4 | 406 | Ba s 100% |

### CdO, a competing phase

In r²SCAN, on a 10×10×10 mesh, the highest filled level is at 4.7912 eV. The settings and the last cycles are below, and then, as a sample of VASP's projections, those of the highest filled band at the first k-point. The atoms are 1 O, 1 Cd, in that order.

```
ENCUT = 500
ISMEAR = 0
SIGMA = 0.03
METAGGA = R2SCAN
LORBIT = 1
RWIGS = 0.85 1.44

       N       E                     dE             d eps       ncg     rms          rms(c)
DAV:   6    -0.286442515916E+02   -0.64142E-05   -0.58040E-06  2168   0.441E-02    0.448E-03
DAV:   7    -0.286442526337E+02   -0.10421E-05   -0.52674E-07  1224   0.994E-03
   1 F= -.28644253E+02 E0= -.28644249E+02  d E =-.755275E-05

band     9 # energy    3.36447672 # occ.  2.00000000
ion      s     py     pz     px    dxy    dyz    dz2    dxz  x2-y2  fy3x2   fxyz   fyz2    fz3   fxz2   fzx2    fx3    tot
    1  0.000  0.091  0.452  0.138  0.000  0.000  0.000  0.000  0.000  0.000  0.000  0.000  0.000  0.000  0.000  0.000  0.681
    2  0.000  0.004  0.019  0.006  0.000  0.000  0.000  0.000  0.000  0.003  0.000  0.002  0.024  0.003  0.000  0.004  0.064
tot    0.000  0.095  0.471  0.143  0.000  0.000  0.000  0.000  0.000  0.003  0.000  0.002  0.024  0.003  0.000  0.004  0.745
```

In LAK, on a 10×10×10 mesh, the highest filled level is at 5.0516 eV. The settings and the last cycles are below, and then, as a sample of VASP's projections, those of the highest filled band at the first k-point. The atoms are 1 O, 1 Cd, in that order.

```
ENCUT = 500
ISMEAR = 0
SIGMA = 0.03
METAGGA = LAK
LORBIT = 1
RWIGS = 0.85 1.44

       N       E                     dE             d eps       ncg     rms          rms(c)
DAV:   6     0.223405895965E+02   -0.30316E-04   -0.38073E-05  2192   0.113E-01    0.723E-03
DAV:   7     0.223405891344E+02   -0.46219E-06   -0.58133E-06  1824   0.285E-02
   1 F= 0.22340589E+02 E0= 0.22340589E+02  d E =-.175575E-21

band     9 # energy    3.67235348 # occ.  2.00000000
ion      s     py     pz     px    dxy    dyz    dz2    dxz  x2-y2  fy3x2   fxyz   fyz2    fz3   fxz2   fzx2    fx3    tot
    1  0.000  0.278  0.393  0.009  0.000  0.000  0.000  0.000  0.000  0.000  0.000  0.000  0.000  0.000  0.000  0.000  0.680
    2  0.000  0.011  0.016  0.000  0.000  0.000  0.000  0.000  0.000  0.009  0.000  0.005  0.020  0.000  0.000  0.000  0.063
tot    0.000  0.289  0.409  0.010  0.000  0.000  0.000  0.000  0.000  0.009  0.000  0.005  0.020  0.000  0.000  0.000  0.743
```

The filled states of r²SCAN, per eV and atom, summed from VASP's projections with a Gaussian of standard deviation 0.15 eV, and the two spectra in barns per eV and atom, are below. Rows with next to no filled states are left out.

| Binding energy (eV) | O s | O p | Cd s | Cd p | Cd d | Cd f | At 1.5 keV | At 6 keV |
| --- | --- | --- | --- | --- | --- | --- | --- | --- |
| -0.4 | 0.000 | 0.001 | 0.000 | 0.000 | 0.000 | 0.000 | 16.7 | 0.194 |
| -0.2 | 0.000 | 0.030 | 0.000 | 0.000 | 0.009 | 0.000 | 64 | 0.749 |
| 0.0 | 0.000 | 0.165 | 0.000 | 0.001 | 0.049 | 0.001 | 159 | 1.89 |
| 0.2 | 0.001 | 0.334 | 0.000 | 0.006 | 0.098 | 0.002 | 275 | 3.34 |
| 0.4 | 0.002 | 0.507 | 0.001 | 0.015 | 0.144 | 0.005 | 348 | 4.34 |
| 0.6 | 0.002 | 0.426 | 0.003 | 0.015 | 0.115 | 0.005 | 345 | 4.44 |
| 0.8 | 0.001 | 0.349 | 0.003 | 0.016 | 0.083 | 0.006 | 323 | 4.36 |
| 1.0 | 0.002 | 0.454 | 0.006 | 0.028 | 0.104 | 0.009 | 340 | 4.84 |
| 1.2 | 0.005 | 0.557 | 0.008 | 0.041 | 0.122 | 0.012 | 361 | 5.37 |
| 1.4 | 0.004 | 0.539 | 0.010 | 0.041 | 0.098 | 0.014 | 342 | 5.29 |
| 1.6 | 0.002 | 0.470 | 0.012 | 0.040 | 0.079 | 0.013 | 302 | 4.9 |
| 1.8 | 0.002 | 0.404 | 0.011 | 0.041 | 0.069 | 0.010 | 276 | 4.69 |
| 2.0 | 0.004 | 0.413 | 0.011 | 0.051 | 0.074 | 0.010 | 260 | 4.57 |
| 2.2 | 0.004 | 0.346 | 0.010 | 0.047 | 0.060 | 0.008 | 231 | 4.23 |
| 2.4 | 0.003 | 0.258 | 0.011 | 0.037 | 0.041 | 0.006 | 201 | 3.9 |
| 2.6 | 0.005 | 0.250 | 0.022 | 0.037 | 0.047 | 0.006 | 188 | 3.93 |
| 2.8 | 0.007 | 0.174 | 0.027 | 0.023 | 0.039 | 0.004 | 204 | 4.49 |
| 3.0 | 0.010 | 0.151 | 0.044 | 0.016 | 0.054 | 0.004 | 288 | 6.41 |
| 3.2 | 0.016 | 0.252 | 0.086 | 0.025 | 0.115 | 0.005 | 471 | 10.3 |
| 3.4 | 0.020 | 0.411 | 0.145 | 0.042 | 0.215 | 0.007 | 677 | 14.5 |
| 3.6 | 0.016 | 0.480 | 0.166 | 0.054 | 0.272 | 0.006 | 738 | 15.5 |
| 3.8 | 0.007 | 0.298 | 0.107 | 0.033 | 0.188 | 0.003 | 562 | 11.7 |
| 4.0 | 0.002 | 0.092 | 0.024 | 0.017 | 0.050 | 0.000 | 286 | 5.87 |
| 4.2 | 0.000 | 0.023 | 0.002 | 0.007 | 0.007 | 0.000 | 95.6 | 1.96 |
| 4.4 | 0.000 | 0.005 | 0.000 | 0.002 | 0.000 | 0.000 | 21.8 | 0.458 |
| 5.6 | 0.000 | 0.000 | 0.000 | 0.000 | 0.010 | 0.000 | 311 | 3.78 |
| 5.8 | 0.005 | 0.001 | 0.000 | 0.000 | 0.144 | 0.000 | 1360 | 16.5 |
| 6.0 | 0.018 | 0.009 | 0.000 | 0.001 | 1.035 | 0.000 | 3760 | 45.5 |
| 6.2 | 0.023 | 0.023 | 0.001 | 0.002 | 3.198 | 0.001 | 6560 | 79.4 |
| 6.4 | 0.012 | 0.030 | 0.001 | 0.004 | 3.575 | 0.001 | 7570 | 91.6 |
| 6.6 | 0.004 | 0.041 | 0.001 | 0.008 | 2.211 | 0.001 | 6810 | 82.6 |
| 6.8 | 0.003 | 0.082 | 0.004 | 0.014 | 2.020 | 0.001 | 6560 | 79.8 |
| 7.0 | 0.005 | 0.164 | 0.010 | 0.022 | 3.030 | 0.002 | 7410 | 90.4 |
| 7.2 | 0.005 | 0.232 | 0.025 | 0.022 | 3.587 | 0.002 | 7530 | 92.2 |
| 7.4 | 0.003 | 0.188 | 0.036 | 0.012 | 2.333 | 0.001 | 5680 | 69.9 |
| 7.6 | 0.001 | 0.076 | 0.026 | 0.003 | 0.774 | 0.000 | 2980 | 37 |
| 7.8 | 0.000 | 0.017 | 0.009 | 0.001 | 0.150 | 0.000 | 1080 | 13.5 |
| 8.0 | 0.000 | 0.002 | 0.001 | 0.000 | 0.015 | 0.000 | 268 | 3.43 |
| 8.2 | 0.000 | 0.000 | 0.000 | 0.000 | 0.000 | 0.000 | 45.9 | 0.596 |
| 17.2 | 0.012 | 0.000 | 0.000 | 0.000 | 0.000 | 0.000 | 187 | 3.64 |
| 17.4 | 0.278 | 0.000 | 0.001 | 0.007 | 0.011 | 0.002 | 601 | 11.7 |
| 17.6 | 1.247 | 0.000 | 0.009 | 0.029 | 0.049 | 0.008 | 1090 | 21.4 |
| 17.8 | 1.276 | 0.000 | 0.018 | 0.028 | 0.045 | 0.007 | 1150 | 22.8 |
| 18.0 | 0.499 | 0.000 | 0.017 | 0.010 | 0.010 | 0.003 | 752 | 15.1 |
| 18.2 | 0.171 | 0.000 | 0.011 | 0.003 | 0.001 | 0.001 | 335 | 6.93 |
| 18.4 | 0.043 | 0.000 | 0.003 | 0.000 | 0.000 | 0.000 | 113 | 2.42 |
| 18.6 | 0.004 | 0.000 | 0.000 | 0.000 | 0.000 | 0.000 | 29.4 | 0.642 |

The peaks at 1.5 keV are below. A peak's place in LAK is the energy that has the same share of the electrons above it.

| Phase | Binding energy (eV) | In LAK (eV) | Height (b/eV per atom) | Made of |
| --- | --- | --- | --- | --- |
| CdO | 1.2 ± <0.1 | 1.2 | 361 | Cd d 77%, O p 11% |
| CdO | 3.6 ± 0.1 | 3.5 | 738 | Cd d 75%, Cd s 14% |
| CdO | 6.4 ± 0.1 | 6.5 | 7570 | Cd d 100% |
| CdO | 7.1 ± 0.1 | 7.2 | 7690 | Cd d 99% |
| CdO | 17.7 ± 0.5 | 18.2 | 1200 | O s 90% |

### BaZnO2, a competing phase

In r²SCAN, on a 8×5×5 mesh, the highest filled level is at 4.6144 eV. The settings and the last cycles are below, and then, as a sample of VASP's projections, those of the highest filled band at the first k-point. The atoms are 4 O, 2 Zn, 2 Ba, in that order.

```
ENCUT = 500
ISMEAR = 0
SIGMA = 0.03
METAGGA = R2SCAN
LORBIT = 1
RWIGS = 0.85 1.22 1.45

       N       E                     dE             d eps       ncg     rms          rms(c)
DAV:   6    -0.115454207017E+03    0.94859E-05   -0.74555E-05  7848   0.160E-01    0.240E-02
DAV:   7    -0.115454204395E+03    0.26218E-05   -0.34637E-05  5904   0.120E-01
   1 F= -.11545420E+03 E0= -.11545420E+03  d E =-.224716E-18

band    34 # energy    4.61441508 # occ.  2.00000000
ion      s     py     pz     px    dxy    dyz    dz2    dxz  x2-y2  fy3x2   fxyz   fyz2    fz3   fxz2   fzx2    fx3    tot
    1  0.000  0.000  0.115  0.000  0.000  0.000  0.000  0.000  0.000  0.000  0.000  0.000  0.000  0.000  0.000  0.000  0.115
    2  0.000  0.000  0.115  0.000  0.000  0.000  0.000  0.000  0.000  0.000  0.000  0.000  0.000  0.000  0.000  0.000  0.115
    3  0.000  0.004  0.185  0.000  0.000  0.000  0.000  0.000  0.000  0.000  0.000  0.000  0.000  0.000  0.000  0.000  0.189
    4  0.000  0.004  0.185  0.000  0.000  0.000  0.000  0.000  0.000  0.000  0.000  0.000  0.000  0.000  0.000  0.000  0.189
    5  0.000  0.000  0.008  0.000  0.000  0.076  0.000  0.000  0.000  0.000  0.000  0.000  0.000  0.000  0.003  0.000  0.087
    6  0.000  0.000  0.008  0.000  0.000  0.076  0.000  0.000  0.000  0.000  0.000  0.000  0.000  0.000  0.003  0.000  0.087
    7  0.000  0.000  0.003  0.000  0.000  0.002  0.000  0.000  0.000  0.000  0.000  0.000  0.000  0.000  0.000  0.000  0.004
    8  0.000  0.000  0.003  0.000  0.000  0.002  0.000  0.000  0.000  0.000  0.000  0.000  0.000  0.000  0.000  0.000  0.004
tot    0.000  0.007  0.623  0.000  0.000  0.155  0.000  0.000  0.000  0.000  0.000  0.000  0.000  0.000  0.006  0.000  0.791
```

In LAK, on a 8×5×5 mesh, the highest filled level is at 4.8718 eV. The settings and the last cycles are below, and then, as a sample of VASP's projections, those of the highest filled band at the first k-point. The atoms are 4 O, 2 Zn, 2 Ba, in that order.

```
ENCUT = 500
ISMEAR = 0
SIGMA = 0.03
METAGGA = LAK
LORBIT = 1
RWIGS = 0.85 1.22 1.45

       N       E                     dE             d eps       ncg     rms          rms(c)
DAV:   9     0.634846667715E+02    0.17044E-04   -0.56278E-05  7424   0.802E-02    0.182E-02
DAV:  10     0.634846733983E+02    0.66267E-05   -0.87125E-06  4536   0.531E-02
   1 F= 0.63484673E+02 E0= 0.63484673E+02  d E =-.250828E-19

band    34 # energy    4.87177290 # occ.  2.00000000
ion      s     py     pz     px    dxy    dyz    dz2    dxz  x2-y2  fy3x2   fxyz   fyz2    fz3   fxz2   fzx2    fx3    tot
    1  0.000  0.000  0.116  0.000  0.000  0.000  0.000  0.000  0.000  0.000  0.000  0.000  0.000  0.000  0.000  0.000  0.116
    2  0.000  0.000  0.116  0.000  0.000  0.000  0.000  0.000  0.000  0.000  0.000  0.000  0.000  0.000  0.000  0.000  0.116
    3  0.000  0.004  0.183  0.000  0.000  0.000  0.000  0.000  0.000  0.000  0.000  0.000  0.000  0.000  0.000  0.000  0.187
    4  0.000  0.004  0.183  0.000  0.000  0.000  0.000  0.000  0.000  0.000  0.000  0.000  0.000  0.000  0.000  0.000  0.187
    5  0.000  0.000  0.008  0.000  0.000  0.077  0.000  0.000  0.000  0.000  0.000  0.000  0.000  0.000  0.003  0.000  0.088
    6  0.000  0.000  0.008  0.000  0.000  0.077  0.000  0.000  0.000  0.000  0.000  0.000  0.000  0.000  0.003  0.000  0.088
    7  0.000  0.000  0.002  0.000  0.000  0.002  0.000  0.000  0.000  0.000  0.000  0.000  0.000  0.000  0.000  0.000  0.004
    8  0.000  0.000  0.002  0.000  0.000  0.002  0.000  0.000  0.000  0.000  0.000  0.000  0.000  0.000  0.000  0.000  0.004
tot    0.000  0.008  0.618  0.000  0.000  0.157  0.000  0.000  0.000  0.000  0.000  0.000  0.000  0.000  0.006  0.000  0.790
```

The filled states of r²SCAN, per eV and atom, summed from VASP's projections with a Gaussian of standard deviation 0.15 eV, and the two spectra in barns per eV and atom, are below. Rows with next to no filled states are left out.

| Binding energy (eV) | O s | O p | Zn s | Zn p | Zn d | Ba s | Ba p | Ba d | Ba f | At 1.5 keV | At 6 keV |
| --- | --- | --- | --- | --- | --- | --- | --- | --- | --- | --- | --- |
| -0.4 | 0.000 | 0.001 | 0.000 | 0.000 | 0.000 | 0.000 | 0.000 | 0.000 | 0.000 | 4.19 | 0.0465 |
| -0.2 | 0.000 | 0.013 | 0.000 | 0.000 | 0.003 | 0.000 | 0.000 | 0.000 | 0.000 | 18.6 | 0.22 |
| 0.0 | 0.000 | 0.077 | 0.000 | 0.003 | 0.020 | 0.000 | 0.001 | 0.000 | 0.000 | 56.9 | 0.729 |
| 0.2 | 0.000 | 0.238 | 0.000 | 0.008 | 0.062 | 0.000 | 0.006 | 0.002 | 0.001 | 125 | 1.73 |
| 0.4 | 0.001 | 0.471 | 0.001 | 0.015 | 0.117 | 0.001 | 0.015 | 0.005 | 0.003 | 202 | 2.99 |
| 0.6 | 0.001 | 0.586 | 0.001 | 0.017 | 0.137 | 0.001 | 0.020 | 0.008 | 0.003 | 254 | 3.97 |
| 0.8 | 0.001 | 0.618 | 0.001 | 0.015 | 0.127 | 0.001 | 0.021 | 0.011 | 0.004 | 273 | 4.49 |
| 1.0 | 0.001 | 0.687 | 0.002 | 0.011 | 0.115 | 0.002 | 0.023 | 0.015 | 0.005 | 280 | 4.9 |
| 1.2 | 0.002 | 0.706 | 0.004 | 0.012 | 0.109 | 0.003 | 0.025 | 0.021 | 0.006 | 288 | 5.33 |
| 1.4 | 0.003 | 0.667 | 0.008 | 0.017 | 0.112 | 0.003 | 0.025 | 0.025 | 0.005 | 293 | 5.57 |
| 1.6 | 0.005 | 0.577 | 0.011 | 0.024 | 0.115 | 0.003 | 0.020 | 0.023 | 0.004 | 290 | 5.52 |
| 1.8 | 0.005 | 0.494 | 0.012 | 0.031 | 0.115 | 0.004 | 0.017 | 0.018 | 0.003 | 281 | 5.41 |
| 2.0 | 0.003 | 0.448 | 0.009 | 0.041 | 0.101 | 0.004 | 0.020 | 0.016 | 0.002 | 265 | 5.37 |
| 2.2 | 0.002 | 0.418 | 0.005 | 0.045 | 0.079 | 0.003 | 0.023 | 0.016 | 0.002 | 238 | 5.13 |
| 2.4 | 0.002 | 0.313 | 0.006 | 0.037 | 0.055 | 0.002 | 0.019 | 0.013 | 0.001 | 197 | 4.44 |
| 2.6 | 0.001 | 0.241 | 0.007 | 0.030 | 0.048 | 0.002 | 0.013 | 0.011 | 0.001 | 153 | 3.44 |
| 2.8 | 0.001 | 0.140 | 0.007 | 0.018 | 0.034 | 0.002 | 0.006 | 0.007 | 0.000 | 115 | 2.52 |
| 3.0 | 0.001 | 0.085 | 0.012 | 0.010 | 0.034 | 0.001 | 0.004 | 0.003 | 0.000 | 95.8 | 2.07 |
| 3.2 | 0.002 | 0.081 | 0.019 | 0.010 | 0.046 | 0.001 | 0.004 | 0.003 | 0.000 | 95.9 | 2.02 |
| 3.4 | 0.002 | 0.061 | 0.018 | 0.007 | 0.045 | 0.001 | 0.003 | 0.002 | 0.000 | 108 | 2.16 |
| 3.6 | 0.003 | 0.076 | 0.026 | 0.007 | 0.076 | 0.001 | 0.003 | 0.003 | 0.000 | 131 | 2.43 |
| 3.8 | 0.004 | 0.076 | 0.029 | 0.007 | 0.094 | 0.001 | 0.004 | 0.003 | 0.000 | 154 | 2.63 |
| 4.0 | 0.004 | 0.057 | 0.025 | 0.004 | 0.105 | 0.000 | 0.003 | 0.002 | 0.000 | 183 | 2.72 |
| 4.2 | 0.005 | 0.063 | 0.028 | 0.004 | 0.153 | 0.000 | 0.004 | 0.002 | 0.000 | 262 | 2.98 |
| 4.4 | 0.004 | 0.044 | 0.019 | 0.002 | 0.203 | 0.000 | 0.003 | 0.001 | 0.000 | 523 | 4.09 |
| 4.6 | 0.007 | 0.036 | 0.008 | 0.002 | 0.792 | 0.000 | 0.005 | 0.001 | 0.000 | 1100 | 6.98 |
| 4.8 | 0.011 | 0.068 | 0.007 | 0.003 | 1.907 | 0.001 | 0.013 | 0.002 | 0.000 | 1790 | 10.7 |
| 5.0 | 0.006 | 0.103 | 0.008 | 0.003 | 2.237 | 0.001 | 0.021 | 0.004 | 0.000 | 2060 | 12.3 |
| 5.2 | 0.002 | 0.118 | 0.013 | 0.002 | 1.569 | 0.002 | 0.020 | 0.004 | 0.000 | 1780 | 11 |
| 5.4 | 0.001 | 0.145 | 0.021 | 0.004 | 0.998 | 0.002 | 0.012 | 0.003 | 0.000 | 1400 | 9.02 |
| 5.6 | 0.000 | 0.221 | 0.035 | 0.009 | 1.042 | 0.001 | 0.008 | 0.003 | 0.001 | 1180 | 8 |
| 5.8 | 0.000 | 0.264 | 0.047 | 0.014 | 1.007 | 0.000 | 0.005 | 0.002 | 0.001 | 947 | 6.59 |
| 6.0 | 0.000 | 0.105 | 0.016 | 0.006 | 0.406 | 0.000 | 0.001 | 0.001 | 0.000 | 559 | 3.91 |
| 6.2 | 0.000 | 0.009 | 0.001 | 0.000 | 0.036 | 0.000 | 0.000 | 0.000 | 0.000 | 208 | 1.43 |
| 6.4 | 0.000 | 0.000 | 0.000 | 0.000 | 0.001 | 0.000 | 0.000 | 0.000 | 0.000 | 45 | 0.304 |
| 10.0 | 0.000 | 0.000 | 0.000 | 0.000 | 0.000 | 0.000 | 0.010 | 0.000 | 0.000 | 68.5 | 3.38 |
| 10.2 | 0.000 | 0.001 | 0.000 | 0.000 | 0.000 | 0.000 | 0.094 | 0.000 | 0.000 | 206 | 10.2 |
| 10.4 | 0.003 | 0.002 | 0.000 | 0.000 | 0.001 | 0.000 | 0.263 | 0.000 | 0.000 | 460 | 22.6 |
| 10.6 | 0.010 | 0.003 | 0.000 | 0.000 | 0.002 | 0.000 | 0.457 | 0.000 | 0.000 | 871 | 42.6 |
| 10.8 | 0.028 | 0.008 | 0.000 | 0.001 | 0.004 | 0.000 | 0.935 | 0.000 | 0.000 | 1410 | 68.9 |
| 11.0 | 0.033 | 0.017 | 0.001 | 0.002 | 0.008 | 0.000 | 1.423 | 0.000 | 0.000 | 1780 | 87 |
| 11.2 | 0.020 | 0.022 | 0.001 | 0.002 | 0.007 | 0.000 | 1.258 | 0.000 | 0.000 | 1650 | 80.6 |
| 11.4 | 0.010 | 0.013 | 0.001 | 0.001 | 0.003 | 0.000 | 0.658 | 0.001 | 0.000 | 1130 | 55.3 |
| 11.6 | 0.010 | 0.005 | 0.000 | 0.001 | 0.001 | 0.000 | 0.298 | 0.000 | 0.000 | 639 | 31.2 |
| 11.8 | 0.008 | 0.003 | 0.000 | 0.000 | 0.001 | 0.000 | 0.189 | 0.000 | 0.000 | 367 | 17.8 |
| 12.0 | 0.005 | 0.004 | 0.000 | 0.000 | 0.001 | 0.000 | 0.157 | 0.000 | 0.000 | 239 | 11.6 |
| 12.2 | 0.002 | 0.003 | 0.000 | 0.000 | 0.000 | 0.000 | 0.096 | 0.000 | 0.000 | 150 | 7.28 |
| 12.4 | 0.001 | 0.001 | 0.000 | 0.000 | 0.000 | 0.000 | 0.031 | 0.000 | 0.000 | 72.5 | 3.53 |
| 12.6 | 0.000 | 0.000 | 0.000 | 0.000 | 0.000 | 0.000 | 0.004 | 0.000 | 0.000 | 24.1 | 1.18 |
| 16.8 | 0.002 | 0.000 | 0.000 | 0.000 | 0.000 | 0.000 | 0.000 | 0.000 | 0.000 | 81.2 | 1.66 |
| 17.0 | 0.091 | 0.000 | 0.000 | 0.002 | 0.002 | 0.000 | 0.001 | 0.000 | 0.000 | 316 | 6.5 |
| 17.2 | 0.671 | 0.000 | 0.003 | 0.014 | 0.015 | 0.002 | 0.008 | 0.001 | 0.000 | 707 | 14.7 |
| 17.4 | 1.095 | 0.001 | 0.007 | 0.021 | 0.023 | 0.004 | 0.017 | 0.002 | 0.001 | 965 | 20.3 |
| 17.6 | 0.717 | 0.000 | 0.012 | 0.012 | 0.013 | 0.003 | 0.019 | 0.001 | 0.000 | 905 | 19.7 |
| 17.8 | 0.576 | 0.000 | 0.019 | 0.007 | 0.007 | 0.005 | 0.022 | 0.001 | 0.000 | 668 | 15.1 |
| 18.0 | 0.275 | 0.000 | 0.011 | 0.003 | 0.002 | 0.002 | 0.012 | 0.000 | 0.000 | 386 | 8.99 |
| 18.2 | 0.036 | 0.000 | 0.002 | 0.000 | 0.000 | 0.000 | 0.002 | 0.000 | 0.000 | 152 | 3.6 |
| 18.4 | 0.001 | 0.000 | 0.000 | 0.000 | 0.000 | 0.000 | 0.000 | 0.000 | 0.000 | 36.9 | 0.879 |
| 25.6 | 0.000 | 0.000 | 0.000 | 0.000 | 0.000 | 0.001 | 0.000 | 0.000 | 0.000 | 68 | 4.72 |
| 25.8 | 0.000 | 0.000 | 0.000 | 0.000 | 0.000 | 0.052 | 0.000 | 0.000 | 0.000 | 286 | 19.8 |
| 26.0 | 0.000 | 0.000 | 0.000 | 0.000 | 0.000 | 0.434 | 0.000 | 0.000 | 0.000 | 697 | 48.3 |
| 26.2 | 0.002 | 0.000 | 0.000 | 0.000 | 0.000 | 0.940 | 0.000 | 0.000 | 0.000 | 1000 | 69.5 |
| 26.4 | 0.002 | 0.000 | 0.000 | 0.000 | 0.000 | 0.681 | 0.000 | 0.000 | 0.000 | 859 | 59.6 |
| 26.6 | 0.001 | 0.000 | 0.000 | 0.000 | 0.000 | 0.148 | 0.000 | 0.000 | 0.000 | 437 | 30.3 |
| 26.8 | 0.000 | 0.000 | 0.000 | 0.000 | 0.000 | 0.007 | 0.000 | 0.000 | 0.000 | 131 | 9.06 |

The peaks at 1.5 keV are below. A peak's place in LAK is the energy that has the same share of the electrons above it.

| Phase | Binding energy (eV) | In LAK (eV) | Height (b/eV per atom) | Made of |
| --- | --- | --- | --- | --- |
| BaZnO2 | 1.4 ± <0.1 | 1.4 | 293 | Zn d 42%, Ba p 22%, O p 18% |
| BaZnO2 | 5.0 ± <0.1 | 5.0 | 2060 | Zn d 97% |
| BaZnO2 | 11.1 ± 0.1 | 11.2 | 1780 | Ba p 98% |
| BaZnO2 | 17.5 ± 0.5 | 18.0 | 969 | O s 91% |
| BaZnO2 | 26.2 ± 0.2 | 26.4 | 1000 | Ba s 100% |

### MgO, a competing phase

In r²SCAN, on a 11×11×11 mesh, the highest filled level is at 3.5399 eV. The settings and the last cycles are below, and then, as a sample of VASP's projections, those of the highest filled band at the first k-point. The atoms are 1 O, 1 Mg, in that order.

```
ENCUT = 500
ISMEAR = 0
SIGMA = 0.03
METAGGA = R2SCAN
LORBIT = 1
RWIGS = 0.85 1.41

       N       E                     dE             d eps       ncg     rms          rms(c)
DAV:   6    -0.161709442674E+02   -0.99241E-05   -0.12207E-05  2504   0.343E-02    0.434E-04
DAV:   7    -0.161709426401E+02    0.16273E-05   -0.11636E-07  1056   0.289E-03
   1 F= -.16170943E+02 E0= -.16170943E+02  d E =-.136808E-28

band     4 # energy    3.53985272 # occ.  2.00000000
ion      s     py     pz     px    dxy    dyz    dz2    dxz  x2-y2    tot
    1  0.000  0.363  0.000  0.363  0.000  0.000  0.000  0.000  0.000  0.726
    2  0.000  0.024  0.000  0.024  0.000  0.000  0.000  0.000  0.000  0.048
tot    0.000  0.387  0.000  0.387  0.000  0.000  0.000  0.000  0.000  0.774
```

In LAK, on a 11×11×11 mesh, the highest filled level is at 3.6531 eV. The settings and the last cycles are below, and then, as a sample of VASP's projections, those of the highest filled band at the first k-point. The atoms are 1 O, 1 Mg, in that order.

```
ENCUT = 500
ISMEAR = 0
SIGMA = 0.03
METAGGA = LAK
LORBIT = 1
RWIGS = 0.85 1.41

       N       E                     dE             d eps       ncg     rms          rms(c)
DAV:   7    -0.115806024118E+02   -0.82527E-05   -0.23564E-06  2120   0.116E-02    0.808E-04
DAV:   8    -0.115806043954E+02   -0.19835E-05   -0.28951E-08  1120   0.152E-03
   1 F= -.11580604E+02 E0= -.11580604E+02  d E =-.135836E-29

band     4 # energy    3.65311648 # occ.  2.00000000
ion      s     py     pz     px    dxy    dyz    dz2    dxz  x2-y2    tot
    1  0.000  0.120  0.483  0.120  0.000  0.000  0.000  0.000  0.000  0.723
    2  0.000  0.008  0.032  0.008  0.000  0.000  0.000  0.000  0.000  0.048
tot    0.000  0.128  0.515  0.128  0.000  0.000  0.000  0.000  0.000  0.771
```

The filled states of r²SCAN, per eV and atom, summed from VASP's projections with a Gaussian of standard deviation 0.15 eV, and the two spectra in barns per eV and atom, are below. Rows with next to no filled states are left out.

| Binding energy (eV) | O s | O p | Mg s | Mg p | Mg d | At 1.5 keV | At 6 keV |
| --- | --- | --- | --- | --- | --- | --- | --- |
| -0.2 | 0.000 | 0.012 | 0.000 | 0.001 | 0.000 | 3.61 | 0.0183 |
| 0.0 | 0.000 | 0.084 | 0.000 | 0.005 | 0.003 | 10.7 | 0.0549 |
| 0.2 | 0.000 | 0.239 | 0.000 | 0.012 | 0.015 | 23.1 | 0.121 |
| 0.4 | 0.000 | 0.432 | 0.001 | 0.020 | 0.041 | 39.8 | 0.215 |
| 0.6 | 0.001 | 0.689 | 0.002 | 0.033 | 0.083 | 57.8 | 0.319 |
| 0.8 | 0.001 | 0.855 | 0.003 | 0.050 | 0.111 | 71.9 | 0.415 |
| 1.0 | 0.001 | 0.885 | 0.007 | 0.076 | 0.102 | 78.6 | 0.495 |
| 1.2 | 0.002 | 0.779 | 0.014 | 0.089 | 0.071 | 77.9 | 0.555 |
| 1.4 | 0.003 | 0.677 | 0.020 | 0.090 | 0.057 | 70.8 | 0.566 |
| 1.6 | 0.002 | 0.515 | 0.020 | 0.077 | 0.041 | 57.7 | 0.501 |
| 1.8 | 0.002 | 0.287 | 0.012 | 0.048 | 0.024 | 44.2 | 0.41 |
| 2.0 | 0.002 | 0.257 | 0.011 | 0.053 | 0.021 | 38.9 | 0.39 |
| 2.2 | 0.004 | 0.325 | 0.021 | 0.067 | 0.025 | 38.8 | 0.423 |
| 2.4 | 0.003 | 0.216 | 0.017 | 0.046 | 0.017 | 36.5 | 0.432 |
| 2.6 | 0.004 | 0.198 | 0.020 | 0.044 | 0.016 | 34.1 | 0.441 |
| 2.8 | 0.003 | 0.178 | 0.023 | 0.038 | 0.014 | 34.3 | 0.492 |
| 3.0 | 0.006 | 0.167 | 0.033 | 0.028 | 0.014 | 37.7 | 0.594 |
| 3.2 | 0.005 | 0.155 | 0.035 | 0.025 | 0.014 | 47.8 | 0.789 |
| 3.4 | 0.007 | 0.284 | 0.066 | 0.054 | 0.025 | 67.4 | 1.12 |
| 3.6 | 0.009 | 0.442 | 0.100 | 0.097 | 0.037 | 85.9 | 1.42 |
| 3.8 | 0.007 | 0.451 | 0.105 | 0.108 | 0.035 | 86.9 | 1.44 |
| 4.0 | 0.003 | 0.293 | 0.075 | 0.070 | 0.022 | 69.3 | 1.18 |
| 4.2 | 0.001 | 0.160 | 0.057 | 0.025 | 0.015 | 47.1 | 0.847 |
| 4.4 | 0.001 | 0.093 | 0.042 | 0.007 | 0.010 | 29 | 0.557 |
| 4.6 | 0.000 | 0.040 | 0.020 | 0.001 | 0.005 | 15.3 | 0.309 |
| 4.8 | 0.000 | 0.010 | 0.005 | 0.000 | 0.001 | 6.23 | 0.129 |
| 5.0 | 0.000 | 0.001 | 0.000 | 0.000 | 0.000 | 1.74 | 0.0363 |
| 16.2 | 0.001 | 0.000 | 0.000 | 0.000 | 0.000 | 41.8 | 0.816 |
| 16.4 | 0.038 | 0.000 | 0.000 | 0.002 | 0.003 | 188 | 3.68 |
| 16.6 | 0.387 | 0.000 | 0.003 | 0.018 | 0.028 | 495 | 9.67 |
| 16.8 | 0.963 | 0.000 | 0.009 | 0.054 | 0.057 | 791 | 15.4 |
| 17.0 | 0.874 | 0.000 | 0.016 | 0.062 | 0.036 | 822 | 16.1 |
| 17.2 | 0.510 | 0.000 | 0.020 | 0.039 | 0.013 | 622 | 12.2 |
| 17.4 | 0.308 | 0.000 | 0.022 | 0.022 | 0.005 | 405 | 7.96 |
| 17.6 | 0.206 | 0.000 | 0.021 | 0.012 | 0.002 | 263 | 5.19 |
| 17.8 | 0.144 | 0.000 | 0.019 | 0.007 | 0.001 | 176 | 3.48 |
| 18.0 | 0.092 | 0.000 | 0.015 | 0.003 | 0.000 | 112 | 2.23 |
| 18.2 | 0.044 | 0.000 | 0.008 | 0.001 | 0.000 | 60.5 | 1.21 |
| 18.4 | 0.010 | 0.000 | 0.002 | 0.000 | 0.000 | 24.6 | 0.492 |
| 18.6 | 0.001 | 0.000 | 0.000 | 0.000 | 0.000 | 6.74 | 0.135 |

The peaks at 1.5 keV are below. A peak's place in LAK is the energy that has the same share of the electrons above it.

| Phase | Binding energy (eV) | In LAK (eV) | Height (b/eV per atom) | Made of |
| --- | --- | --- | --- | --- |
| MgO | 1.1 ± <0.1 | 1.1 | 79.1 | O p 83% |
| MgO | 3.7 ± 0.1 | 3.6 | 89.2 | Mg s 46%, O p 36% |
| MgO | 16.9 ± 0.5 | 17.4 | 846 | O s 99% |

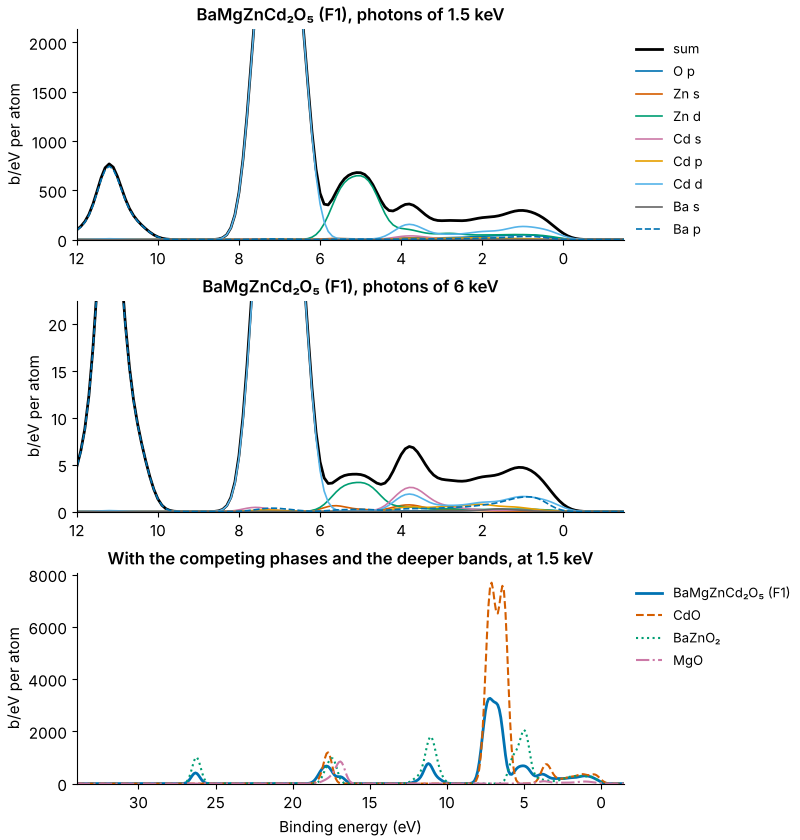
The valence photoemission of BaMgZnCd2O5 (F1) in r²SCAN without spin–orbit coupling, by orbital at two photon energies, and beside its competing phases. Each crystal's energies are counted from its own valence top, or Fermi level if it has no gap, and lines are drawn 0.6 eV wide. The first two panels are scaled to the upper band, so a deeper peak may run off them.

### Wall times

Each is the whole time from the start to the converged result. Like runs can differ several times over from one machine to another.

```
VASP, r²SCAN, valence states, BaMgZnCd2O5 (F1-1), 20 atoms, 500 eV, 8×6×2 k-points: 2.7 min on 16 virtual CPU cores (AMD EPYC)
VASP, LAK, valence states, BaMgZnCd2O5 (F1-1), 20 atoms, 500 eV, 8×6×2 k-points: 3.3 min on 16 virtual CPU cores (AMD EPYC)
VASP, r²SCAN, valence states, BaMgZnCd2O5 (F1-18), 40 atoms, 500 eV, 5×5×2 k-points: 12.0 min on 16 virtual CPU cores (AMD EPYC)
VASP, LAK, valence states, BaMgZnCd2O5 (F1-18), 40 atoms, 500 eV, 5×5×2 k-points: 15.1 min on 16 virtual CPU cores (AMD EPYC)
VASP, r²SCAN, valence states, CdO, 2 atoms, 500 eV, 10×10×10 k-points: 0.20 min on 16 virtual CPU cores (AMD EPYC)
VASP, LAK, valence states, CdO, 2 atoms, 500 eV, 10×10×10 k-points: 0.20 min on 16 virtual CPU cores (AMD EPYC)
VASP, r²SCAN, valence states, BaZnO2, 8 atoms, 500 eV, 8×5×5 k-points: 0.92 min on 16 virtual CPU cores (AMD EPYC)
VASP, LAK, valence states, BaZnO2, 8 atoms, 500 eV, 8×5×5 k-points: 1.2 min on 16 virtual CPU cores (AMD EPYC)
VASP, r²SCAN, valence states, MgO, 2 atoms, 500 eV, 11×11×11 k-points: 0.17 min on 16 virtual CPU cores (AMD EPYC)
VASP, LAK, valence states, MgO, 2 atoms, 500 eV, 11×11×11 k-points: 0.17 min on 16 virtual CPU cores (AMD EPYC)
```

## X-ray absorption at the K edges of BaMgZnCd2O5, polymorph F1

At a K edge an X-ray lifts a 1s electron into the empty states that have p character at the same atom. The edge's place follows the atom's charge, and its shape the neighbours' arrangement, so it is a fingerprint of the site that needs no long-range order. An electron-loss spectrum at small angles has the same shape.

The hole pulls those states down, so it is put in. For each absorbing site a supercell is converged in r²SCAN at a cutoff of 450 eV, with the atoms held and one electron taken from that atom's 1s shell. With that density held, many more bands are found on a mesh at least as fine, and VASP sums the dipole transitions into the imaginary permittivity ε₂. It prints that multiplied by the factor CH_AMPLIFICATION, and the cross-section is σ = ωε₂V/c, with V the supercell's volume.

A transition's energy is the cost of making the hole, plus the empty level's own energy, which in a metal is counted from the Fermi level. That holds a constant of the absorber's PAW file, so only differences between crystals have meaning. The absorbing atom can have a fuller PAW file than the others, with its hole or without, so one supercell's energy and count of electrons can differ from one absorbing element to the next. The holes are made on sites that are picked to differ in the ground state's core levels and in neighbours, and each stands for the sites that are most like it in both. Quadrupole transitions, spin–orbit coupling, vibrations, multiplets and the hole's lifetime are left out.

Orderings of polymorph F1: F1-1, Cmc21, 20 atoms, standing for orderings with 78% of the polymorph's weight at 300 K; F1-18, P1, 40 atoms, standing for orderings with 22% of the polymorph's weight at 300 K.

For reference, CdO, BaZnO2 and MgO are relaxed in the same way and put through the same calculation. They made up the lowest mixture of competing phases at 0 K in the learned potential of the structure search. DFT may favour another mixture, so a sample that split could hold other phases, with other spectra.

### BaMgZnCd2O5, polymorph F1, ordering F1-1

Within 0.02 Å its space group is Cmc21, and its cell of 20 atoms has these vectors in Å, which fix x, y and z: a₁ = (3.4698, 0.0000, 0.0000); a₂ = (0.0000, 0.0000, 4.4859); a₃ = (1.7349, -17.3316, 0.0000). Each atom's number in VASP's tables for this cell (a supercell has its own), its site and its fractional coordinates are:

(This output is printed above, under “NMR shieldings of BaMgZnCd2O5, polymorph F1”.)

(This table is printed above, under “NMR shieldings of BaMgZnCd2O5, polymorph F1”.)

Its holes are made in a supercell of 120 atoms, in which a hole's images lie at least 9.6 Å away. The electron leaves the cell, whose charge a uniform background cancels.

With this electronic permittivity, from r²SCAN for independent particles, the images' energy is 0.337 eV.

```
  frequency dependent      REAL DIELECTRIC FUNCTION (independent particle, no local field effects) density-density
     E(ev)        X           Y           Z
  ------------------------------------------------
    0.000000    4.440319    4.486809    4.556948
```

Only the diagonal is shown and used.

A hole in O1's 1s shell, on a 3×2×2 mesh. The settings with the hole are below, and then the last cycles without it and with it.

(This output is printed above, under “Core-level photoemission of BaMgZnCd2O5, polymorph F1”.)

The transitions use 1380 bands on a 3×3×2 mesh, and are amplified 10000 times. These are VASP's rows round the strongest, with the energy in eV on its own scale and ε₂ along xx, yy and zz, cut of the off-diagonal columns, which aren't used:

```
    521.467532593688      0.128501388018      0.277363546197      0.749026070549
    521.488716284799      0.172591296886      0.167581318518      0.469478653399
    521.509899975910      0.292167224680      0.137154644894      0.348478697360
    521.531083667022      0.462520200836      0.144535709351      0.429844418829
    521.552267358133      0.609914305341      0.160108803105      0.694915983439
    521.573451049245      0.682025504156      0.169653849523      1.069834814104
    521.594634740356      0.683001516730      0.172239980012      1.377961621249
    521.615818431468      0.648362923512      0.172282263287      1.407928466959
    521.637002122579      0.623986357680      0.173771278975      1.133185266052
    521.658185813690      0.623153373555      0.175404728240      0.773709706404
    521.679369504802      0.596831030221      0.170662801581      0.551698584017
    521.700553195913      0.512905841679      0.161898021175      0.483863208133
    521.721736887025      0.435396977977      0.163814130486      0.458187736019
```

In the strongest row the mean of xx, yy and zz is 0.744, so before any further broadening σ = 521.6 eV × (0.744/10000) × 1619 Å³/(ħc = 1973.3 eV Å) = 3.18 Mb, as 1 Å² is 100 Mb. The table's scale differs from the bands' by a constant, and on theirs that row is at 6.89 eV.

With the PAW file's arbitrary constant, the hole changes the energy by (-1676.688) − (-1546.552) = -130.136 eV, and the lowest empty level is at 2.750 eV. So on the scale with that constant, which isn't the photon's energy, the transitions begin at -127.386 eV. This site stands for O1.

A hole in O2's 1s shell, on a 3×2×2 mesh. The settings with the hole are below, and then the last cycles without it and with it.

(This output is printed above, under “Core-level photoemission of BaMgZnCd2O5, polymorph F1”.)

The transitions use 1380 bands on a 3×3×2 mesh, and are amplified 10000 times. These are VASP's rows round the strongest, with the energy in eV on its own scale and ε₂ along xx, yy and zz, cut of the off-diagonal columns, which aren't used:

```
    519.803593170271      0.348749255854      0.023532933154      0.239532030991
    519.824876100083      0.432970814645      0.037586797529      0.428807206886
    519.846159029896      0.396396134708      0.052314469783      0.684683766583
    519.867441959708      0.294522547573      0.062235253594      1.019346144593
    519.888724889521      0.239928581190      0.065342685659      1.457767932927
    519.910007819334      0.269337164451      0.061815855000      1.858206333142
    519.931290749146      0.313625381951      0.052980375932      1.923235420028
    519.952573678959      0.295913499161      0.042133739828      1.554724130498
    519.973856608771      0.228370672151      0.035077555267      1.028927118752
    519.995139538584      0.183118915159      0.037339570321      0.681862080908
    520.016422468397      0.193020057813      0.047025972971      0.575416009256
    520.037705398209      0.222189033731      0.052811856547      0.537454592777
    520.058988328022      0.219217884244      0.045907473173      0.420920222605
```

In the strongest row the mean of xx, yy and zz is 0.763, so before any further broadening σ = 519.9 eV × (0.763/10000) × 1619 Å³/(ħc = 1973.3 eV Å) = 3.26 Mb, as 1 Å² is 100 Mb. The table's scale differs from the bands' by a constant, and on theirs that row is at 5.23 eV.

With the PAW file's arbitrary constant, the hole changes the energy by (-1677.062) − (-1546.552) = -130.511 eV, and the lowest empty level is at 2.809 eV. So on the scale with that constant, which isn't the photon's energy, the transitions begin at -127.702 eV. This site stands for O2.

A hole in O4's 1s shell, on a 3×2×2 mesh. The settings with the hole are below, and then the last cycles without it and with it.

(This output is printed above, under “Core-level photoemission of BaMgZnCd2O5, polymorph F1”.)

The transitions use 1380 bands on a 3×3×2 mesh, and are amplified 10000 times. These are VASP's rows round the strongest, with the energy in eV on its own scale and ε₂ along xx, yy and zz, cut of the off-diagonal columns, which aren't used:

```
    524.217725978587      0.162512033220      0.113781190812      0.846537465453
    524.239056569790      0.207869740378      0.122485507366      0.799826828101
    524.260387160993      0.250617949974      0.127073995985      0.709738025446
    524.281717752197      0.275476122876      0.117716007492      0.673786980962
    524.303048343400      0.298413132036      0.096083309407      0.771471572997
    524.324378934603      0.344015747574      0.075161298071      0.987382089876
    524.345709525806      0.399559951890      0.066039608428      1.158863608607
    524.367040117010      0.430259416423      0.069332314717      1.102364843162
    524.388370708213      0.443546752625      0.078807646965      0.838485536160
    524.409701299416      0.485195340399      0.088854318214      0.569323273913
    524.431031890620      0.572204035298      0.096962877899      0.435059865620
    524.452362481823      0.683742380589      0.101781119279      0.421971623909
    524.473693073026      0.786040152413      0.102076241497      0.460572606502
```

In the strongest row the mean of xx, yy and zz is 0.541, so before any further broadening σ = 524.3 eV × (0.541/10000) × 1619 Å³/(ħc = 1973.3 eV Å) = 2.33 Mb, as 1 Å² is 100 Mb. The table's scale differs from the bands' by a constant, and on theirs that row is at 9.64 eV.

With the PAW file's arbitrary constant, the hole changes the energy by (-1677.489) − (-1546.549) = -130.940 eV, and the lowest empty level is at 2.981 eV. So on the scale with that constant, which isn't the photon's energy, the transitions begin at -127.959 eV. This site stands for O4.

A hole in O5's 1s shell, on a 3×2×2 mesh. The settings with the hole are below, and then the last cycles without it and with it.

(This output is printed above, under “Core-level photoemission of BaMgZnCd2O5, polymorph F1”.)

The transitions use 1380 bands on a 3×3×2 mesh, and are amplified 10000 times. These are VASP's rows round the strongest, with the energy in eV on its own scale and ε₂ along xx, yy and zz, cut of the off-diagonal columns, which aren't used:

```
    521.944102368799      0.069581830324      0.335257338839      0.168989523719
    521.965312822788      0.101636658104      0.352737268204      0.260235682509
    521.986523276777      0.159888009356      0.383746839159      0.384978538410
    522.007733730765      0.247664541044      0.410354973292      0.494459108956
    522.028944184754      0.335381669352      0.463662673670      0.540516796864
    522.050154638742      0.376697965553      0.561307689233      0.519973492670
    522.071365092731      0.357090691820      0.644794631242      0.485633361227
    522.092575546719      0.303502593050      0.637725283632      0.491926013280
    522.113786000708      0.247420391238      0.541323532028      0.527608007590
    522.134996454697      0.201029173358      0.418628356532      0.538098666593
    522.156206908685      0.167886618700      0.321822759803      0.508757926383
    522.177417362674      0.154046354982      0.275472832930      0.477573331528
    522.198627816662      0.160124920559      0.287893035485      0.465726897662
```

In the strongest row the mean of xx, yy and zz is 0.496, so before any further broadening σ = 522.1 eV × (0.496/10000) × 1619 Å³/(ħc = 1973.3 eV Å) = 2.12 Mb, as 1 Å² is 100 Mb. The table's scale differs from the bands' by a constant, and on theirs that row is at 7.37 eV.

With the PAW file's arbitrary constant, the hole changes the energy by (-1676.394) − (-1546.549) = -129.845 eV, and the lowest empty level is at 3.201 eV. So on the scale with that constant, which isn't the photon's energy, the transitions begin at -126.644 eV. This site stands for O3, O5.

A hole in Mg1's 1s shell, on a 3×2×2 mesh. The settings with the hole are below, and then the last cycles without it and with it.

```
ENCUT = 450
LREAL = Auto
NBANDS = 490
ISMEAR = 0
SIGMA = 0.03
NELECT = 944.0
METAGGA = R2SCAN
ICORELEVEL = 2
CLNT = 2
CLN = 1
CLL = 0
CLZ = 1

       N       E                     dE             d eps       ncg     rms          rms(c)
DAV:  10    -0.156068386461E+04    0.15538E-03   -0.10217E-03  7550   0.552E-02    0.568E-02
DAV:  11    -0.156068383306E+04    0.31549E-04   -0.42086E-04  6430   0.541E-02
   1 F= -.15606838E+04 E0= -.15606838E+04  d E =-.431373E-19
the core state eigenenergies are
  61-  1s  -1272.0370

       N       E                     dE             d eps       ncg     rms          rms(c)
DAV:  24    -0.189499016124E+04   -0.10969E-03   -0.13778E-03  8290   0.767E-02    0.160E-01
DAV:  25    -0.189499017486E+04   -0.13623E-04   -0.64994E-05  4160   0.193E-02
   1 F= -.18949902E+04 E0= -.18949902E+04  d E =-.256862E-18
```

The transitions use 1380 bands on a 3×3×2 mesh, and are amplified 60000 times. These are VASP's rows round the strongest, with the energy in eV on its own scale and ε₂ along xx, yy and zz, cut of the off-diagonal columns, which aren't used:

```
   1285.239450764526      0.181028432116      0.120581613096      0.162292523411
   1285.271789470661      0.164997160462      0.120255757182      0.135093469524
   1285.304128176797      0.263020611738      0.161814254874      0.157244773593
   1285.336466882932      0.440829556594      0.218140092641      0.227106482708
   1285.368805589068      0.592384165521      0.190103510163      0.245760595145
   1285.401144295203      0.806983480067      0.151033027932      0.212242534552
   1285.433483001339      1.019679324102      0.166424666687      0.189422620537
   1285.465821707475      0.910265815963      0.157140334703      0.174862318384
   1285.498160413610      0.532065887711      0.129494110793      0.192875423683
   1285.530499119746      0.294171166519      0.129010094037      0.308780482594
   1285.562837825881      0.327949625932      0.142159929447      0.475165236588
   1285.595176532017      0.411270168256      0.158378325213      0.568286810918
   1285.627515238152      0.377582338586      0.164231098169      0.515122594733
```

In the strongest row the mean of xx, yy and zz is 0.459, so before any further broadening σ = 1285.4 eV × (0.459/60000) × 1619 Å³/(ħc = 1973.3 eV Å) = 0.806 Mb, as 1 Å² is 100 Mb. The table's scale differs from the bands' by a constant, and on theirs that row is at 12.80 eV.

With the PAW file's arbitrary constant, the hole changes the energy by (-1894.990) − (-1560.684) = -334.306 eV, and the lowest empty level is at 3.163 eV. So on the scale with that constant, which isn't the photon's energy, the transitions begin at -331.144 eV. This site stands for Mg1.

A hole in Zn1's 1s shell, on a 3×2×2 mesh. The settings with the hole are below, and then the last cycles without it and with it.

```
ENCUT = 450
LREAL = Auto
NBANDS = 486
ISMEAR = 0
SIGMA = 0.03
METAGGA = R2SCAN
ICORELEVEL = 2
CLNT = 3
CLN = 1
CLL = 0
CLZ = 1
NELECT = 936.0

       N       E                     dE             d eps       ncg     rms          rms(c)
DAV:   7    -0.154658546327E+04   -0.81219E-04   -0.28068E-03  9660   0.133E-01    0.951E-02
DAV:   8    -0.154658542952E+04    0.33750E-04   -0.41447E-04  6260   0.766E-02
   1 F= -.15465854E+04 E0= -.15465854E+04  d E =-.427357E-15
the core state eigenenergies are
  73-  1s  -9580.7111  2s  -1170.8157  2p  -1017.7291  3s   -129.8456  3p    -83.2546

       N       E                     dE             d eps       ncg     rms          rms(c)
DAV:  15    -0.164479534166E+04    0.18666E-03   -0.20902E-03 11540   0.172E-01    0.652E-02
DAV:  16    -0.164479532763E+04    0.14035E-04   -0.10370E-03  9890   0.202E-01
   1 F= -.16447953E+04 E0= -.16447953E+04  d E =-.908540E-19
```

The transitions use 1380 bands on a 3×3×2 mesh, and are amplified 4e+06 times. These are VASP's rows round the strongest, with the energy in eV on its own scale and ε₂ along xx, yy and zz, cut of the off-diagonal columns, which aren't used:

```
   9537.898807520458      0.450351415202      0.613382472525      0.418285329232
   9537.923133479364      0.619713551273      0.756224301736      0.420293492356
   9537.947459438272      0.889584515055      0.768138556818      0.422344734184
   9537.971785397180      1.279025549345      0.635429858592      0.396646717716
   9537.996111356088      1.712917284118      0.483860578537      0.337796448168
   9538.020437314995      2.073648926423      0.408240520438      0.285828525628
   9538.044763273903      2.251083321177      0.406163148686      0.259747645184
   9538.069089232811      2.230198526551      0.429669871563      0.253442519788
   9538.093415191719      2.085670966448      0.447183843043      0.254239305380
   9538.117741150627      1.864834294531      0.449336672420      0.251659949855
   9538.142067109535      1.567467504334      0.440001511423      0.262157535962
   9538.166393068443      1.240341478093      0.445956184869      0.291899764820
   9538.190719027350      0.991380715538      0.513420922634      0.288535131026
```

In the strongest row the mean of xx, yy and zz is 0.972, so before any further broadening σ = 9538.0 eV × (0.972/4e+06) × 1619 Å³/(ħc = 1973.3 eV Å) = 0.19 Mb, as 1 Å² is 100 Mb. The table's scale differs from the bands' by a constant, and on theirs that row is at 13.10 eV.

With the PAW file's arbitrary constant, the hole changes the energy by (-1644.795) − (-1546.585) = -98.210 eV, and the lowest empty level is at 3.224 eV. So on the scale with that constant, which isn't the photon's energy, the transitions begin at -94.986 eV. This site stands for Zn1.

A hole in Cd1's 1s shell, on a 3×2×2 mesh. The settings with the hole are below, and then the last cycles without it and with it.

```
ENCUT = 450
LREAL = Auto
NBANDS = 486
ISMEAR = 0
SIGMA = 0.03
METAGGA = R2SCAN
ICORELEVEL = 2
CLNT = 4
CLN = 1
CLL = 0
CLZ = 1
NELECT = 936.0

       N       E                     dE             d eps       ncg     rms          rms(c)
DAV:   8    -0.154666075998E+04   -0.12625E-03   -0.17298E-03  9080   0.116E-01    0.886E-02
DAV:   9    -0.154666070739E+04    0.52599E-04   -0.23248E-04  4690   0.705E-02
   1 F= -.15466607E+04 E0= -.15466607E+04  d E =-.269511E-11
the core state eigenenergies are
  85-  1s -26624.6153  2s  -3970.2371  2p  -3567.6459  3s   -744.4963  3p   -611.1957
       3d   -402.5501  4s   -105.4938  4p    -65.9192

       N       E                     dE             d eps       ncg     rms          rms(c)
DAV:  16    -0.124714260707E+04    0.21926E-03   -0.27573E-03  9630   0.149E-01    0.107E-01
DAV:  17    -0.124714264291E+04   -0.35843E-04   -0.43612E-04  6100   0.552E-02
   1 F= -.12471426E+04 E0= -.12471426E+04  d E =-.271890E-12
```

The transitions use 1380 bands on a 3×3×2 mesh, and are amplified 3e+07 times. These are VASP's rows round the strongest, with the energy in eV on its own scale and ε₂ along xx, yy and zz, cut of the off-diagonal columns, which aren't used:

```
  26533.062717889581      0.861998480429      0.930306773885      0.108248059601
  26533.087414600624      0.791497859125      0.801546744603      0.116885812641
  26533.112111311671      0.715161938879      0.625979361379      0.127983171410
  26533.136808022718      0.817902016469      0.555536172536      0.133682097981
  26533.161504733765      1.058506231169      0.620655344031      0.125246363381
  26533.186201444809      1.240161071203      0.744223898789      0.112954331467
  26533.210898155856      1.245862960607      0.835479607762      0.120939836915
  26533.235594866903      1.035182709931      0.798769679520      0.154751435002
  26533.260291577950      0.666599244860      0.644968484172      0.195585009652
  26533.284988288997      0.338734717066      0.524425590772      0.223924816611
  26533.309685000040      0.176814738468      0.483728433505      0.235231737754
  26533.334381711087      0.132663618188      0.449328648221      0.239326812352
  26533.359078422134      0.138683231652      0.407641563321      0.261437810944
```

In the strongest row the mean of xx, yy and zz is 0.734, so before any further broadening σ = 26533.2 eV × (0.734/3e+07) × 1619 Å³/(ħc = 1973.3 eV Å) = 0.0533 Mb, as 1 Å² is 100 Mb. The table's scale differs from the bands' by a constant, and on theirs that row is at 13.22 eV.

With the PAW file's arbitrary constant, the hole changes the energy by (-1247.143) − (-1546.661) = 299.518 eV, and the lowest empty level is at 2.759 eV. So on the scale with that constant, which isn't the photon's energy, the transitions begin at 302.277 eV. This site stands for Cd1.

A hole in Cd2's 1s shell, on a 3×2×2 mesh. The settings with the hole are below, and then the last cycles without it and with it.

```
ENCUT = 450
LREAL = Auto
NBANDS = 486
ISMEAR = 0
SIGMA = 0.03
METAGGA = R2SCAN
ICORELEVEL = 2
CLNT = 4
CLN = 1
CLL = 0
CLZ = 1
NELECT = 936.0

       N       E                     dE             d eps       ncg     rms          rms(c)
DAV:   8    -0.154665629542E+04   -0.11367E-03   -0.16168E-03  8590   0.114E-01    0.871E-02
DAV:   9    -0.154665624228E+04    0.53144E-04   -0.24772E-04  4830   0.704E-02
   1 F= -.15466562E+04 E0= -.15466562E+04  d E =-.548310E-16
the core state eigenenergies are
  85-  1s -26624.2713  2s  -3969.8834  2p  -3567.2913  3s   -744.1669  3p   -610.8661
       3d   -402.2174  4s   -105.2193  4p    -65.6545

       N       E                     dE             d eps       ncg     rms          rms(c)
DAV:  15    -0.124729571401E+04   -0.52880E-04   -0.35101E-03 10520   0.187E-01    0.108E-01
DAV:  16    -0.124729578372E+04   -0.69709E-04   -0.10805E-03  6860   0.732E-02
   1 F= -.12472958E+04 E0= -.12472958E+04  d E =-.536488E-23
```

The transitions use 1380 bands on a 3×3×2 mesh, and are amplified 3e+07 times. These are VASP's rows round the strongest, with the energy in eV on its own scale and ε₂ along xx, yy and zz, cut of the off-diagonal columns, which aren't used:

```
  26530.477064324772      0.692406692492      0.417061712586      0.866092578713
  26530.501761792668      0.726749977646      0.382898627482      0.939389816764
  26530.526459260560      0.736508003181      0.339164211267      1.003391484905
  26530.551156728456      0.686131331249      0.319779524172      1.028638219648
  26530.575854196351      0.621433928560      0.356536344268      1.063061963583
  26530.600551664244      0.625530645736      0.420038751525      1.136383365551
  26530.625249132139      0.668424375599      0.423789956361      1.141894046618
  26530.649946600031      0.638433143064      0.362795215888      0.994269148206
  26530.674644067927      0.504142878366      0.324206499884      0.780473786263
  26530.699341535819      0.349248449542      0.339515482647      0.602597560227
  26530.724039003715      0.265441126569      0.358223916712      0.455553553827
  26530.748736471607      0.262681940163      0.342525846036      0.321443475834
  26530.773433939503      0.295743001767      0.304522972126      0.233094337671
```

In the strongest row the mean of xx, yy and zz is 0.745, so before any further broadening σ = 26530.6 eV × (0.745/3e+07) × 1619 Å³/(ħc = 1973.3 eV Å) = 0.054 Mb, as 1 Å² is 100 Mb. The table's scale differs from the bands' by a constant, and on theirs that row is at 10.63 eV.

With the PAW file's arbitrary constant, the hole changes the energy by (-1247.296) − (-1546.656) = 299.360 eV, and the lowest empty level is at 2.761 eV. So on the scale with that constant, which isn't the photon's energy, the transitions begin at 302.122 eV. This site stands for Cd2.

The K edge of Ba1 gave nothing, since the electrons didn't settle.

### BaMgZnCd2O5, polymorph F1, ordering F1-18

Within 0.02 Å its space group is P1, and its cell of 40 atoms has these vectors in Å, which fix x, y and z: a₁ = (5.6497, 0.0045, 0.0012); a₂ = (-1.4288, 5.4662, -0.0009); a₃ = (-1.0552, -1.3690, 17.4453). Each atom's number in VASP's tables for this cell (a supercell has its own), its site and its fractional coordinates are:

(This output is printed above, under “Field gradients at the nuclei of BaMgZnCd2O5, polymorph F1”.)

(This table is printed above, under “Field gradients at the nuclei of BaMgZnCd2O5, polymorph F1”.)

Its holes are made in a supercell of 120 atoms, in which a hole's images lie at least 8.9 Å away. The electron leaves the cell, whose charge a uniform background cancels.

With this electronic permittivity, from r²SCAN for independent particles, the images' energy is 0.331 eV.

```
  frequency dependent      REAL DIELECTRIC FUNCTION (independent particle, no local field effects) density-density
     E(ev)        X           Y           Z
  ------------------------------------------------
    0.000000    4.521688    4.483655    4.591967
```

Only the diagonal is shown and used.

A hole in O9's 1s shell, on a 3×2×2 mesh. The settings with the hole are below, and then the last cycles without it and with it.

(This output is printed above, under “Core-level photoemission of BaMgZnCd2O5, polymorph F1”.)

The transitions use 1380 bands on a 3×3×2 mesh, and are amplified 10000 times. These are VASP's rows round the strongest, with the energy in eV on its own scale and ε₂ along xx, yy and zz, cut of the off-diagonal columns, which aren't used:

```
    524.168521135539      0.846789023239      0.602814521697      0.098100755786
    524.189827064003      0.708784819050      0.526689400716      0.089850646935
    524.211132992467      0.574975335666      0.444078474729      0.094084487102
    524.232438920931      0.588963946550      0.432063883789      0.103649739189
    524.253744849395      0.838704599351      0.554494387697      0.106005424877
    524.275050777859      1.200276817426      0.750022667349      0.100483219603
    524.296356706323      1.365095407535      0.833952306015      0.093417590813
    524.317662634787      1.167798478610      0.702122346689      0.085556384958
    524.338968563251      0.798771321770      0.471972975777      0.079828875157
    524.360274491715      0.536007127447      0.320950434775      0.086216518928
    524.381580420179      0.435628077320      0.287377982410      0.106893855469
    524.402886348644      0.396224418363      0.298726842091      0.129100471406
    524.424192277108      0.344380688121      0.295655648678      0.137797801307
```

In the strongest row the mean of xx, yy and zz is 0.764, so before any further broadening σ = 524.3 eV × (0.764/10000) × 1617 Å³/(ħc = 1973.3 eV Å) = 3.28 Mb, as 1 Å² is 100 Mb. The table's scale differs from the bands' by a constant, and on theirs that row is at 9.59 eV.

With the PAW file's arbitrary constant, the hole changes the energy by (-1677.086) − (-1546.351) = -130.735 eV, and the lowest empty level is at 2.950 eV. So on the scale with that constant, which isn't the photon's energy, the transitions begin at -127.785 eV. This site stands for O6, O9, O16, O19.

A hole in O11's 1s shell, on a 3×2×2 mesh. The settings with the hole are below, and then the last cycles without it and with it.

(This output is printed above, under “Core-level photoemission of BaMgZnCd2O5, polymorph F1”.)

The transitions use 1380 bands on a 3×3×2 mesh, and are amplified 10000 times. These are VASP's rows round the strongest, with the energy in eV on its own scale and ε₂ along xx, yy and zz, cut of the off-diagonal columns, which aren't used:

```
    521.421302168871      0.561387112395      0.368372259129      0.263386333758
    521.442469042804      0.434842896866      0.277276440666      0.182918745132
    521.463635916736      0.405454463973      0.256100903392      0.134617169979
    521.484802790669      0.572311345196      0.364603699541      0.140749184978
    521.505969664601      0.870387602235      0.574673333349      0.190706462319
    521.527136538534      1.080111776147      0.751847496568      0.245607390707
    521.548303412466      1.069323576779      0.792862882315      0.283910804946
    521.569470286399      0.947383559375      0.757189479527      0.319561809982
    521.590637160331      0.863054453961      0.754953207970      0.352503540791
    521.611804034264      0.808138560319      0.781152620682      0.348202887705
    521.632970908196      0.732539414536      0.766390320264      0.288581415267
    521.654137782129      0.675985337616      0.703157053964      0.201695618059
    521.675304656061      0.675403042366      0.628826205525      0.131370937519
```

In the strongest row the mean of xx, yy and zz is 0.715, so before any further broadening σ = 521.5 eV × (0.715/10000) × 1617 Å³/(ħc = 1973.3 eV Å) = 3.06 Mb, as 1 Å² is 100 Mb. The table's scale differs from the bands' by a constant, and on theirs that row is at 6.84 eV.

With the PAW file's arbitrary constant, the hole changes the energy by (-1676.464) − (-1546.355) = -130.109 eV, and the lowest empty level is at 2.716 eV. So on the scale with that constant, which isn't the photon's energy, the transitions begin at -127.393 eV. This site stands for O1, O2, O3, O4, O11, O12, O13, O14.

A hole in O17's 1s shell, on a 3×2×2 mesh. The settings with the hole are below, and then the last cycles without it and with it.

(This output is printed above, under “Core-level photoemission of BaMgZnCd2O5, polymorph F1”.)

The transitions use 1380 bands on a 3×3×2 mesh, and are amplified 10000 times. These are VASP's rows round the strongest, with the energy in eV on its own scale and ε₂ along xx, yy and zz, cut of the off-diagonal columns, which aren't used:

```
    521.586816261690      0.032028577974      0.039852902496      0.280903944559
    521.608012502349      0.028863891430      0.037995217434      0.329426407571
    521.629208743007      0.035720966309      0.049434940309      0.454811398600
    521.650404983666      0.053239899948      0.072948165187      0.679981150564
    521.671601224325      0.072199143838      0.097510517800      0.957824514669
    521.692797464983      0.080286130749      0.110893002267      1.187008445598
    521.713993705642      0.073136949715      0.107515487119      1.273919405385
    521.735189946301      0.056379811435      0.089440640386      1.175152614912
    521.756386186959      0.041338544919      0.068381544740      0.911901944546
    521.777582427618      0.042576919869      0.066321091707      0.586916157978
    521.798778668277      0.073206995897      0.103779855879      0.341412838659
    521.819974908935      0.129821180134      0.174905414304      0.247053734592
    521.841171149594      0.182506885520      0.237621454816      0.271036307697
```

In the strongest row the mean of xx, yy and zz is 0.485, so before any further broadening σ = 521.7 eV × (0.485/10000) × 1617 Å³/(ħc = 1973.3 eV Å) = 2.07 Mb, as 1 Å² is 100 Mb. The table's scale differs from the bands' by a constant, and on theirs that row is at 7.01 eV.

With the PAW file's arbitrary constant, the hole changes the energy by (-1676.017) − (-1546.350) = -129.667 eV, and the lowest empty level is at 3.133 eV. So on the scale with that constant, which isn't the photon's energy, the transitions begin at -126.534 eV. This site stands for O5, O7, O8, O15, O17, O18.

A hole in O20's 1s shell, on a 3×2×2 mesh. The settings with the hole are below, and then the last cycles without it and with it.

(This output is printed above, under “Core-level photoemission of BaMgZnCd2O5, polymorph F1”.)

The transitions use 1380 bands on a 3×3×2 mesh, and are amplified 10000 times. These are VASP's rows round the strongest, with the energy in eV on its own scale and ε₂ along xx, yy and zz, cut of the off-diagonal columns, which aren't used:

```
    526.664029801097      0.277451612785      0.305444202050      0.119286487561
    526.685329486816      0.251986039998      0.257432934548      0.124946353734
    526.706629172536      0.246974402609      0.239322311830      0.127292167900
    526.727928858255      0.282624307371      0.287828680946      0.135820094134
    526.749228543975      0.344831174493      0.393796753512      0.156956630430
    526.770528229694      0.400848771234      0.498755217455      0.182173042684
    526.791827915414      0.412854133853      0.529733896413      0.192313866425
    526.813127601133      0.370844241647      0.466741103833      0.183210249159
    526.834427286853      0.312761032578      0.366222031840      0.176010484706
    526.855726972572      0.276805438739      0.295816305086      0.187939426711
    526.877026658292      0.259747527952      0.274413513759      0.208553043596
    526.898326344011      0.248859460255      0.290918029044      0.222537006363
    526.919626029731      0.256595262126      0.335670219987      0.232870597890
```

In the strongest row the mean of xx, yy and zz is 0.378, so before any further broadening σ = 526.8 eV × (0.378/10000) × 1617 Å³/(ħc = 1973.3 eV Å) = 1.63 Mb, as 1 Å² is 100 Mb. The table's scale differs from the bands' by a constant, and on theirs that row is at 12.09 eV.

With the PAW file's arbitrary constant, the hole changes the energy by (-1676.827) − (-1546.352) = -130.474 eV, and the lowest empty level is at 3.113 eV. So on the scale with that constant, which isn't the photon's energy, the transitions begin at -127.362 eV. This site stands for O10, O20.

A hole in Mg1's 1s shell, on a 3×2×2 mesh. The settings with the hole are below, and then the last cycles without it and with it.

```
ENCUT = 450
LREAL = Auto
NBANDS = 490
ISMEAR = 0
SIGMA = 0.03
NELECT = 944.0
METAGGA = R2SCAN
ICORELEVEL = 2
CLNT = 2
CLN = 1
CLL = 0
CLZ = 1

       N       E                     dE             d eps       ncg     rms          rms(c)
DAV:   8    -0.156048273647E+04   -0.23402E-03   -0.41434E-03  8930   0.155E-01    0.125E-01
DAV:   9    -0.156048267792E+04    0.58549E-04   -0.61286E-04  7480   0.106E-01
   1 F= -.15604827E+04 E0= -.15604827E+04  d E =-.565768E-33
the core state eigenenergies are
  61-  1s  -1272.1138

       N       E                     dE             d eps       ncg     rms          rms(c)
DAV:  14    -0.189465712636E+04   -0.91864E-03   -0.11463E-02  8350   0.194E-01    0.357E-01
DAV:  15    -0.189465719772E+04   -0.71364E-04   -0.53424E-04  6600   0.421E-02
   1 F= -.18946572E+04 E0= -.18946572E+04  d E =-.122537E-17
```

The transitions use 1380 bands on a 3×3×2 mesh, and are amplified 60000 times. These are VASP's rows round the strongest, with the energy in eV on its own scale and ε₂ along xx, yy and zz, cut of the off-diagonal columns, which aren't used:

```
   1284.402629448846      0.365280768736      0.179568937932      0.066366401859
   1284.434991665495      0.486418924284      0.231746360626      0.065077642255
   1284.467353882143      0.594214307250      0.288568217616      0.064501110265
   1284.499716098791      0.570615540821      0.307556322419      0.059108582383
   1284.532078315439      0.514021776870      0.319008777392      0.056818816590
   1284.564440532087      0.506770065066      0.363294961942      0.063211037786
   1284.596802748736      0.516120820490      0.415802562226      0.063547110390
   1284.629164965384      0.482078324984      0.415753671771      0.049153450225
   1284.661527182032      0.379203217264      0.334351054183      0.030793533238
   1284.693889398680      0.271553490062      0.228832974242      0.021774581344
   1284.726251615328      0.205117970375      0.168378297215      0.028002786786
   1284.758613831976      0.173973948545      0.151868331242      0.047026581929
   1284.790976048625      0.190728734117      0.172963012984      0.070462967431
```

In the strongest row the mean of xx, yy and zz is 0.332, so before any further broadening σ = 1284.6 eV × (0.332/60000) × 1617 Å³/(ħc = 1973.3 eV Å) = 0.582 Mb, as 1 Å² is 100 Mb. The table's scale differs from the bands' by a constant, and on theirs that row is at 11.96 eV.

With the PAW file's arbitrary constant, the hole changes the energy by (-1894.657) − (-1560.483) = -334.175 eV, and the lowest empty level is at 3.152 eV. So on the scale with that constant, which isn't the photon's energy, the transitions begin at -331.023 eV. This site stands for Mg1, Mg3.

A hole in Mg2's 1s shell, on a 3×2×2 mesh. The settings with the hole are below, and then the last cycles without it and with it.

```
ENCUT = 450
LREAL = Auto
NBANDS = 490
ISMEAR = 0
SIGMA = 0.03
NELECT = 944.0
METAGGA = R2SCAN
ICORELEVEL = 2
CLNT = 2
CLN = 1
CLL = 0
CLZ = 1

       N       E                     dE             d eps       ncg     rms          rms(c)
DAV:   8    -0.156048532263E+04   -0.25045E-03   -0.34013E-03  9250   0.147E-01    0.952E-02
DAV:   9    -0.156048528562E+04    0.37011E-04   -0.43516E-04  6240   0.814E-02
   1 F= -.15604853E+04 E0= -.15604853E+04  d E =-.343596E-31
the core state eigenenergies are
  61-  1s  -1271.9492

       N       E                     dE             d eps       ncg     rms          rms(c)
DAV:  37    -0.189490317168E+04    0.13071E-03   -0.27603E-04  5540   0.448E-02    0.134E-01
DAV:  38    -0.189490310506E+04    0.66621E-04   -0.91511E-05  4240   0.383E-02
   1 F= -.18949031E+04 E0= -.18949031E+04  d E =-.709595E-14
```

The transitions use 1380 bands on a 3×3×2 mesh, and are amplified 60000 times. These are VASP's rows round the strongest, with the energy in eV on its own scale and ε₂ along xx, yy and zz, cut of the off-diagonal columns, which aren't used:

```
   1286.061181696548      0.536652744456      0.513912675143      0.231386233644
   1286.093501162426      0.447722679839      0.463763555802      0.232188653333
   1286.125820628304      0.364508218247      0.411719341146      0.236461711728
   1286.158140094182      0.440807863489      0.386256954928      0.218309962475
   1286.190459560061      0.644087044913      0.455093958414      0.194376521498
   1286.222779025939      0.785592190003      0.505242974930      0.237863262490
   1286.255098491817      0.803449537706      0.453322924300      0.354103906209
   1286.287417957696      0.713984018495      0.371862156482      0.439840713913
   1286.319737423574      0.549083307513      0.319901571350      0.416454478996
   1286.352056889452      0.385787952277      0.301895992668      0.340523394718
   1286.384376355330      0.250501381881      0.276528921457      0.301494143605
   1286.416695821209      0.161968080479      0.241699761188      0.307474846307
   1286.449015287087      0.130392017385      0.223953047557      0.311271374996
```

In the strongest row the mean of xx, yy and zz is 0.537, so before any further broadening σ = 1286.3 eV × (0.537/60000) × 1617 Å³/(ħc = 1973.3 eV Å) = 0.943 Mb, as 1 Å² is 100 Mb. The table's scale differs from the bands' by a constant, and on theirs that row is at 13.62 eV.

With the PAW file's arbitrary constant, the hole changes the energy by (-1894.903) − (-1560.485) = -334.418 eV, and the lowest empty level is at 3.091 eV. So on the scale with that constant, which isn't the photon's energy, the transitions begin at -331.326 eV. This site stands for Mg2, Mg4.

A hole in Zn3's 1s shell, on a 3×2×2 mesh. The settings with the hole are below, and then the last cycles without it and with it.

```
ENCUT = 450
LREAL = Auto
NBANDS = 486
ISMEAR = 0
SIGMA = 0.03
METAGGA = R2SCAN
ICORELEVEL = 2
CLNT = 3
CLN = 1
CLL = 0
CLZ = 1
NELECT = 936.0

       N       E                     dE             d eps       ncg     rms          rms(c)
DAV:   7    -0.154638520223E+04   -0.14026E-03   -0.62231E-03 10790   0.228E-01    0.153E-01
DAV:   8    -0.154638525494E+04   -0.52707E-04   -0.85572E-04  7240   0.927E-02
   1 F= -.15463853E+04 E0= -.15463853E+04  d E =-.184317E-16
the core state eigenenergies are
  73-  1s  -9580.6626  2s  -1170.7624  2p  -1017.6764  3s   -129.7806  3p    -83.1882

       N       E                     dE             d eps       ncg     rms          rms(c)
DAV:  16    -0.164468824826E+04   -0.18452E-03   -0.29338E-03 11130   0.168E-01    0.981E-02
DAV:  17    -0.164468821458E+04    0.33680E-04   -0.34246E-04  5360   0.682E-02
   1 F= -.16446882E+04 E0= -.16446882E+04  d E =-.143756E-18
```

The transitions use 1380 bands on a 3×3×2 mesh, and are amplified 4e+06 times. These are VASP's rows round the strongest, with the energy in eV on its own scale and ε₂ along xx, yy and zz, cut of the off-diagonal columns, which aren't used:

```
   9537.361475910679      0.397584155008      0.331878456214      0.116476788655
   9537.385803041718      0.438238082937      0.401458250499      0.182217116832
   9537.410130172757      0.493864779058      0.482304023597      0.266079400413
   9537.434457303796      0.575799395226      0.571562478479      0.368102482655
   9537.458784434833      0.679424024850      0.706996220526      0.470792596453
   9537.483111565873      0.803247877414      0.940674322127      0.540471036456
   9537.507438696912      0.884415900373      1.146703531785      0.533450533873
   9537.531765827951      0.799433801238      1.084510250091      0.444455993108
   9537.556092958990      0.595040313717      0.811092017603      0.367973238845
   9537.580420090027      0.470189712877      0.618228986433      0.412783516327
   9537.604747221067      0.494165796875      0.625120272975      0.535609749994
   9537.629074352106      0.572371521328      0.722200181482      0.573360928715
   9537.653401483145      0.597496549806      0.734669954209      0.470487573822
```

In the strongest row the mean of xx, yy and zz is 0.855, so before any further broadening σ = 9537.5 eV × (0.855/4e+06) × 1617 Å³/(ħc = 1973.3 eV Å) = 0.167 Mb, as 1 Å² is 100 Mb. The table's scale differs from the bands' by a constant, and on theirs that row is at 12.56 eV.

With the PAW file's arbitrary constant, the hole changes the energy by (-1644.688) − (-1546.385) = -98.303 eV, and the lowest empty level is at 3.102 eV. So on the scale with that constant, which isn't the photon's energy, the transitions begin at -95.201 eV. This site stands for Zn1, Zn3.

A hole in Zn4's 1s shell, on a 3×2×2 mesh. The settings with the hole are below, and then the last cycles without it and with it.

```
ENCUT = 450
LREAL = Auto
NBANDS = 486
ISMEAR = 0
SIGMA = 0.03
METAGGA = R2SCAN
ICORELEVEL = 2
CLNT = 3
CLN = 1
CLL = 0
CLZ = 1
NELECT = 936.0

       N       E                     dE             d eps       ncg     rms          rms(c)
DAV:   7    -0.154638756433E+04   -0.28105E-03   -0.56833E-03  9680   0.189E-01    0.150E-01
DAV:   8    -0.154638760659E+04   -0.42264E-04   -0.87920E-04  8250   0.106E-01
   1 F= -.15463876E+04 E0= -.15463876E+04  d E =-.263854E-18
the core state eigenenergies are
  73-  1s  -9580.6934  2s  -1170.7980  2p  -1017.7115  3s   -129.8246  3p    -83.2334

       N       E                     dE             d eps       ncg     rms          rms(c)
DAV:  15    -0.164464289755E+04   -0.12558E-03   -0.44958E-03 12570   0.206E-01    0.120E-01
DAV:  16    -0.164464291996E+04   -0.22412E-04   -0.10469E-03  8040   0.105E-01
   1 F= -.16446429E+04 E0= -.16446429E+04  d E =-.200830E-17
```

The transitions use 1380 bands on a 3×3×2 mesh, and are amplified 4e+06 times. These are VASP's rows round the strongest, with the energy in eV on its own scale and ε₂ along xx, yy and zz, cut of the off-diagonal columns, which aren't used:

```
   9538.431962301915      0.541491214100      0.676941554249      0.370210158155
   9538.456286372419      0.521104990859      0.549570803612      0.450316759953
   9538.480610442923      0.461014537673      0.466468301174      0.595632901712
   9538.504934513425      0.390583509471      0.442049124049      0.741656817479
   9538.529258583929      0.349619962128      0.476095964342      0.810625294120
   9538.553582654433      0.371631779454      0.546093102484      0.792594301065
   9538.577906724937      0.446639062334      0.590428878525      0.723029300870
   9538.602230795441      0.494984385251      0.573209348622      0.611756746613
   9538.626554865945      0.454767763754      0.519212375963      0.474662562415
   9538.650878936447      0.363098644166      0.455566355477      0.358132908365
   9538.675203006951      0.287258759356      0.393116573922      0.289053041843
   9538.699527077455      0.249972051216      0.345313662057      0.270344104147
   9538.723851147959      0.249129563127      0.324577321028      0.297175905009
```

In the strongest row the mean of xx, yy and zz is 0.587, so before any further broadening σ = 9538.6 eV × (0.587/4e+06) × 1617 Å³/(ħc = 1973.3 eV Å) = 0.115 Mb, as 1 Å² is 100 Mb. The table's scale differs from the bands' by a constant, and on theirs that row is at 13.63 eV.

With the PAW file's arbitrary constant, the hole changes the energy by (-1644.643) − (-1546.388) = -98.255 eV, and the lowest empty level is at 3.157 eV. So on the scale with that constant, which isn't the photon's energy, the transitions begin at -95.098 eV. This site stands for Zn2, Zn4.

A hole in Cd1's 1s shell, on a 3×2×2 mesh. The settings with the hole are below, and then the last cycles without it and with it.

```
ENCUT = 450
LREAL = Auto
NBANDS = 486
ISMEAR = 0
SIGMA = 0.03
METAGGA = R2SCAN
ICORELEVEL = 2
CLNT = 4
CLN = 1
CLL = 0
CLZ = 1
NELECT = 936.0

       N       E                     dE             d eps       ncg     rms          rms(c)
DAV:   8    -0.154646468987E+04   -0.50012E-04   -0.12562E-03  7850   0.115E-01    0.907E-02
DAV:   9    -0.154646466391E+04    0.25962E-04   -0.17834E-04  4630   0.834E-02
   1 F= -.15464647E+04 E0= -.15464647E+04  d E =-.415424E-18
the core state eigenenergies are
  85-  1s -26624.6923  2s  -3970.3137  2p  -3567.7225  3s   -744.5732  3p   -611.2726
       3d   -402.6269  4s   -105.5713  4p    -65.9969

       N       E                     dE             d eps       ncg     rms          rms(c)
DAV:  18    -0.124689565532E+04    0.17006E-03   -0.35907E-04  6810   0.577E-02    0.962E-02
DAV:  19    -0.124689557645E+04    0.78876E-04   -0.73072E-04  8070   0.660E-02
   1 F= -.12468956E+04 E0= -.12468956E+04  d E =-.678869E-26
```

The transitions use 1380 bands on a 3×3×2 mesh, and are amplified 3e+07 times. These are VASP's rows round the strongest, with the energy in eV on its own scale and ε₂ along xx, yy and zz, cut of the off-diagonal columns, which aren't used:

```
  26524.935311171721      0.193851683271      0.293023627058      0.068018320962
  26524.960009469443      0.182024816214      0.288797573498      0.062753940943
  26524.984707767166      0.235342249206      0.385536045434      0.039436266671
  26525.009406064888      0.314604078919      0.521164772631      0.018811004191
  26525.034104362607      0.495626119610      0.823466367806      0.009212107547
  26525.058802660329      0.780900211916      1.304284180861      0.007407038654
  26525.083500958051      0.917861317183      1.543126951933      0.008049603302
  26525.108199255774      0.738205814261      1.248049642606      0.008749645499
  26525.132897553496      0.425913017088      0.721978949457      0.011812558435
  26525.157595851215      0.196999608696      0.333395357913      0.018862360631
  26525.182294148937      0.079462797057      0.134121901293      0.024237669898
  26525.206992446660      0.035094664336      0.059744071038      0.020737224355
  26525.231690744382      0.040282715479      0.069227196198      0.011266189643
```

In the strongest row the mean of xx, yy and zz is 0.823, so before any further broadening σ = 26525.1 eV × (0.823/3e+07) × 1617 Å³/(ħc = 1973.3 eV Å) = 0.0596 Mb, as 1 Å² is 100 Mb. The table's scale differs from the bands' by a constant, and on theirs that row is at 5.09 eV.

With the PAW file's arbitrary constant, the hole changes the energy by (-1246.896) − (-1546.465) = 299.569 eV, and the lowest empty level is at 2.723 eV. So on the scale with that constant, which isn't the photon's energy, the transitions begin at 302.292 eV. This site stands for Cd1, Cd4, Cd5, Cd8.

A hole in Cd7's 1s shell, on a 3×2×2 mesh. The settings with the hole are below, and then the last cycles without it and with it.

```
ENCUT = 450
LREAL = Auto
NBANDS = 486
ISMEAR = 0
SIGMA = 0.03
METAGGA = R2SCAN
ICORELEVEL = 2
CLNT = 4
CLN = 1
CLL = 0
CLZ = 1
NELECT = 936.0

       N       E                     dE             d eps       ncg     rms          rms(c)
DAV:   8    -0.154646022369E+04   -0.52814E-04   -0.12270E-03  7620   0.124E-01    0.968E-02
DAV:   9    -0.154646019820E+04    0.25484E-04   -0.26657E-04  4800   0.854E-02
   1 F= -.15464602E+04 E0= -.15464602E+04  d E =-.187850E-16
the core state eigenenergies are
  85-  1s -26624.2615  2s  -3969.8747  2p  -3567.2824  3s   -744.1607  3p   -610.8599
       3d   -402.2109  4s   -105.2180  4p    -65.6539

       N       E                     dE             d eps       ncg     rms          rms(c)
DAV:  16    -0.124710858181E+04   -0.91581E-05   -0.34541E-03  9390   0.130E-01    0.967E-02
DAV:  17    -0.124710863357E+04   -0.51768E-04   -0.63616E-04  6800   0.681E-02
   1 F= -.12471086E+04 E0= -.12471086E+04  d E =-.194476E-20
```

The transitions use 1380 bands on a 3×3×2 mesh, and are amplified 3e+07 times. These are VASP's rows round the strongest, with the energy in eV on its own scale and ε₂ along xx, yy and zz, cut of the off-diagonal columns, which aren't used:

```
  26529.579492301495      0.187616673042      0.282352550992      0.142888285353
  26529.604188086760      0.216990498418      0.368572370279      0.153982999138
  26529.628883872021      0.233330939653      0.447964255921      0.178256530155
  26529.653579657286      0.299391262049      0.617627590601      0.273521804724
  26529.678275442551      0.428208120620      0.855063776959      0.505717764084
  26529.702971227816      0.530820537293      0.956957301056      0.818461432773
  26529.727667013078      0.543537152341      0.864280182060      1.014284827076
  26529.752362798343      0.504965517273      0.735009372561      0.945695811581
  26529.777058583608      0.457020290827      0.633514260272      0.693153368096
  26529.801754368869      0.407172772919      0.523844487993      0.473405593348
  26529.826450154134      0.416400618596      0.463964044561      0.413084804180
  26529.851145939399      0.538094895700      0.517335879317      0.461044877984
  26529.875841724664      0.657307223871      0.610558705321      0.490159550116
```

In the strongest row the mean of xx, yy and zz is 0.807, so before any further broadening σ = 26529.7 eV × (0.807/3e+07) × 1617 Å³/(ħc = 1973.3 eV Å) = 0.0585 Mb, as 1 Å² is 100 Mb. The table's scale differs from the bands' by a constant, and on theirs that row is at 9.74 eV.

With the PAW file's arbitrary constant, the hole changes the energy by (-1247.109) − (-1546.460) = 299.352 eV, and the lowest empty level is at 2.735 eV. So on the scale with that constant, which isn't the photon's energy, the transitions begin at 302.086 eV. This site stands for Cd2, Cd3, Cd6, Cd7.

A hole in Ba1's 1s shell, on a 3×2×2 mesh. The settings with the hole are below, and then the last cycles without it and with it.

```
ENCUT = 450
LREAL = Auto
NBANDS = 486
ISMEAR = 0
SIGMA = 0.03
METAGGA = R2SCAN
ICORELEVEL = 2
CLNT = 5
CLN = 1
CLL = 0
CLZ = 1
NELECT = 936.0

       N       E                     dE             d eps       ncg     rms          rms(c)
DAV:   8    -0.154787838840E+04   -0.99282E-04   -0.19029E-03  8610   0.149E-01    0.107E-01
DAV:   9    -0.154787834573E+04    0.42677E-04   -0.56838E-04  6140   0.888E-02
   1 F= -.15478783E+04 E0= -.15478783E+04  d E =-.758653E-18
the core state eigenenergies are
 109-  1s -37376.1680  2s  -5928.5832  2p  -5322.0346  3s  -1255.8488  3p  -1060.2314
       3d   -776.4975  4s   -243.9995  4p   -180.2952  4d    -87.2753

       N       E                     dE             d eps       ncg     rms          rms(c)
DAV: 185    -0.975498789745E+03    0.15024E-03   -0.27763E-04  5060   0.348E-02    0.664E-01
DAV: 186    -0.975498765389E+03    0.24356E-04   -0.27588E-05  4160   0.258E-02
   1 F= -.97549877E+03 E0= -.97549877E+03  d E =-.998470E-23
```

The transitions use 1380 bands on a 3×3×2 mesh, and are amplified 5e+07 times. These are VASP's rows round the strongest, with the energy in eV on its own scale and ε₂ along xx, yy and zz, cut of the off-diagonal columns, which aren't used:

```
  37267.123012342076      0.245180119398      0.179491660757      0.129119059121
  37267.147827966663      0.136079290297      0.122682598712      0.123535644613
  37267.172643591250      0.082092314594      0.100731385137      0.156454606876
  37267.197459215837      0.105691727828      0.114762913676      0.234408883594
  37267.222274840431      0.193746354385      0.151022257453      0.376761285459
  37267.247090465018      0.302282303811      0.192508456291      0.559917918934
  37267.271906089605      0.355474456096      0.213163746081      0.659427446749
  37267.296721714192      0.331817895822      0.201923822391      0.593013999012
  37267.321537338779      0.311294723650      0.189451491246      0.451716775854
  37267.346352963366      0.340577974085      0.200982139753      0.356877872480
  37267.371168587953      0.349321175728      0.207628246537      0.312371031402
  37267.395984212548      0.288565284356      0.181966069093      0.272735236315
  37267.420799837135      0.205464817857      0.139166597772      0.238335336920
```

In the strongest row the mean of xx, yy and zz is 0.409, so before any further broadening σ = 37267.3 eV × (0.409/5e+07) × 1617 Å³/(ħc = 1973.3 eV Å) = 0.025 Mb, as 1 Å² is 100 Mb. The table's scale differs from the bands' by a constant, and on theirs that row is at 18.68 eV.

With the PAW file's arbitrary constant, the hole changes the energy by (-975.499) − (-1547.878) = 572.380 eV, and the lowest empty level is at 2.669 eV. So on the scale with that constant, which isn't the photon's energy, the transitions begin at 575.048 eV. This site stands for Ba1, Ba2, Ba3, Ba4.

The K edge of Ba2 gave nothing, since the electrons didn't settle.

### CdO, a competing phase

Within 0.02 Å its space group is Fm-3m, and its cell of 2 atoms has these vectors in Å, which fix x, y and z: a₁ = (0.0000, 2.3443, 2.3443); a₂ = (2.3443, 0.0000, 2.3443); a₃ = (2.3443, 2.3443, 0.0000). Each atom's number in VASP's tables for this cell (a supercell has its own), its site and its fractional coordinates are:

```
  1 O1    0.50000 0.50000 0.50000
  2 Cd1   0.00000 0.00000 0.00000
```

| Site | Atoms in the cell | Neighbours (within 1.2 times either atom's nearest, as they are or scaled by covalent radii, with no atom but hydrogen between; a cation among anions lists only those) |
| --- | --- | --- |
| O1 | 1 | 6 Cd at 2.34 Å |
| Cd1 | 1 | 6 O at 2.34 Å |

Its holes are made in a supercell of 40 atoms, in which a hole's images lie at least 8.8 Å away. The electron leaves the cell, whose charge a uniform background cancels.

A hole in O1's 1s shell, on a 3×3×3 mesh. The hole pulls an empty level down to the valence top or below it, and the gap, which is negative if an empty level of one spin lies under a filled one of the other, goes from 0.10 to 0.04 eV. Electrons flow into that level, and the charge may spread. The settings with the hole are below, and then the last cycles without it and with it.

(This output is printed above, under “Core-level photoemission of BaMgZnCd2O5, polymorph F1”.)

The transitions use 480 bands on a 4×4×4 mesh, and are amplified 10000 times. These are VASP's rows round the strongest, with the energy in eV on its own scale and ε₂ along xx, yy and zz, cut of the off-diagonal columns, which aren't used:

```
    520.784895570482      0.525147431176      0.532951189712      0.532951189712
    520.805724861051      0.618243648110      0.465705527667      0.465705527667
    520.826554151620      0.826744768950      0.451170294659      0.451170294659
    520.847383442189      1.147932446088      0.613748001604      0.613748001604
    520.868212732758      1.583807739583      0.988835315727      0.988835315727
    520.889042023327      2.028630251133      1.444521402739      1.444521402739
    520.909871313896      2.172171290889      1.762246500791      1.762246500791
    520.930700604465      1.794037783947      1.763235434986      1.763235434986
    520.951529895034      1.100617492757      1.414164050133      1.414164050133
    520.972359185603      0.497156400197      0.887991123770      0.887991123770
    520.993188476172      0.171519228124      0.460728241710      0.460728241710
    521.014017766741      0.072035121183      0.311442195346      0.311442195346
    521.034847057310      0.111495308565      0.447294628653      0.447294628653
```

In the strongest row the mean of xx, yy and zz is 1.9, so before any further broadening σ = 520.9 eV × (1.9/10000) × 515 Å³/(ħc = 1973.3 eV Å) = 2.58 Mb, as 1 Å² is 100 Mb. The table's scale differs from the bands' by a constant, and on theirs that row is at 6.21 eV.

With the PAW file's arbitrary constant, the hole changes the energy by (-701.629) − (-571.137) = -130.491 eV, and the lowest empty level is at 2.683 eV. So on the scale with that constant, which isn't the photon's energy, the transitions begin at -127.808 eV. This site stands for O1.

A hole in Cd1's 1s shell, on a 3×3×3 mesh. The hole pulls an empty level down to the valence top or below it, and the gap, which is negative if an empty level of one spin lies under a filled one of the other, goes from 0.10 to 1.29 eV. Electrons flow into that level, and the charge may spread. The settings with the hole are below, and then the last cycles without it and with it.

```
ENCUT = 450
LREAL = Auto
NBANDS = 188
ISMEAR = 0
SIGMA = 0.03
METAGGA = R2SCAN
ICORELEVEL = 2
CLNT = 2
CLN = 1
CLL = 0
CLZ = 1
NELECT = 360.0

       N       E                     dE             d eps       ncg     rms          rms(c)
DAV:   6    -0.571235469039E+03    0.11536E-03   -0.73670E-04  2176   0.803E-02    0.332E-02
DAV:   7    -0.571235488794E+03   -0.19754E-04   -0.76548E-05  1416   0.312E-02
   1 F= -.57123549E+03 E0= -.57123540E+03  d E =-.168131E-03
the core state eigenenergies are
  21-  1s -26624.2363  2s  -3969.8432  2p  -3567.2516  3s   -744.1227  3p   -610.8219
       3d   -402.1734  4s   -105.1684  4p    -65.6027

       N       E                     dE             d eps       ncg     rms          rms(c)
DAV:  11    -0.272135478028E+03    0.24263E-04   -0.22099E-03  2232   0.125E-01    0.145E-01
DAV:  12    -0.272135453433E+03    0.24594E-04   -0.23824E-04  1960   0.570E-02
   1 F= -.27213545E+03 E0= -.27213428E+03  d E =-.234677E-02
```

The transitions use 480 bands on a 4×4×4 mesh, and are amplified 3e+07 times. These are VASP's rows round the strongest, with the energy in eV on its own scale and ε₂ along xx, yy and zz, cut of the off-diagonal columns, which aren't used:

```
  26534.502450343520      4.867113679243      2.654405053846      2.654405053846
  26534.527076871669      4.255454671203      2.255392945443      2.255392945443
  26534.551703399815      3.123176048352      1.803524730196      1.803524730196
  26534.576329927964      2.443217817435      1.869782701835      1.869782701835
  26534.600956456114      2.553729043437      2.454115753791      2.454115753791
  26534.625582984263      3.085205708931      3.364753669793      3.364753669793
  26534.650209512412      3.363794150623      4.087407592427      4.087407592427
  26534.674836040558      3.037118003016      3.867611680314      3.867611680314
  26534.699462568708      2.353463690758      2.829327941931      2.829327941931
  26534.724089096857      1.704551976337      1.951417366759      1.951417366759
  26534.748715625006      1.165876723632      1.608631610822      1.608631610822
  26534.773342153156      0.746910286791      1.401463588944      1.401463588944
  26534.797968681301      0.629503240341      1.125347684099      1.125347684099
```

In the strongest row the mean of xx, yy and zz is 3.85, so before any further broadening σ = 26534.7 eV × (3.85/3e+07) × 515 Å³/(ħc = 1973.3 eV Å) = 0.0888 Mb, as 1 Å² is 100 Mb. The table's scale differs from the bands' by a constant, and on theirs that row is at 14.66 eV.

With the PAW file's arbitrary constant, the hole changes the energy by (-272.134) − (-571.235) = 299.101 eV, and the lowest empty level is at 2.781 eV. So on the scale with that constant, which isn't the photon's energy, the transitions begin at 301.882 eV. This site stands for Cd1.

### BaZnO2, a competing phase

Within 0.02 Å its space group is Cmcm, and its cell of 8 atoms has these vectors in Å, which fix x, y and z: a₁ = (3.4664, 0.0000, 0.0000); a₂ = (0.0000, 0.0000, 5.9181); a₃ = (1.7332, -5.9750, 0.0000). Each atom's number in VASP's tables for this cell (a supercell has its own), its site and its fractional coordinates are:

```
  1 O1    0.69196 0.25000 0.61609
  2 O1    0.30804 0.75000 0.38391
  3 O2    0.00000 0.50000 0.00000
  4 O2    0.00000 0.00000 0.00000
  5 Zn1   0.89198 0.75000 0.21603
  6 Zn1   0.10802 0.25000 0.78397
  7 Ba1   0.37300 0.25000 0.25401
  8 Ba1   0.62700 0.75000 0.74599
```

(This table is printed above, under “NMR shieldings of BaMgZnCd2O5, polymorph F1”.)

Its holes are made in a supercell of 40 atoms, in which a hole's images lie at least 8.6 Å away. The electron leaves the cell, whose charge a uniform background cancels.

With this electronic permittivity, from r²SCAN for independent particles, the images' energy is 0.584 eV.

(This output is printed above, under “Core-level photoemission of BaMgZnCd2O5, polymorph F1”.)

A hole in O1's 1s shell, on a 2×2×2 mesh. The settings with the hole are below, and then the last cycles without it and with it.

(This output is printed above, under “Core-level photoemission of BaMgZnCd2O5, polymorph F1”.)

The transitions use 528 bands on a 3×3×3 mesh, and are amplified 10000 times. These are VASP's rows round the strongest, with the energy in eV on its own scale and ε₂ along xx, yy and zz, cut of the off-diagonal columns, which aren't used:

```
    520.699018509558      2.566544489536      0.277196053184      0.525952540766
    520.720365260219      2.454294326101      0.188621132250      0.645641984662
    520.741712010881      2.356747246854      0.112882994623      0.827597433652
    520.763058761543      2.410707547920      0.061612960723      1.039315438807
    520.784405512204      2.966122170712      0.032481416234      1.151383464275
    520.805752262866      3.816067291140      0.024948528531      1.013713895168
    520.827099013528      4.208177297610      0.041680767652      0.665165491013
    520.848445764189      3.727836878093      0.080777775747      0.317710655485
    520.869792514851      2.708853528170      0.120944906362      0.113781847503
    520.891139265513      1.714635692779      0.129580400058      0.042740818108
    520.912486016174      0.998898886823      0.099360233103      0.056071545438
    520.933832766836      0.565126848381      0.058901798197      0.158414336877
    520.955179517498      0.382481195089      0.040923516377      0.382174186499
```

In the strongest row the mean of xx, yy and zz is 1.64, so before any further broadening σ = 520.8 eV × (1.64/10000) × 613 Å³/(ħc = 1973.3 eV Å) = 2.65 Mb, as 1 Å² is 100 Mb. The table's scale differs from the bands' by a constant, and on theirs that row is at 6.12 eV.

With the PAW file's arbitrary constant, the hole changes the energy by (-692.294) − (-561.943) = -130.351 eV, and the lowest empty level is at 4.404 eV. So on the scale with that constant, which isn't the photon's energy, the transitions begin at -125.948 eV. This site stands for O1.

A hole in O2's 1s shell, on a 2×2×2 mesh. The settings with the hole are below, and then the last cycles without it and with it.

(This output is printed above, under “Core-level photoemission of BaMgZnCd2O5, polymorph F1”.)

The transitions use 528 bands on a 3×3×3 mesh, and are amplified 10000 times. These are VASP's rows round the strongest, with the energy in eV on its own scale and ε₂ along xx, yy and zz, cut of the off-diagonal columns, which aren't used:

```
    520.782037805699      0.072878254982      1.483863679303      0.433007791305
    520.803423339730      0.088556762346      1.449556668961      0.391195218851
    520.824808873761      0.110896388404      1.414764494220      0.347274009941
    520.846194407791      0.150791467211      1.513131309131      0.368556702224
    520.867579941822      0.195600313384      1.826324663286      0.477576021557
    520.888965475853      0.211269413280      2.243085867011      0.625577401107
    520.910351009884      0.180114070770      2.462553942756      0.721092132217
    520.931736543915      0.123550775317      2.263328413917      0.705721068166
    520.953122077946      0.078118379069      1.784601812181      0.604000511622
    520.974507611977      0.063007441825      1.359059737337      0.477390060556
    520.995893146008      0.074188106141      1.133206811428      0.364292802882
    521.017278680039      0.092294201226      1.016951178267      0.278007384483
    521.038664214070      0.095316040500      0.890279377989      0.213245179663
```

In the strongest row the mean of xx, yy and zz is 1.12, so before any further broadening σ = 520.9 eV × (1.12/10000) × 613 Å³/(ħc = 1973.3 eV Å) = 1.81 Mb, as 1 Å² is 100 Mb. The table's scale differs from the bands' by a constant, and on theirs that row is at 6.21 eV.

With the PAW file's arbitrary constant, the hole changes the energy by (-692.435) − (-561.942) = -130.494 eV, and the lowest empty level is at 4.576 eV. So on the scale with that constant, which isn't the photon's energy, the transitions begin at -125.917 eV. This site stands for O2.

A hole in Zn1's 1s shell, on a 2×2×2 mesh. The settings with the hole are below, and then the last cycles without it and with it.

```
ENCUT = 450
LREAL = Auto
NBANDS = 178
ISMEAR = 0
SIGMA = 0.03
METAGGA = R2SCAN
ICORELEVEL = 2
CLNT = 2
CLN = 1
CLL = 0
CLZ = 1
NELECT = 340.0

       N       E                     dE             d eps       ncg     rms          rms(c)
DAV:   8    -0.561980519400E+03   -0.47482E-04   -0.75072E-04  3000   0.150E-01    0.431E-02
DAV:   9    -0.561980491900E+03    0.27500E-04   -0.90760E-05  1400   0.902E-02
   1 F= -.56198049E+03 E0= -.56198049E+03  d E =-.237704E-20
the core state eigenenergies are
  21-  1s  -9581.0619  2s  -1171.2005  2p  -1018.1123  3s   -130.1596  3p    -83.5632

       N       E                     dE             d eps       ncg     rms          rms(c)
DAV:  13    -0.660354066280E+03    0.33411E-04   -0.50392E-04  2288   0.103E-01    0.629E-02
DAV:  14    -0.660354034292E+03    0.31987E-04   -0.23685E-04  2048   0.679E-02
   1 F= -.66035403E+03 E0= -.66035403E+03  d E =-.311395E-18
```

The transitions use 528 bands on a 3×3×3 mesh, and are amplified 4e+06 times. These are VASP's rows round the strongest, with the energy in eV on its own scale and ε₂ along xx, yy and zz, cut of the off-diagonal columns, which aren't used:

```
   9537.706248624052      1.280287810927      0.704343991665      0.934168073638
   9537.730583220387      1.382174913540      0.453441025085      0.810598972768
   9537.754917816723      1.754512964379      0.288742052634      0.810836180868
   9537.779252413058      2.211478285017      0.269155710079      0.821860289967
   9537.803587009394      2.610244950634      0.424345050361      0.867131471637
   9537.827921605729      3.198293759921      0.759744838113      1.132745838162
   9537.852256202064      3.726313330308      1.084635302635      1.574010715856
   9537.876590798400      3.458561610612      1.121594467595      1.773215141119
   9537.900925394735      2.557623639554      0.916545217199      1.521111740883
   9537.925259991071      2.083661795820      0.825739063394      1.280919130612
   9537.949594587406      2.430532107391      0.946008137345      1.513240787761
   9537.973929183741      2.895854412569      0.987521453143      1.898571737751
   9537.998263780075      2.962801192198      0.817732879038      1.893197145589
```

In the strongest row the mean of xx, yy and zz is 2.13, so before any further broadening σ = 9537.9 eV × (2.13/4e+06) × 613 Å³/(ħc = 1973.3 eV Å) = 0.158 Mb, as 1 Å² is 100 Mb. The table's scale differs from the bands' by a constant, and on theirs that row is at 12.91 eV.

With the PAW file's arbitrary constant, the hole changes the energy by (-660.354) − (-561.980) = -98.374 eV, and the lowest empty level is at 4.354 eV. So on the scale with that constant, which isn't the photon's energy, the transitions begin at -94.020 eV. This site stands for Zn1.

A hole in Ba1's 1s shell, on a 2×2×2 mesh. The settings with the hole are below, and then the last cycles without it and with it.

```
ENCUT = 450
LREAL = Auto
NBANDS = 178
ISMEAR = 0
SIGMA = 0.03
METAGGA = R2SCAN
ICORELEVEL = 2
CLNT = 3
CLN = 1
CLL = 0
CLZ = 1
NELECT = 340.0

       N       E                     dE             d eps       ncg     rms          rms(c)
DAV:   8    -0.563465791734E+03   -0.73123E-04   -0.86671E-04  2864   0.179E-01    0.389E-02
DAV:   9    -0.563465788575E+03    0.31591E-05   -0.12437E-04  1412   0.118E-01
   1 F= -.56346579E+03 E0= -.56346579E+03  d E =-.163826E-24
the core state eigenenergies are
  31-  1s -37376.2036  2s  -5928.6185  2p  -5322.0698  3s  -1255.8852  3p  -1060.2678
       3d   -776.5337  4s   -244.0371  4p   -180.3327  4d    -87.3128

       N       E                     dE             d eps       ncg     rms          rms(c)
DAV:  54     0.879128535229E+01   -0.61043E-04   -0.46125E-06  1068   0.203E-02    0.121E+00
DAV:  55     0.879130637634E+01    0.21024E-04   -0.98436E-06  1068   0.953E-03
   1 F= 0.87913064E+01 E0= 0.87913064E+01  d E =-.112496E-12
```

The transitions use 528 bands on a 3×3×3 mesh, and are amplified 5e+07 times. These are VASP's rows round the strongest, with the energy in eV on its own scale and ε₂ along xx, yy and zz, cut of the off-diagonal columns, which aren't used:

```
  37261.856380012017      0.296171405814      0.270401284101      0.040467290293
  37261.881192633686      0.486860962052      0.233533470344      0.060019532620
  37261.906005255361      0.555366246151      0.310633818755      0.117285683898
  37261.930817877037      0.449047326551      0.489836419835      0.247767762932
  37261.955630498705      0.289504191628      0.732347614509      0.495175646176
  37261.980443120381      0.196990217523      0.981936603569      0.786804740993
  37262.005255742049      0.198361428865      1.059046072545      0.909407308119
  37262.030068363725      0.249275313987      0.839811981866      0.780415487052
  37262.054880985401      0.276138167079      0.500774563108      0.631184281475
  37262.079693607069      0.240044297467      0.297371505098      0.672716198738
  37262.104506228745      0.177614754594      0.267037400959      0.783803314002
  37262.129318850421      0.141672072764      0.299612476135      0.761103543369
  37262.154131472089      0.149714755132      0.327154129619      0.660904783236
```

In the strongest row the mean of xx, yy and zz is 0.722, so before any further broadening σ = 37262.0 eV × (0.722/5e+07) × 613 Å³/(ħc = 1973.3 eV Å) = 0.0167 Mb, as 1 Å² is 100 Mb. The table's scale differs from the bands' by a constant, and on theirs that row is at 13.41 eV.

With the PAW file's arbitrary constant, the hole changes the energy by (8.791) − (-563.466) = 572.257 eV, and the lowest empty level is at 3.358 eV. So on the scale with that constant, which isn't the photon's energy, the transitions begin at 575.615 eV. This site stands for Ba1.

### MgO, a competing phase

Within 0.02 Å its space group is Fm-3m, and its cell of 2 atoms has these vectors in Å, which fix x, y and z: a₁ = (0.0000, 2.0935, 2.0935); a₂ = (2.0935, 0.0000, 2.0935); a₃ = (2.0935, 2.0935, 0.0000). Each atom's number in VASP's tables for this cell (a supercell has its own), its site and its fractional coordinates are:

```
  1 O1    0.50000 0.50000 0.50000
  2 Mg1   0.00000 0.00000 0.00000
```

| Site | Atoms in the cell | Neighbours (within 1.2 times either atom's nearest, as they are or scaled by covalent radii, with no atom but hydrogen between; a cation among anions lists only those) |
| --- | --- | --- |
| O1 | 1 | 6 Mg at 2.09 Å |
| Mg1 | 1 | 6 O at 2.09 Å |

Its holes are made in a supercell of 54 atoms, in which a hole's images lie at least 8.9 Å away. The electron leaves the cell, whose charge a uniform background cancels.

With this electronic permittivity, from r²SCAN for independent particles, the images' energy is 0.912 eV.

(This output is printed above, under “Core-level photoemission of BaMgZnCd2O5, polymorph F1”.)

A hole in O1's 1s shell, on a 3×3×3 mesh. The settings with the hole are below, and then the last cycles without it and with it.

(This output is printed above, under “Core-level photoemission of BaMgZnCd2O5, polymorph F1”.)

The transitions use 400 bands on a 4×4×4 mesh, and are amplified 10000 times. These are VASP's rows round the strongest, with the energy in eV on its own scale and ε₂ along xx, yy and zz, cut of the off-diagonal columns, which aren't used:

```
    527.627852556874      0.795964175880      0.795964175880      0.795964175880
    527.648773377806      0.875616172291      0.875616172291      0.875616172291
    527.669694198738      0.999201553503      0.999201553503      0.999201553503
    527.690615019670      1.394274966390      1.394274966390      1.394274966390
    527.711535840602      2.104295042514      2.104295042514      2.104295042514
    527.732456661534      2.824345060927      2.824345060927      2.824345060927
    527.753377482466      3.132545693985      3.132545693985      3.132545693985
    527.774298303397      2.923626384005      2.923626384005      2.923626384005
    527.795219124329      2.464534096416      2.464534096416      2.464534096416
    527.816139945261      2.028026281228      2.028026281228      2.028026281228
    527.837060766193      1.695945266642      1.695945266642      1.695945266642
    527.857981587125      1.439512143618      1.439512143618      1.439512143618
    527.878902408057      1.199365376735      1.199365376735      1.199365376735
```

In the strongest row the mean of xx, yy and zz is 3.13, so before any further broadening σ = 527.8 eV × (3.13/10000) × 495 Å³/(ħc = 1973.3 eV Å) = 4.15 Mb, as 1 Å² is 100 Mb. The table's scale differs from the bands' by a constant, and on theirs that row is at 13.05 eV.

With the PAW file's arbitrary constant, the hole changes the energy by (-568.147) − (-436.473) = -131.673 eV, and the lowest empty level is at 8.463 eV. So on the scale with that constant, which isn't the photon's energy, the transitions begin at -123.211 eV. This site stands for O1.

A hole in Mg1's 1s shell, on a 3×3×3 mesh. The settings with the hole are below, and then the last cycles without it and with it.

```
ENCUT = 450
LREAL = Auto
NBANDS = 121
ISMEAR = 0
SIGMA = 0.03
NELECT = 224.0
METAGGA = R2SCAN
ICORELEVEL = 2
CLNT = 2
CLN = 1
CLL = 0
CLZ = 1

       N       E                     dE             d eps       ncg     rms          rms(c)
DAV:   9    -0.450597639214E+03    0.24915E-03   -0.52669E-04  1464   0.108E-01    0.483E-02
DAV:  10    -0.450597631066E+03    0.81474E-05   -0.32187E-04  1440   0.698E-02
   1 F= -.45059763E+03 E0= -.45059763E+03  d E =-.565831E-19
the core state eigenenergies are
  28-  1s  -1270.2661

       N       E                     dE             d eps       ncg     rms          rms(c)
DAV:  26    -0.786871639606E+03    0.89631E-04   -0.29844E-04  1640   0.697E-02    0.746E-02
DAV:  27    -0.786871606642E+03    0.32964E-04   -0.62460E-05   816   0.310E-02
   1 F= -.78687161E+03 E0= -.78687161E+03  d E =-.322495E-12
```

The transitions use 400 bands on a 4×4×4 mesh, and are amplified 60000 times. These are VASP's rows round the strongest, with the energy in eV on its own scale and ε₂ along xx, yy and zz, cut of the off-diagonal columns, which aren't used:

```
   1291.733625195392      1.201804653622      1.201804653622      1.201804653622
   1291.765884194393      1.009363512612      1.009363512612      1.009363512612
   1291.798143193394      0.902112155170      0.902112155170      0.902112155170
   1291.830402192394      1.030342091948      1.030342091948      1.030342091948
   1291.862661191395      1.488324410105      1.488324410105      1.488324410105
   1291.894920190396      2.142115552344      2.142115552344      2.142115552344
   1291.927179189397      2.494807302931      2.494807302931      2.494807302931
   1291.959438188398      2.207365482095      2.207365482095      2.207365482095
   1291.991697187399      1.396138229448      1.396138229448      1.396138229448
   1292.023956186400      0.721627074648      0.721627074648      0.721627074648
   1292.056215185401      0.594849423980      0.594849423980      0.594849423980
   1292.088474184402      0.941948118657      0.941948118657      0.941948118657
   1292.120733183403      1.183674206509      1.183674206509      1.183674206509
```

In the strongest row the mean of xx, yy and zz is 2.49, so before any further broadening σ = 1291.9 eV × (2.49/60000) × 495 Å³/(ħc = 1973.3 eV Å) = 1.35 Mb, as 1 Å² is 100 Mb. The table's scale differs from the bands' by a constant, and on theirs that row is at 19.29 eV.

With the PAW file's arbitrary constant, the hole changes the energy by (-786.872) − (-450.598) = -336.274 eV, and the lowest empty level is at 8.434 eV. So on the scale with that constant, which isn't the photon's energy, the transitions begin at -327.840 eV. This site stands for Mg1.

### The spectra

Each is the mean over directions and sites, broadened by a Gaussian of 0.7 eV and a Lorentzian of 0.4 eV. Energies are counted from where the reference's curve first reaches half its greatest height. Two crystals' maxima need not be the same features. So the reference's whole curve is moved, in steps of 0.01 eV up to 4 either way, and scaled, until it fits the other best by least squares, leaving out the last 4 eV. The misfit is the root mean square of what is left, as a share of the curve's own, and the shift is given only where that is under 15%. Transitions are kept up to 20 eV above the lowest empty level, or until bands run out, so an edge with weak low states ends soon after its main peak. A charged cell's images would raise a tightly bound final state by their energy and lower a free one by as much, so they aren't corrected for. The error bar is the largest of the difference between two crystals' image energies, the fit's own uncertainty, taken as half the range of shifts whose misfit is within a tenth of the best, and the spectra's step of 0.05 eV. Ba's edge in BaMgZnCd2O5 has no result. In F1-1 these sites' edges stand in for their element's other sites: O1, O2, O4 and O5 (of 5 sites). In F1-18 these sites' edges stand in for their element's other sites: O9, O11, O17 and O20 (of 20 sites); Mg1 and Mg2 (of 4 sites); Zn3 and Zn4 (of 4 sites); Cd1 and Cd7 (of 8 sites). A hole on O closes or all but closes the gap in CdO, so its charge may spread there. A hole on Cd closes or all but closes the gap in CdO, so its charge may spread there.

#### O

The curves' zero, the half height of CdO's, lies at -125.07 eV on the scale with the file's constant. The cross-sections are in Mb per atom.

| Energy (eV) | BaMgZnCd2O5 (F1) | CdO | BaZnO2 | MgO |
| --- | --- | --- | --- | --- |
| -5.90 | 0.00104 | 0.00116 | 0 | 0 |
| -5.65 | 0.00137 | 0.00152 | 0 | 0 |
| -5.40 | 0.00176 | 0.0021 | 0 | 0 |
| -5.15 | 0.00222 | 0.00294 | 0.00145 | 0 |
| -4.90 | 0.00276 | 0.00387 | 0.00211 | 0 |
| -4.65 | 0.00339 | 0.00499 | 0.00281 | 0 |
| -4.40 | 0.00417 | 0.00676 | 0.00361 | 0 |
| -4.15 | 0.00526 | 0.00946 | 0.0044 | 0 |
| -3.90 | 0.00661 | 0.0128 | 0.00524 | 0 |
| -3.65 | 0.00828 | 0.0156 | 0.00624 | 0 |
| -3.40 | 0.0106 | 0.0177 | 0.00746 | 0 |
| -3.15 | 0.0139 | 0.0203 | 0.00896 | 0 |
| -2.90 | 0.019 | 0.0252 | 0.0107 | 0 |
| -2.65 | 0.0267 | 0.0316 | 0.0127 | 0 |
| -2.40 | 0.0371 | 0.0403 | 0.0151 | 0 |
| -2.15 | 0.0495 | 0.0547 | 0.0181 | 0 |
| -1.90 | 0.0648 | 0.0755 | 0.0221 | 0 |
| -1.65 | 0.0862 | 0.0997 | 0.0274 | 0 |
| -1.40 | 0.118 | 0.127 | 0.0355 | 0 |
| -1.15 | 0.163 | 0.165 | 0.0488 | 0 |
| -0.90 | 0.222 | 0.223 | 0.073 | 0.00272 |
| -0.65 | 0.29 | 0.302 | 0.116 | 0.00414 |
| -0.40 | 0.355 | 0.389 | 0.184 | 0.00519 |
| -0.15 | 0.406 | 0.481 | 0.281 | 0.00653 |
| +0.10 | 0.442 | 0.588 | 0.431 | 0.0085 |
| +0.35 | 0.477 | 0.723 | 0.647 | 0.0102 |
| +0.60 | 0.517 | 0.859 | 0.863 | 0.0127 |
| +0.85 | 0.565 | 0.95 | 0.973 | 0.0154 |
| +1.10 | 0.629 | 0.997 | 0.966 | 0.0183 |
| +1.35 | 0.717 | 1.04 | 0.91 | 0.0219 |
| +1.60 | 0.821 | 1.05 | 0.854 | 0.0269 |
| +1.85 | 0.905 | 1.02 | 0.823 | 0.034 |
| +2.10 | 0.945 | 0.971 | 0.835 | 0.044 |
| +2.35 | 0.952 | 0.946 | 0.882 | 0.0574 |
| +2.60 | 0.938 | 0.916 | 0.926 | 0.0742 |
| +2.85 | 0.905 | 0.869 | 0.932 | 0.0962 |
| +3.10 | 0.873 | 0.81 | 0.905 | 0.131 |
| +3.35 | 0.865 | 0.747 | 0.869 | 0.197 |
| +3.60 | 0.876 | 0.727 | 0.835 | 0.312 |
| +3.85 | 0.878 | 0.793 | 0.797 | 0.465 |
| +4.10 | 0.857 | 0.908 | 0.752 | 0.625 |
| +4.35 | 0.832 | 0.996 | 0.715 | 0.803 |
| +4.60 | 0.82 | 1.03 | 0.7 | 1.05 |
| +4.85 | 0.814 | 1.04 | 0.715 | 1.34 |
| +5.10 | 0.802 | 1.06 | 0.752 | 1.55 |
| +5.35 | 0.789 | 1.06 | 0.781 | 1.61 |
| +5.60 | 0.775 | 0.979 | 0.786 | 1.66 |
| +5.85 | 0.744 | 0.814 | 0.765 | 1.76 |
| +6.10 | 0.692 | 0.66 | 0.709 | 1.82 |
| +6.35 | 0.631 | 0.565 | 0.628 | 1.81 |
| +6.60 | 0.579 | 0.496 | 0.558 | 1.74 |
| +6.85 | 0.551 | 0.433 | 0.521 | 1.59 |
| +7.10 | 0.552 | 0.379 | 0.514 | 1.43 |
| +7.35 | 0.575 | 0.334 | 0.531 | 1.31 |
| +7.60 | 0.6 | 0.292 | 0.555 | 1.27 |
| +7.85 | 0.605 | 0.257 | 0.559 | 1.29 |
| +8.10 | 0.587 | 0.234 | 0.527 | 1.33 |
| +8.35 | 0.56 | 0.228 | 0.472 | 1.33 |
| +8.60 | 0.536 | 0.242 | 0.418 | 1.29 |
| +8.85 | 0.515 | 0.278 | 0.38 | 1.18 |
| +9.10 | 0.492 | 0.346 | 0.356 | 0.982 |
| +9.35 | 0.465 | 0.444 | 0.341 | 0.767 |
| +9.60 | 0.436 | 0.531 | 0.335 | 0.604 |
| +9.85 | 0.413 | 0.56 | 0.343 | 0.499 |
| +10.10 | 0.401 | 0.53 | 0.371 | 0.418 |
| +10.35 | 0.394 | 0.47 | 0.418 | 0.35 |
| +10.60 | 0.384 | 0.399 | 0.469 | 0.299 |
| +10.85 | 0.369 | 0.325 | 0.5 | 0.259 |
| +11.10 | 0.352 | 0.263 | 0.496 | 0.224 |
| +11.35 | 0.337 | 0.219 | 0.462 | 0.195 |
| +11.60 | 0.319 | 0.188 | 0.415 | 0.176 |
| +11.85 | 0.296 | 0.171 | 0.377 | 0.168 |
| +12.10 | 0.274 | 0.167 | 0.358 | 0.163 |
| +12.35 | 0.255 | 0.172 | 0.363 | 0.16 |
| +12.60 | 0.244 | 0.176 | 0.382 | 0.16 |
| +12.85 | 0.242 | 0.169 | 0.394 | 0.17 |
| +13.10 | 0.243 | 0.154 | 0.389 | 0.198 |
| +13.35 | 0.243 | 0.143 | 0.379 | 0.245 |
| +13.60 | 0.246 | 0.141 | 0.378 | 0.311 |
| +13.85 | 0.252 | 0.146 | 0.383 | 0.402 |
| +14.10 | 0.255 | 0.152 | 0.386 | 0.523 |
| +14.35 | 0.255 | 0.151 | 0.382 | 0.664 |
| +14.60 | 0.256 | 0.143 | 0.367 | 0.775 |
| +14.85 | 0.263 | 0.132 | 0.343 | 0.795 |
| +15.10 | 0.273 | 0.122 | 0.321 | 0.73 |
| +15.35 | 0.282 | 0.115 | 0.313 | 0.645 |
| +15.60 | 0.29 | 0.112 | 0.324 | 0.587 |
| +15.85 | 0.3 | 0.116 | 0.35 | 0.563 |
| +16.10 |  | 0.125 | 0.374 | 0.566 |
| +16.35 |  |  | 0.383 | 0.566 |
| +16.60 |  |  | 0.376 | 0.539 |
| +16.85 |  |  | 0.363 | 0.49 |
| +17.10 |  |  | 0.365 | 0.426 |
| +17.35 |  |  | 0.387 | 0.352 |
| +17.60 |  |  | 0.415 | 0.288 |
| +17.85 |  |  | 0.435 | 0.257 |
| +18.10 |  |  |  | 0.254 |
| +18.35 |  |  |  | 0.258 |
| +18.60 |  |  |  | 0.258 |
| +18.85 |  |  |  | 0.264 |
| +19.10 |  |  |  | 0.295 |
| +19.35 |  |  |  | 0.348 |
| +19.60 |  |  |  | 0.4 |
| +19.85 |  |  |  | 0.429 |
| +20.10 |  |  |  | 0.425 |
| +20.35 |  |  |  | 0.394 |
| +20.60 |  |  |  | 0.356 |

#### Mg

The curves' zero, the half height of MgO's, lies at -325.24 eV on the scale with the file's constant. The cross-sections are in Mb per atom.

| Energy (eV) | BaMgZnCd2O5 (F1) | MgO |
| --- | --- | --- |
| -9.10 | 0 | 0 |
| -8.85 | 0 | 0 |
| -8.60 | 0 | 0 |
| -8.35 | 0 | 0 |
| -8.10 | 0 | 0 |
| -7.85 | 0 | 0 |
| -7.60 | 0 | 0 |
| -7.35 | 0.000508 | 0 |
| -7.10 | 0.000654 | 0 |
| -6.85 | 0.000804 | 0 |
| -6.60 | 0.000995 | 0 |
| -6.35 | 0.00127 | 0 |
| -6.10 | 0.00163 | 0 |
| -5.85 | 0.00211 | 0 |
| -5.60 | 0.00273 | 0 |
| -5.35 | 0.00347 | 0.00078 |
| -5.10 | 0.0043 | 0.00117 |
| -4.85 | 0.00543 | 0.00155 |
| -4.60 | 0.00716 | 0.00191 |
| -4.35 | 0.00975 | 0.00224 |
| -4.10 | 0.014 | 0.00258 |
| -3.85 | 0.0211 | 0.00298 |
| -3.60 | 0.0304 | 0.00346 |
| -3.35 | 0.0392 | 0.00407 |
| -3.10 | 0.0461 | 0.00482 |
| -2.85 | 0.0528 | 0.00574 |
| -2.60 | 0.0621 | 0.00697 |
| -2.35 | 0.0767 | 0.0086 |
| -2.10 | 0.0984 | 0.0107 |
| -1.85 | 0.125 | 0.0135 |
| -1.60 | 0.145 | 0.0175 |
| -1.35 | 0.153 | 0.0244 |
| -1.10 | 0.154 | 0.0378 |
| -0.85 | 0.159 | 0.0622 |
| -0.60 | 0.169 | 0.0994 |
| -0.35 | 0.177 | 0.152 |
| -0.10 | 0.179 | 0.228 |
| +0.15 | 0.179 | 0.332 |
| +0.40 | 0.179 | 0.433 |
| +0.65 | 0.179 | 0.48 |
| +0.90 | 0.186 | 0.456 |
| +1.15 | 0.211 | 0.387 |
| +1.40 | 0.26 | 0.308 |
| +1.65 | 0.318 | 0.248 |
| +1.90 | 0.36 | 0.221 |
| +2.15 | 0.372 | 0.223 |
| +2.40 | 0.362 | 0.234 |
| +2.65 | 0.35 | 0.235 |
| +2.90 | 0.349 | 0.224 |
| +3.15 | 0.368 | 0.207 |
| +3.40 | 0.399 | 0.188 |
| +3.65 | 0.43 | 0.175 |
| +3.90 | 0.446 | 0.177 |
| +4.15 | 0.441 | 0.203 |
| +4.40 | 0.42 | 0.25 |
| +4.65 | 0.389 | 0.303 |
| +4.90 | 0.355 | 0.341 |
| +5.15 | 0.324 | 0.362 |
| +5.40 | 0.299 | 0.383 |
| +5.65 | 0.28 | 0.415 |
| +5.90 | 0.264 | 0.448 |
| +6.15 | 0.249 | 0.461 |
| +6.40 | 0.235 | 0.449 |
| +6.65 | 0.222 | 0.428 |
| +6.90 | 0.205 | 0.413 |
| +7.15 | 0.184 | 0.408 |
| +7.40 | 0.162 | 0.408 |
| +7.65 | 0.145 | 0.417 |
| +7.90 | 0.132 | 0.451 |
| +8.15 | 0.121 | 0.497 |
| +8.40 | 0.113 | 0.509 |
| +8.65 | 0.11 | 0.47 |
| +8.90 | 0.11 | 0.408 |
| +9.15 | 0.112 | 0.346 |
| +9.40 | 0.115 | 0.291 |
| +9.65 | 0.119 | 0.243 |
| +9.90 | 0.126 | 0.202 |
| +10.15 | 0.135 | 0.164 |
| +10.40 | 0.151 | 0.131 |
| +10.65 | 0.172 | 0.108 |
| +10.90 | 0.198 | 0.0947 |
| +11.15 | 0.226 | 0.092 |
| +11.40 | 0.254 | 0.0971 |
| +11.65 | 0.277 | 0.106 |
| +11.90 | 0.292 | 0.111 |
| +12.15 | 0.295 | 0.109 |
| +12.40 | 0.288 | 0.102 |
| +12.65 | 0.275 | 0.093 |
| +12.90 |  | 0.0854 |
| +13.15 |  | 0.0786 |
| +13.40 |  | 0.0739 |
| +13.65 |  | 0.0728 |
| +13.90 |  | 0.0733 |
| +14.15 |  | 0.0718 |
| +14.40 |  | 0.0695 |
| +14.65 |  | 0.0697 |
| +14.90 |  | 0.0743 |
| +15.15 |  | 0.0824 |
| +15.40 |  | 0.0906 |
| +15.65 |  | 0.0957 |
| +15.90 |  | 0.0985 |
| +16.15 |  | 0.103 |

#### Zn

The curves' zero, the half height of BaZnO2's, lies at -87.78 eV on the scale with the file's constant. The cross-sections are in Mb per atom.

| Energy (eV) | BaMgZnCd2O5 (F1) | BaZnO2 |
| --- | --- | --- |
| -10.40 | 0 | 0 |
| -10.15 | 0 | 0 |
| -9.90 | 0 | 0.0000738 |
| -9.65 | 0 | 0.0000943 |
| -9.40 | 0 | 0.000124 |
| -9.15 | 0 | 0.000156 |
| -8.90 | 0.000111 | 0.000189 |
| -8.65 | 0.00015 | 0.000231 |
| -8.40 | 0.000187 | 0.000278 |
| -8.15 | 0.000227 | 0.000337 |
| -7.90 | 0.000282 | 0.000406 |
| -7.65 | 0.000351 | 0.000486 |
| -7.40 | 0.000433 | 0.00059 |
| -7.15 | 0.000536 | 0.000739 |
| -6.90 | 0.000668 | 0.000972 |
| -6.65 | 0.000833 | 0.0014 |
| -6.40 | 0.00105 | 0.00229 |
| -6.15 | 0.00137 | 0.00397 |
| -5.90 | 0.0018 | 0.00623 |
| -5.65 | 0.00241 | 0.0078 |
| -5.40 | 0.00334 | 0.00813 |
| -5.15 | 0.00489 | 0.00895 |
| -4.90 | 0.0072 | 0.0121 |
| -4.65 | 0.0102 | 0.0173 |
| -4.40 | 0.0137 | 0.0229 |
| -4.15 | 0.018 | 0.0272 |
| -3.90 | 0.0229 | 0.0297 |
| -3.65 | 0.0277 | 0.0314 |
| -3.40 | 0.032 | 0.0322 |
| -3.15 | 0.0363 | 0.0323 |
| -2.90 | 0.0399 | 0.0325 |
| -2.65 | 0.0416 | 0.0329 |
| -2.40 | 0.0427 | 0.0325 |
| -2.15 | 0.0452 | 0.0305 |
| -1.90 | 0.0481 | 0.0273 |
| -1.65 | 0.049 | 0.0244 |
| -1.40 | 0.048 | 0.023 |
| -1.15 | 0.046 | 0.0228 |
| -0.90 | 0.044 | 0.0232 |
| -0.65 | 0.0431 | 0.0245 |
| -0.40 | 0.0449 | 0.0275 |
| -0.15 | 0.0496 | 0.0333 |
| +0.10 | 0.0556 | 0.0421 |
| +0.35 | 0.0605 | 0.0519 |
| +0.60 | 0.0619 | 0.0593 |
| +0.85 | 0.0594 | 0.0624 |
| +1.10 | 0.0565 | 0.0618 |
| +1.35 | 0.0569 | 0.0606 |
| +1.60 | 0.0611 | 0.0616 |
| +1.85 | 0.0681 | 0.0653 |
| +2.10 | 0.0773 | 0.0707 |
| +2.35 | 0.0869 | 0.0735 |
| +2.60 | 0.0921 | 0.0694 |
| +2.85 | 0.0882 | 0.0607 |
| +3.10 | 0.0776 | 0.0532 |
| +3.35 | 0.0666 | 0.0493 |
| +3.60 | 0.058 | 0.0481 |
| +3.85 | 0.0513 | 0.0482 |
| +4.10 | 0.0463 | 0.0487 |
| +4.35 | 0.043 | 0.0498 |
| +4.60 | 0.0405 | 0.0517 |
| +4.85 | 0.0385 | 0.0532 |
| +5.10 | 0.037 | 0.0525 |
| +5.35 | 0.0358 | 0.0495 |
| +5.60 | 0.0337 | 0.0464 |
| +5.85 | 0.0312 | 0.0436 |
| +6.10 | 0.0291 | 0.0403 |
| +6.35 | 0.0277 | 0.0366 |
| +6.60 | 0.0267 | 0.0334 |
| +6.85 | 0.0258 | 0.0313 |
| +7.10 | 0.0253 | 0.031 |
| +7.35 | 0.0247 | 0.0324 |
| +7.60 | 0.024 | 0.0337 |
| +7.85 | 0.0238 | 0.0335 |
| +8.10 | 0.0241 | 0.0326 |
| +8.35 | 0.024 | 0.0323 |
| +8.60 | 0.0236 | 0.032 |
| +8.85 | 0.0237 | 0.0309 |
| +9.10 | 0.0246 | 0.0294 |
| +9.35 | 0.0261 | 0.0281 |
| +9.60 | 0.0281 | 0.0269 |
| +9.85 | 0.0305 | 0.0261 |
| +10.10 | 0.0332 | 0.0263 |
| +10.35 | 0.0357 | 0.028 |
| +10.60 | 0.0377 | 0.0302 |
| +10.85 | 0.0385 | 0.0315 |
| +11.10 | 0.0384 | 0.031 |
| +11.35 | 0.0378 | 0.03 |
| +11.60 |  | 0.0298 |
| +11.85 |  | 0.031 |
| +12.10 |  | 0.0328 |
| +12.35 |  | 0.0342 |
| +12.60 |  | 0.035 |

#### Cd

The curves' zero, the half height of CdO's, lies at 308.63 eV on the scale with the file's constant. The cross-sections are in Mb per atom.

| Energy (eV) | BaMgZnCd2O5 (F1) | CdO |
| --- | --- | --- |
| -9.75 | 0 | 0 |
| -9.50 | 0 | 0 |
| -9.25 | 0 | 0 |
| -9.00 | 0.0000328 | 0 |
| -8.75 | 0.0000388 | 0 |
| -8.50 | 0.0000451 | 0 |
| -8.25 | 0.0000536 | 0.0000377 |
| -8.00 | 0.0000662 | 0.0000513 |
| -7.75 | 0.000084 | 0.000066 |
| -7.50 | 0.000107 | 0.0000828 |
| -7.25 | 0.000132 | 0.000102 |
| -7.00 | 0.000165 | 0.000127 |
| -6.75 | 0.000211 | 0.000157 |
| -6.50 | 0.000281 | 0.000191 |
| -6.25 | 0.000382 | 0.000238 |
| -6.00 | 0.000507 | 0.000309 |
| -5.75 | 0.000662 | 0.000405 |
| -5.50 | 0.000915 | 0.000523 |
| -5.25 | 0.00139 | 0.000706 |
| -5.00 | 0.00216 | 0.000981 |
| -4.75 | 0.00335 | 0.00134 |
| -4.50 | 0.0051 | 0.00172 |
| -4.25 | 0.00701 | 0.00212 |
| -4.00 | 0.00798 | 0.00261 |
| -3.75 | 0.00748 | 0.00339 |
| -3.50 | 0.00638 | 0.00454 |
| -3.25 | 0.0057 | 0.006 |
| -3.00 | 0.00567 | 0.00768 |
| -2.75 | 0.00633 | 0.00942 |
| -2.50 | 0.00794 | 0.0109 |
| -2.25 | 0.0105 | 0.0118 |
| -2.00 | 0.0131 | 0.0121 |
| -1.75 | 0.0146 | 0.012 |
| -1.50 | 0.0147 | 0.0116 |
| -1.25 | 0.0142 | 0.0108 |
| -1.00 | 0.014 | 0.0101 |
| -0.75 | 0.0144 | 0.00979 |
| -0.50 | 0.0151 | 0.0106 |
| -0.25 | 0.016 | 0.0135 |
| +0.00 | 0.0173 | 0.019 |
| +0.25 | 0.0194 | 0.0257 |
| +0.50 | 0.0218 | 0.0319 |
| +0.75 | 0.0238 | 0.0358 |
| +1.00 | 0.0254 | 0.0363 |
| +1.25 | 0.0267 | 0.034 |
| +1.50 | 0.027 | 0.0299 |
| +1.75 | 0.0258 | 0.0252 |
| +2.00 | 0.0238 | 0.0221 |
| +2.25 | 0.0216 | 0.021 |
| +2.50 | 0.0196 | 0.0208 |
| +2.75 | 0.0186 | 0.0207 |
| +3.00 | 0.0189 | 0.0209 |
| +3.25 | 0.0207 | 0.0209 |
| +3.50 | 0.0238 | 0.021 |
| +3.75 | 0.027 | 0.0214 |
| +4.00 | 0.0288 | 0.0228 |
| +4.25 | 0.0285 | 0.0252 |
| +4.50 | 0.0268 | 0.0285 |
| +4.75 | 0.0248 | 0.0322 |
| +5.00 | 0.0226 | 0.0338 |
| +5.25 | 0.0202 | 0.0309 |
| +5.50 | 0.0177 | 0.0247 |
| +5.75 | 0.0157 | 0.0185 |
| +6.00 | 0.014 | 0.0138 |
| +6.25 | 0.0127 | 0.0108 |
| +6.50 | 0.0117 | 0.00905 |
| +6.75 | 0.0111 | 0.00805 |
| +7.00 | 0.0105 | 0.00734 |
| +7.25 | 0.00975 | 0.00674 |
| +7.50 | 0.00895 | 0.00616 |
| +7.75 | 0.00818 | 0.00573 |
| +8.00 | 0.00753 | 0.00564 |
| +8.25 | 0.00709 | 0.00582 |
| +8.50 | 0.00675 | 0.00598 |
| +8.75 | 0.00635 | 0.00591 |
| +9.00 | 0.00602 | 0.00567 |
| +9.25 | 0.00612 | 0.00565 |
| +9.50 | 0.00672 | 0.00606 |
| +9.75 | 0.0074 | 0.00669 |
| +10.00 | 0.00766 | 0.00707 |
| +10.25 | 0.00748 | 0.00697 |
| +10.50 | 0.00717 | 0.00659 |
| +10.75 | 0.00694 | 0.00632 |
| +11.00 | 0.00681 | 0.00626 |
| +11.25 | 0.00669 | 0.00611 |
| +11.50 | 0.00657 | 0.00575 |
| +11.75 | 0.00655 | 0.0054 |
| +12.00 | 0.00666 | 0.00533 |
| +12.25 | 0.00671 |  |

| Element | Phase | Reference | Up to five most prominent maxima, in eV (height in Mb) | Misfit to the reference (%) | Shift that aligns them (eV) |
| --- | --- | --- | --- | --- | --- |
| O | BaMgZnCd2O5 (F1) | CdO | +2.3 (0.952), +7.7 (0.606) | 24.1 | shapes differ |
| O | CdO | CdO | +1.5 (1.05), +5.2 (1.07), +9.8 (0.56) | the reference |  |
| O | BaZnO2 | CdO | +1.0 (0.981), +2.8 (0.935), +5.5 (0.787), +7.7 (0.561), +10.9 (0.503) | 22.7 | shapes differ |
| O | MgO | CdO | +6.2 (1.82), +8.2 (1.34), +14.7 (0.799), +19.9 (0.431) | 30.8 | shapes differ |
| Mg | BaMgZnCd2O5 (F1) | MgO | +2.1 (0.372), +3.9 (0.447), +12.1 (0.295) | 44.2 | shapes differ |
| Mg | MgO | MgO | +0.7 (0.48), +2.6 (0.236), +6.1 (0.461), +8.3 (0.511), +11.9 (0.111) | the reference |  |
| Zn | BaMgZnCd2O5 (F1) | BaZnO2 | -1.6 (0.049), +0.5 (0.062), +2.6 (0.0921) | 26.6 | shapes differ |
| Zn | BaZnO2 | BaZnO2 | -2.6 (0.033), +2.3 (0.0735), +4.9 (0.0533), +7.6 (0.0338) | the reference |  |
| Cd | BaMgZnCd2O5 (F1) | CdO | -3.9 (0.00798), +1.4 (0.027), +4.1 (0.0289), +10.0 (0.00766) | 24.2 | shapes differ |
| Cd | CdO | CdO | -1.9 (0.0121), +0.9 (0.0365), +5.0 (0.0338), +10.1 (0.00709) | the reference |  |

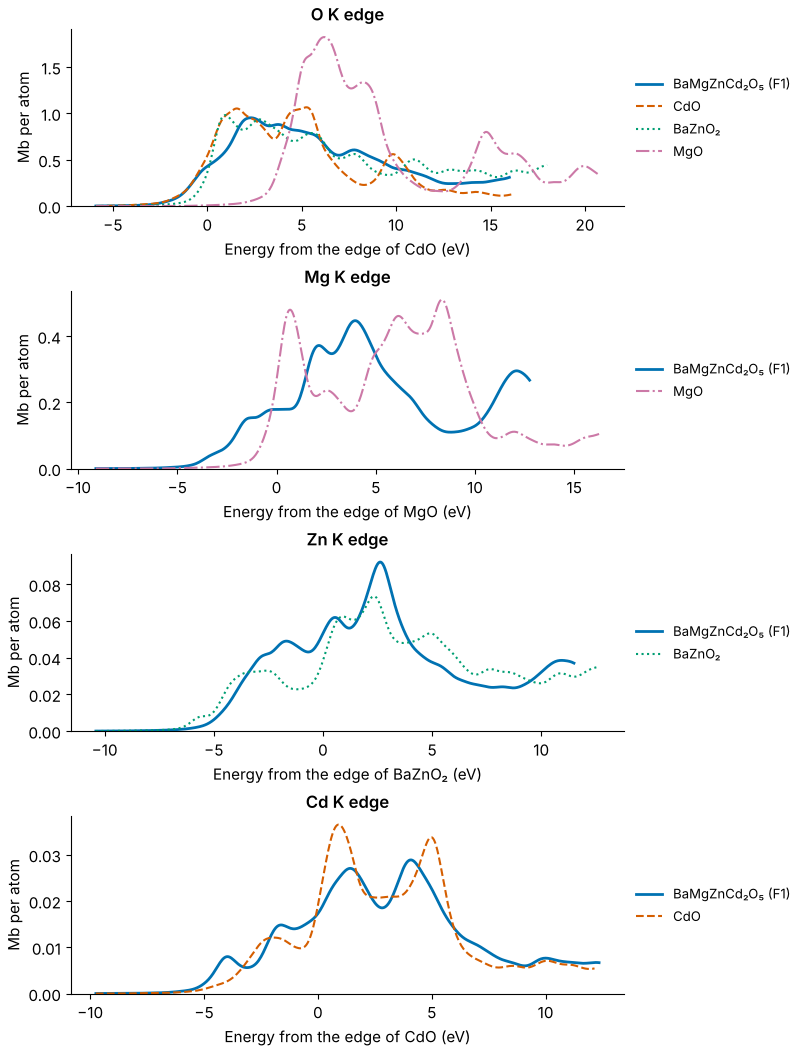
The K edges of a powder of BaMgZnCd2O5 (F1) and of its competing phases, with a whole core hole, in r²SCAN. Lines are broadened by a Gaussian of 0.7 eV and a Lorentzian of 0.4 eV. The hole's lifetime isn't included, and would blur a heavy element's edge much more.

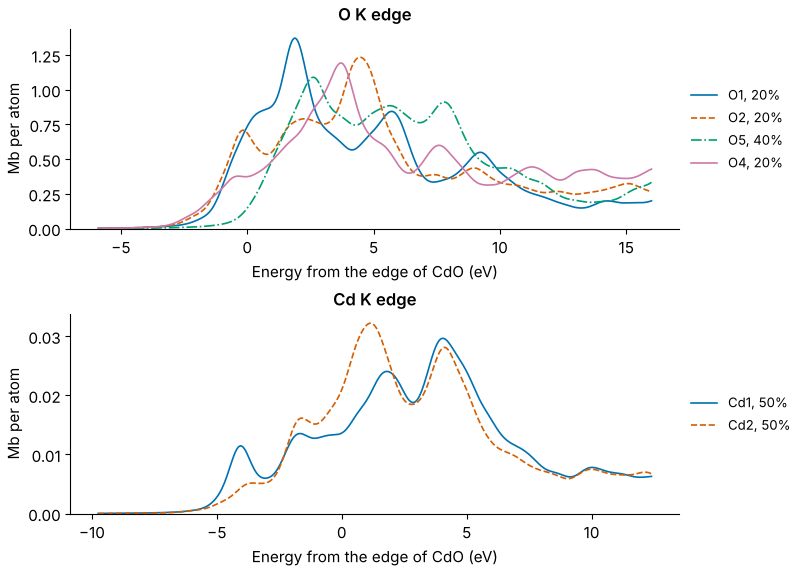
The K edges of single sites of BaMgZnCd2O5 (F1-1), each with the share of the element's atoms that it stands for.

### Wall times

Each is the whole time from the start to the converged result. Like runs can differ several times over from one machine to another.

```
VASP, r²SCAN, ground state, a hole in O1's 1s and its K edge, BaMgZnCd2O5 (F1-1), 120 atoms, 450 eV, 3×2×2 k-points, then 1380 bands on 3×3×2: 21.7 min on 60 virtual CPU cores (AMD EPYC)
VASP, r²SCAN, ground state, a hole in O2's 1s and its K edge, BaMgZnCd2O5 (F1-1), 120 atoms, 450 eV, 3×2×2 k-points, then 1380 bands on 3×3×2: 31.2 min on 60 virtual CPU cores (AMD EPYC)
VASP, r²SCAN, ground state, a hole in O4's 1s and its K edge, BaMgZnCd2O5 (F1-1), 120 atoms, 450 eV, 3×2×2 k-points, then 1380 bands on 3×3×2: 22.0 min on 60 virtual CPU cores (AMD EPYC)
VASP, r²SCAN, ground state, a hole in O5's 1s and its K edge, BaMgZnCd2O5 (F1-1), 120 atoms, 450 eV, 3×2×2 k-points, then 1380 bands on 3×3×2: 22.5 min on 60 virtual CPU cores (AMD EPYC)
VASP, r²SCAN, ground state, a hole in Mg1's 1s and its K edge, BaMgZnCd2O5 (F1-1), 120 atoms, 450 eV, 3×2×2 k-points, then 1380 bands on 3×3×2: 35.0 min on 60 virtual CPU cores (AMD EPYC)
VASP, r²SCAN, ground state, a hole in Zn1's 1s and its K edge, BaMgZnCd2O5 (F1-1), 120 atoms, 450 eV, 3×2×2 k-points, then 1380 bands on 3×3×2: 25.9 min on 60 virtual CPU cores (Intel(R) Xeon(R) Processor)
VASP, r²SCAN, ground state, a hole in Cd1's 1s and its K edge, BaMgZnCd2O5 (F1-1), 120 atoms, 450 eV, 3×2×2 k-points, then 1380 bands on 3×3×2: 30.6 min on 60 virtual CPU cores (AMD EPYC)
VASP, r²SCAN, ground state, a hole in Cd2's 1s and its K edge, BaMgZnCd2O5 (F1-1), 120 atoms, 450 eV, 3×2×2 k-points, then 1380 bands on 3×3×2: 24.9 min on 60 virtual CPU cores (AMD EPYC)
VASP, r²SCAN, ground state, a hole in O9's 1s and its K edge, BaMgZnCd2O5 (F1-18), 120 atoms, 450 eV, 3×2×2 k-points, then 1380 bands on 3×3×2: 21.0 min on 60 virtual CPU cores (AMD EPYC)
VASP, r²SCAN, ground state, a hole in O11's 1s and its K edge, BaMgZnCd2O5 (F1-18), 120 atoms, 450 eV, 3×2×2 k-points, then 1380 bands on 3×3×2: 49.0 min on 60 virtual CPU cores (AMD EPYC)
VASP, r²SCAN, ground state, a hole in O17's 1s and its K edge, BaMgZnCd2O5 (F1-18), 120 atoms, 450 eV, 3×2×2 k-points, then 1380 bands on 3×3×2: 28.1 min on 60 virtual CPU cores (AMD EPYC)
VASP, r²SCAN, ground state, a hole in O20's 1s and its K edge, BaMgZnCd2O5 (F1-18), 120 atoms, 450 eV, 3×2×2 k-points, then 1380 bands on 3×3×2: 39.5 min on 60 virtual CPU cores (AMD EPYC)
VASP, r²SCAN, ground state, a hole in Mg1's 1s and its K edge, BaMgZnCd2O5 (F1-18), 120 atoms, 450 eV, 3×2×2 k-points, then 1380 bands on 3×3×2: 25.2 min on 60 virtual CPU cores (AMD EPYC)
VASP, r²SCAN, ground state, a hole in Mg2's 1s and its K edge, BaMgZnCd2O5 (F1-18), 120 atoms, 450 eV, 3×2×2 k-points, then 1380 bands on 3×3×2: 33.9 min on 60 virtual CPU cores (Intel(R) Xeon(R) Processor)
VASP, r²SCAN, ground state, a hole in Zn3's 1s and its K edge, BaMgZnCd2O5 (F1-18), 120 atoms, 450 eV, 3×2×2 k-points, then 1380 bands on 3×3×2: 35.4 min on 60 virtual CPU cores (AMD EPYC)
VASP, r²SCAN, ground state, a hole in Zn4's 1s and its K edge, BaMgZnCd2O5 (F1-18), 120 atoms, 450 eV, 3×2×2 k-points, then 1380 bands on 3×3×2: 28.2 min on 60 virtual CPU cores (AMD EPYC)
VASP, r²SCAN, ground state, a hole in Cd1's 1s and its K edge, BaMgZnCd2O5 (F1-18), 120 atoms, 450 eV, 3×2×2 k-points, then 1380 bands on 3×3×2: 31.5 min on 60 virtual CPU cores (AMD EPYC)
VASP, r²SCAN, ground state, a hole in Cd7's 1s and its K edge, BaMgZnCd2O5 (F1-18), 120 atoms, 450 eV, 3×2×2 k-points, then 1380 bands on 3×3×2: 20.1 min on 60 virtual CPU cores (AMD EPYC)
VASP, r²SCAN, ground state, a hole in Ba1's 1s and its K edge, BaMgZnCd2O5 (F1-18), 120 atoms, 450 eV, 3×2×2 k-points, then 1380 bands on 3×3×2: 126.7 min on 60 virtual CPU cores (AMD EPYC)
VASP, r²SCAN, ground state, a hole in O1's 1s and its K edge, CdO, 40 atoms, 450 eV, 3×3×3 k-points, then 480 bands on 4×4×4: 9.0 min on 16 virtual CPU cores (AMD EPYC)
VASP, r²SCAN, ground state, a hole in Cd1's 1s and its K edge, CdO, 40 atoms, 450 eV, 3×3×3 k-points, then 480 bands on 4×4×4: 7.5 min on 16 virtual CPU cores (AMD EPYC)
VASP, r²SCAN, ground state, a hole in O1's 1s and its K edge, BaZnO2, 40 atoms, 450 eV, 2×2×2 k-points, then 528 bands on 3×3×3: 7.2 min on 16 virtual CPU cores (AMD EPYC)
VASP, r²SCAN, ground state, a hole in O2's 1s and its K edge, BaZnO2, 40 atoms, 450 eV, 2×2×2 k-points, then 528 bands on 3×3×3: 7.7 min on 16 virtual CPU cores (AMD EPYC)
VASP, r²SCAN, ground state, a hole in Zn1's 1s and its K edge, BaZnO2, 40 atoms, 450 eV, 2×2×2 k-points, then 528 bands on 3×3×3: 10.2 min on 16 virtual CPU cores (AMD EPYC)
VASP, r²SCAN, ground state, a hole in Ba1's 1s and its K edge, BaZnO2, 40 atoms, 450 eV, 2×2×2 k-points, then 528 bands on 3×3×3: 23.9 min on 16 virtual CPU cores (AMD EPYC)
VASP, r²SCAN, ground state, a hole in O1's 1s and its K edge, MgO, 54 atoms, 450 eV, 3×3×3 k-points, then 400 bands on 4×4×4: 5.5 min on 16 virtual CPU cores (AMD EPYC)
VASP, r²SCAN, ground state, a hole in Mg1's 1s and its K edge, MgO, 54 atoms, 450 eV, 3×3×3 k-points, then 400 bands on 4×4×4: 7.0 min on 16 virtual CPU cores (Intel(R) Xeon(R) Processor)
```

Further known sources of error: forms, sites, paths or phases that the search missed.

## Surface energies, cleavage and equilibrium shape of BaMgZnCd₂O₅, polymorph F1

### Set-up

The slabs are cut from F1-1, the ordering of polymorph F1 that stands for the most weight at 300 K, 78%. Miller indices refer to the conventional Cmc2_1 cell with a = 3.470, b = 34.663 and c = 4.486 Å, α = 90.0°, β = 90.0° and γ = 90.0°.

A face's energy γ is what it costs to make a unit of its area, found from a slab with two faces: γ = (E_slab − N e_crystal)/2A, where the slab has N atoms and A is the area of one side. It sets which faces a crystal shows, where it cleaves, and how much small particles or thin films pay for their surface.

The many faces and cuts are ranked first in PET-MAD, an open machine-learned potential trained on r²SCAN, with the D3 dispersion correction added. The faces tried are the lattice's densest planes and those whose planes of atoms lie furthest apart. Each is cut between every two planes of atoms, through a plane whose atoms can be shared between the two sides, and along the path that breaks the weakest bonds, which needn't be flat. Every slab has the crystal's own composition. The lowest cuts are relaxed with their middle held, first in their own symmetry and then after a random shake of 0.1 Å.

### The ranking in PET-MAD

| Face | Spacing of lattice planes (Å) | Widest empty space between planes of atoms (Å) | Faces of its kind, with their opposites |
| --- | --- | --- | --- |
| (010) | 17.33 | 2.11 | 2 |
| (001) | 4.49 | 2.15 | 2 |
| (021) | 4.34 | 0.44 | 4 |
| (041) | 3.98 | 0.45 | 4 |
| (061) | 3.54 | 0.57 | 4 |
| (110) | 3.45 | 0.38 | 4 |
| (130) | 3.32 | 0.97 | 4 |
| (081) | 3.12 | 0.41 | 4 |
| (150) | 3.10 | 0.56 | 4 |
| (170) | 2.84 | 0.54 | 4 |
| (100) | 1.74 | 1.74 | 2 |
| (101) | 1.37 | 1.32 | 4 |

For the cuts that were relaxed the program returned the following, with energies in J/m². Each relaxation has at most 90 steps, and a shake is kept only if it gains over 0.02 J/m² and 4%. A result is rejected if an atom moves over 3 Å, atoms come too close, the slab swells by 2.4 Å or its surface energy falls below −0.03 J/m², which may also drop a real reconstruction. Broken bonds are counted for one surface cell, whose area is given. A bond's cutoff is put in the widest gap among that pair's distances in the crystal, between 1.15 and 1.4 times the shortest, which gives 2.82 Å for Cd–O, 2.54 Å for Mg–O, 3.47 Å for Ba–O and 2.55 Å for Zn–O.

| Face | Atoms | Area (Å²) | Like sides | Broken bonds | Largest move (Å) | As cut | Relaxed | Shaken |
| --- | --- | --- | --- | --- | --- | --- | --- | --- |
| (001) | 60 | 60.1 | no | 2 Zn–O, 2 Mg–O, 4 Ba–O, 4 Cd–O | 0.26 | 1.121 | 0.976 | 0.976 |
| (010) | 20 | 15.6 | no | 2 Ba–O, 1 Cd–O | 0.16 | 1.202 | 1.170 | 1.170 |
| (010) | 20 | 15.6 | no | 1 Mg–O, 2 Ba–O | 0.20 | 1.319 | 1.224 | 1.224 |
| (021) | 80 | 62.1 | no | 8 Cd–O, 2 Mg–O, 4 Ba–O, 2 Zn–O | 0.59 | 1.602 | 1.230 | 1.231 |
| (010) | 20 | 15.6 | yes | 4 Cd–O | 0.10 | 1.305 | 1.237 | 1.237 |
| (010) | 40 | 31.1 | no | 8 Cd–O | 0.19 | 1.355 | 1.255 | 1.255 |
| (021) | 160 | 124.2 | no | 16 Ba–O, 8 Cd–O, 4 Mg–O, 4 Zn–O | 0.56 | 1.749 | 1.315 | 1.315 |
| (150) | 80 | 86.9 | yes | 8 Ba–O, 6 Cd–O, 2 Mg–O, 2 Zn–O | 0.46 | 1.732 | 1.333 | 1.333 |
| (021) | 160 | 124.2 | no | 12 Cd–O, 6 Zn–O, 4 Mg–O, 8 Ba–O | 0.64 | 1.767 | 1.343 | 1.343 |
| (170) | 160 | 189.9 | no | 5 Mg–O, 16 Ba–O, 15 Cd–O, 4 Zn–O | 0.66 | 1.714 | 1.349 | 1.349 |
| (150) | 80 | 86.9 | yes | 8 Ba–O, 6 Cd–O, 2 Mg–O, 2 Zn–O | 0.48 | 1.762 | 1.353 | 1.353 |
| (170) | 80 | 94.9 | no | 8 Ba–O, 7 Cd–O, 2 Mg–O, 2 Zn–O | 0.53 | 1.692 | 1.379 | 1.380 |
| (021) | 160 | 124.2 | no | 5 Mg–O, 8 Ba–O, 11 Cd–O, 4 Zn–O | 2.48 | 1.800 | 1.415 | 1.415 |
| (130) | 80 | 81.2 | no | 6 Cd–O, 8 Ba–O, 2 Mg–O, 2 Zn–O | 0.70 | 1.871 | 1.417 | 1.417 |
| (130) | 80 | 81.2 | yes | 8 Ba–O, 2 Mg–O, 2 Zn–O, 6 Cd–O | 0.66 | 1.907 | 1.424 | 1.424 |
| (170) | 80 | 94.9 | no | 8 Cd–O, 2 Mg–O, 8 Ba–O, 2 Zn–O | 0.53 | 1.769 | 1.439 | 1.439 |
| (130) | 160 | 162.4 | no | 5 Mg–O, 16 Ba–O, 13 Cd–O, 4 Zn–O | 0.69 | 1.917 | 1.449 | 1.449 |
| (170) | 160 | 189.9 | no | 16 Cd–O, 4 Mg–O, 16 Ba–O, 4 Zn–O | 0.54 | 1.779 | 1.449 | 1.449 |
| (170) | 80 | 94.9 | yes | 8 Cd–O, 2 Mg–O, 8 Ba–O, 2 Zn–O | 0.47 | 1.789 | 1.460 | 1.460 |
| (110) | 160 | 156.3 | no | 16 Ba–O, 4 Zn–O, 4 Mg–O, 12 Cd–O | 0.59 | 1.843 | 1.465 | 1.465 |
| (130) | 80 | 81.2 | no | 2 Zn–O, 2 Mg–O, 8 Ba–O, 7 Cd–O | 0.60 | 1.931 | 1.501 | 1.501 |
| (110) | 80 | 78.1 | no | 2 Zn–O, 2 Mg–O, 8 Ba–O, 6 Cd–O | 0.68 | 1.958 | 1.502 | 1.502 |
| (021) | 80 | 62.1 | no | 8 Ba–O, 4 Cd–O, 2 Mg–O, 2 Zn–O | 0.52 | 2.182 | 1.504 | 1.504 |
| (110) | 80 | 78.1 | yes | 4 Zn–O, 2 Mg–O, 8 Ba–O, 6 Cd–O | 2.40 | 2.297 | 1.516 | 1.516 |
| (010) | 20 | 15.6 | yes | 2 Zn–O | 0.17 | 1.636 | 1.522 | 1.522 |
| (041) | 160 | 135.4 | no | 12 Ba–O, 14 Cd–O, 6 Zn–O, 4 Mg–O | 2.52 | 2.120 | 1.542 | 1.542 |
| (150) | 80 | 86.9 | no | 2 Mg–O, 2 Zn–O, 8 Ba–O, 7 Cd–O | 0.47 | 1.895 | 1.555 | 1.555 |
| (150) | 80 | 86.9 | no | 2 Zn–O, 3 Mg–O, 7 Cd–O, 8 Ba–O | 1.46 | 2.034 | 1.575 | 1.575 |
| (100) | 120 | 155.5 | yes | 12 Cd–O, 4 Zn–O, 4 Mg–O, 16 Ba–O | 0.41 | 1.999 | 1.588 | 1.588 |
| (021) | 80 | 62.1 | no | 8 Ba–O, 4 Cd–O, 2 Mg–O, 2 Zn–O | 0.61 | 2.098 | 1.617 | 1.617 |
| (130) | 80 | 81.2 | yes | 8 Cd–O, 8 Ba–O, 4 Zn–O, 2 Mg–O | 2.54 | 2.396 | 1.619 | 1.619 |
| (001) | 60 | 60.1 | no | 4 Zn–O, 2 Mg–O, 6 Ba–O, 4 Cd–O | 2.98 | 2.224 | 1.620 | rejected |
| (041) | 160 | 135.4 | no | 12 Ba–O, 4 Mg–O, 14 Cd–O, 6 Zn–O | 2.43 | 2.234 | 1.624 | 1.624 |
| (061) | 80 | 76.1 | no | 12 Ba–O, 6 Cd–O, 2 Mg–O, 2 Zn–O | 1.12 | 2.521 | 1.625 | 1.625 |
| (110) | 80 | 78.1 | no | 6 Cd–O, 8 Ba–O, 2 Mg–O, 2 Zn–O | 0.51 | 2.051 | 1.715 | 1.715 |
| (001) | 60 | 60.1 | no | 4 Mg–O, 3 Zn–O, 4 Ba–O, 4 Cd–O | 1.82 | 2.190 | 1.940 | 1.740 |
| (041) | 80 | 67.7 | no | 10 Ba–O, 5 Cd–O, 2 Mg–O, 2 Zn–O | 0.59 | 2.394 | 1.796 | 1.796 |
| (081) | 80 | 86.6 | no | 2 Mg–O, 2 Zn–O, 14 Ba–O, 7 Cd–O | 1.34 | 2.457 | 1.812 | 1.812 |
| (061) | 160 | 152.3 | no | 14 Ba–O, 16 Cd–O, 6 Mg–O, 6 Zn–O | 1.85 | 2.716 | 1.823 | 1.823 |
| (061) | 160 | 152.3 | no | 14 Ba–O, 16 Cd–O, 6 Mg–O, 6 Zn–O | 1.75 | 2.763 | 1.832 | 1.832 |
| (061) | 80 | 76.1 | no | 7 Cd–O, 3 Mg–O, 3 Zn–O, 8 Ba–O | 1.86 | 2.765 | 1.917 | 1.917 |
| (150) | 80 | 86.9 | yes | 4 Mg–O, 8 Ba–O, 6 Cd–O, 4 Zn–O | 0.46 | 2.478 | 2.023 | 2.023 |
| (061) | 80 | 76.1 | no | 6 Zn–O, 2 Mg–O, 4 Ba–O, 6 Cd–O | 0.88 | 2.445 | 2.033 | 2.032 |
| (081) | 160 | 173.1 | no | 7 Mg–O, 20 Ba–O, 17 Cd–O, 6 Zn–O | 1.78 | 2.916 | 2.119 | 2.118 |
| (081) | 160 | 173.1 | no | 7 Mg–O, 6 Zn–O, 20 Ba–O, 17 Cd–O | 2.01 | 2.933 | 2.154 | 2.154 |
| (101) | 140 | 196.6 | no | 8 Zn–O, 8 Mg–O, 16 Ba–O, 20 Cd–O | 0.66 | 2.857 | 2.299 | 2.299 |
| (101) | 140 | 196.6 | no | 8 Mg–O, 16 Ba–O, 20 Cd–O, 8 Zn–O | 0.64 | 2.756 | 2.334 | 2.334 |
| (101) | 140 | 196.6 | no | 8 Zn–O, 8 Mg–O, 16 Ba–O, 20 Cd–O | 1.22 | 2.779 | 2.340 | 2.340 |
| (101) | 140 | 196.6 | no | 8 Zn–O, 8 Mg–O, 16 Ba–O, 20 Cd–O | 0.78 | 2.978 | 2.396 | 2.396 |

A face's best cut is its lowest, though a tie within 5% goes to one with like sides, and then to the one with fewest atoms. The whole ranking took 11 minutes on a machine with 16 CPU cores.

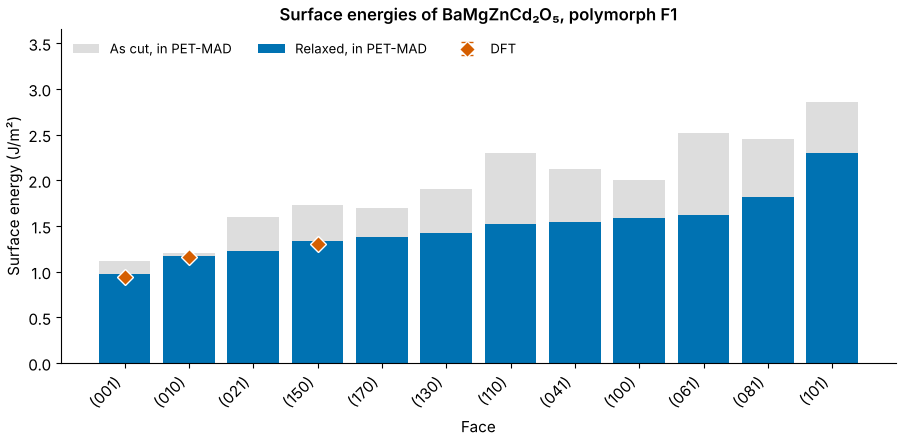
The energy of each face's best cut, before and after relaxing in PET-MAD, and in DFT for the faces that were run there, with their numerical errors where those are larger than the markers.

### The equilibrium shape

By Wulff's construction, the shape of least surface energy for its volume has each face at a distance from the centre in proportion to its γ. A face whose plane lies outside the others' doesn't appear. Where a slab's sides differ, both get their mean energy.

| Face | γ (J/m²) | Share of the area |
| --- | --- | --- |
| (001) | 0.976 | 39% |
| (010) | 1.170 | 24% |
| (021) | 1.230 | 1% |
| (150) | 1.333 | 29% |
| (170) | 1.379 | 7% |
| (130) | 1.424 | 1% |
| (110) | 1.516 | none |
| (041) | 1.542 | none |
| (100) | 1.588 | none |
| (061) | 1.625 | none |
| (081) | 1.812 | none |
| (101) | 2.299 | none |

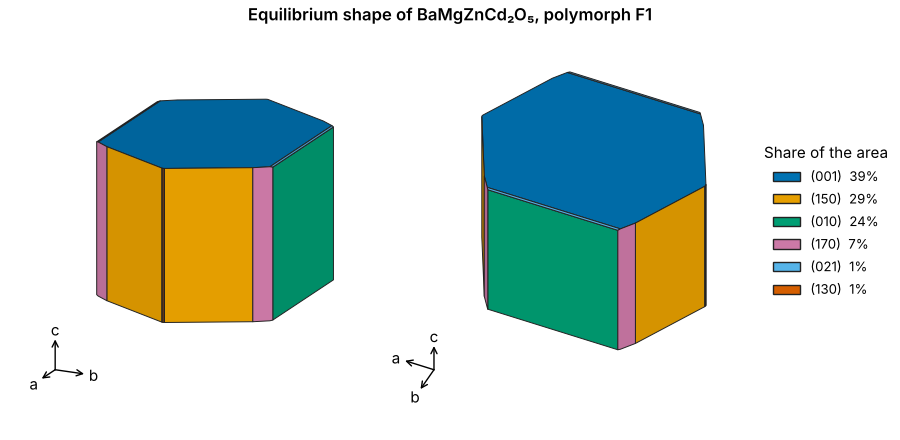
The equilibrium shape by Wulff's construction from PET-MAD's surface energies, seen from two directions. Faces that symmetry makes equal share a colour with their opposites, and the arrows are the cell's edges.

The mean over the area is Σ share × γ = 1.158 J/m², and the faces' spread about it is 14% of that. With the distances in units of γ, the shape has an area of 28.24 and a volume of 10.9, so its shape factor A/V^(2/3) is 5.74, against (36π)^(1/3) = 4.84 for a sphere. The crystal has 13.49 Å³ an atom, so a particle whose volume is that of a cube of side L has a surface energy per atom of 72.30 meV/Å² × 5.74 × 13.49 Å³/L, which is 112 meV for 5 nm, 28 meV for 20 nm and 6 meV for 100 nm.

### Slabs in DFT

The faces (001), (010) and (150) are calculated in r²SCAN+rVV10, in VASP with a 600 eV cutoff. Each run starts from PET-MAD's slab. After each DFT point, the next geometry is the least of PET-MAD's energy with its slope corrected to DFT's forces, within 0.2 Å.

#### The (001) face

The slab has 60 atoms in 3 repeats of the crystal, and as cut is 11.3 Å thick between its outermost atoms, with 15.8 Å of vacuum. Its surface cell is 3.470 by 17.418 Å at 95.7°, with an area of 60.14 Å², and its k-mesh is 7×2×1. The cut breaks 2 Zn–O bonds, 2 Mg–O bonds, 4 Ba–O bonds and 4 Cd–O bonds in each surface cell. For speed the projectors are applied in real space, here and in the crystal's run. Its two sides differ, so a dipole correction is applied, and the energy is the mean of the two. The 20 atoms nearest the middle are held.

The crystal itself is calculated first, in a cell with the same surface vectors and a 7×2×5 mesh, so that errors of the mesh cancel. VASP printed:

```
  FREE ENERGIE OF THE ION-ELECTRON SYSTEM (eV)
  ---------------------------------------------------
  free  energy   TOTEN  =      -256.34075118 eV

  energy  without entropy=     -256.34075118  energy(sigma->0) =     -256.34075118

 POSITION                                       TOTAL-FORCE (eV/Angst)
 -----------------------------------------------------------------------------------
      0.00000      9.56586      3.37126        -0.000000     -0.006736     -0.001731
      1.73490     11.05557      1.12782         0.000000      0.005806     -0.002107
      0.00000      6.27606      3.37078        -0.000000     -0.005806     -0.002107
      1.73489      7.76576      1.12830         0.000000      0.006736     -0.001731
      0.00000      1.89949      3.32740        -0.000000     -0.002243      0.004096
     -0.00000      3.99666      1.11667         0.000000      0.004200     -0.002743
      0.00000     16.25816      3.31832         0.000000      0.005122      0.013767
      1.73489      1.07347      1.07536        -0.000000     -0.005122      0.013767
      1.73490     13.33497      3.35963        -0.000000     -0.004200     -0.002743
      1.73489     15.43213      1.08444         0.000000      0.002243      0.004096
      0.00000      2.00978      1.15806        -0.000000     -0.000408     -0.000680
      1.73490     15.32185      3.40102         0.000000      0.000408     -0.000680
      1.73490      0.88719      3.41057         0.000000      0.003163     -0.006024
     -0.00000     16.44444      1.16761        -0.000000     -0.003163     -0.006024
      1.73489     11.12626      3.37201        -0.000000     -0.005167     -0.001488
      0.00000      9.49600      1.12834         0.000000      0.003766     -0.001105
      1.73490      7.83563      3.37130        -0.000000     -0.003766     -0.001105
      0.00000      6.20536      1.12904         0.000000      0.005167     -0.001488
      1.73490      4.09709      3.37916        -0.000000     -0.001387     -0.001983
      0.00000     13.23453      1.13620         0.000000      0.001387     -0.001983
 -----------------------------------------------------------------------------------
    total drift:                               -0.000380      0.000239      0.019792
```

Its 20 atoms have −256.3408 eV, or −12.81704 eV each, and its largest force is 0.015 eV/Å. Those leftover forces are taken off the slab's, and the work that they do is added back to its energy, so that only the face moves the atoms.

The slab's point 1:

```
       N       E                     dE             d eps       ncg     rms          rms(c)
DAV:   1    -0.762523843105E+03   -0.76252E+03   -0.12989E+01  7816   0.295E+01    0.570E+00
DAV:   2    -0.762418931791E+03    0.10491E+00   -0.35474E+00  7736   0.938E+00    0.442E+00
DAV:   3    -0.762138582617E+03    0.28035E+00   -0.46005E-01  8312   0.419E+00    0.270E+00
DAV:   4    -0.762024194473E+03    0.11439E+00   -0.34902E-01  8180   0.339E+00    0.148E+00
DAV:   5    -0.761984267075E+03    0.39927E-01   -0.13081E-01  8680   0.295E+00    0.663E-01
DAV:   6    -0.761956595272E+03    0.27672E-01   -0.51593E-02  8508   0.205E+00    0.418E-01
DAV:   7    -0.761943948594E+03    0.12647E-01   -0.32496E-02  8592   0.179E+00    0.333E-01
DAV:   8    -0.761939017503E+03    0.49311E-02   -0.14188E-02  8440   0.158E+00    0.194E-01
DAV:   9    -0.761939016920E+03    0.58304E-06   -0.10710E-02  7600   0.697E-01    0.168E-01
DAV:  10    -0.761940657258E+03   -0.16403E-02   -0.43655E-03  7448   0.777E-01    0.878E-02
DAV:  11    -0.761942046190E+03   -0.13889E-02   -0.46718E-03  8056   0.512E-01    0.103E-01
DAV:  12    -0.761942891866E+03   -0.84568E-03   -0.17506E-03  7456   0.224E-01    0.677E-02
DAV:  13    -0.761944869417E+03   -0.19776E-02   -0.48749E-04  6536   0.272E-01    0.384E-02
DAV:  14    -0.761946896928E+03   -0.20275E-02   -0.73727E-04  7536   0.301E-01    0.338E-02
DAV:  15    -0.761947208431E+03   -0.31150E-03   -0.20938E-04  6296   0.105E-01    0.214E-02
DAV:  16    -0.761947990643E+03   -0.78221E-03   -0.12089E-04  5112   0.546E-02    0.175E-02
DAV:  17    -0.761948887199E+03   -0.89656E-03   -0.31559E-04  5864   0.123E-01    0.178E-02
DAV:  18    -0.761949093639E+03   -0.20644E-03   -0.98523E-05  5512   0.488E-02    0.122E-02
DAV:  19    -0.761949240810E+03   -0.14717E-03   -0.85095E-05  5312   0.329E-02    0.968E-03
DAV:  20    -0.761949287678E+03   -0.46868E-04   -0.14331E-05  4032   0.294E-02    0.723E-03
DAV:  21    -0.761949313575E+03   -0.25897E-04   -0.44113E-05  4536   0.302E-02    0.740E-03
DAV:  22    -0.761949320142E+03   -0.65670E-05   -0.10648E-05  4024   0.236E-02
   1 F= -.76194932E+03 E0= -.76194932E+03  d E =-.619567E-21

  FREE ENERGIE OF THE ION-ELECTRON SYSTEM (eV)
  ---------------------------------------------------
  free  energy   TOTEN  =      -761.94932014 eV

  energy  without entropy=     -761.94932014  energy(sigma->0) =     -761.94932014

 dipolmoment           0.000000      0.000000     -0.222570 electrons x Angstroem

 POSITION                                       TOTAL-FORCE (eV/Angst)
 -----------------------------------------------------------------------------------
      1.73490      1.09043      8.05062         0.000000      0.095586     -0.093660
      1.73490     15.41433      8.02056         0.000000      0.056817      0.096073
      0.00000      4.05071      8.18831        -0.000000     -0.055801     -0.063625
      1.73490     10.99026      7.87772         0.000000      0.041033      0.053533
      1.73490      7.72416      7.80692        -0.000000     -0.078663     -0.044880
      0.00000     16.24789     10.23474         0.000000      0.050693     -0.025284
      0.00000      1.91933     10.25742         0.000000      0.010819      0.013528
      1.73490     13.29485     10.13385         0.000000      0.117105      0.010533
      0.00000      6.35286     10.20161        -0.000000     -0.111006      0.018697
      0.00000      9.54721     10.15429        -0.000000     -0.019323      0.062112
      1.73490      1.07347     12.38593        -0.000000     -0.105028      0.636417
      1.73490     15.43213     12.39501        -0.000000     -0.239230      0.284182
      0.00000      3.99666     12.42724         0.000000      0.143270      0.677134
      1.73490     11.05557     12.43839         0.000000      0.121123     -0.111718
      1.73490      7.76576     12.43887         0.000000      0.061580      0.080114
      0.00000     16.25816     14.62889         0.000000      0.093545      0.263837
      0.00000      1.89949     14.63797         0.000000      0.140210      0.430071
      1.73490     13.33497     14.67020        -0.000000     -0.013822     -0.145955
      0.00000      6.27606     14.68135        -0.000000     -0.179378      0.507058
      0.00000      9.56586     14.68183        -0.000000     -0.048553      0.265860
      1.73490      1.07947     16.84887        -0.000000     -0.028388      0.112953
      1.73490     15.43435     16.83562        -0.000000     -0.013710      0.057801
      0.00000      4.02506     17.00079        -0.000000     -0.071920      0.081368
      1.73490     10.98601     16.92876         0.000000      0.093566      0.089144
      1.73490      7.78943     16.97639         0.000000      0.015584      0.061087
      0.00000     16.23603     19.05146        -0.000000     -0.118545      0.112686
      0.00000      1.88379     19.07151        -0.000000     -0.031053      0.007511
      1.73490     13.28225     18.91613         0.000000      0.025866      0.117203
      0.00000      6.32882     19.23721        -0.000000     -0.015053     -0.024767
      0.00000      9.60773     19.31626         0.000000      0.072213      0.076712
      0.00000      2.08126      8.16638        -0.000000     -0.050191      0.040011
      1.73490     15.33969     10.23768        -0.000000     -0.055563     -0.042761
      0.00000      2.00978     12.46862         0.000000      0.079019     -0.461282
      1.73490     15.32185     14.71159        -0.000000     -0.222515     -0.270333
      0.00000      2.00435     16.90588         0.000000      0.026415     -0.035440
      1.73490     15.23447     18.94759         0.000000      0.106115     -0.099035
      0.00000     16.49385      8.08740        -0.000000     -0.147712      0.018922
      1.73490      0.91300     10.24689        -0.000000     -0.029970     -0.025408
      0.00000     16.44444     12.47817         0.000000      0.090781     -0.300290
      1.73490      0.88719     14.72114        -0.000000     -0.025405     -0.533830
      0.00000     16.41513     16.88040         0.000000      0.026443     -0.041807
      1.73490      0.83317     19.04513         0.000000      0.149323     -0.084483
      0.00000      9.45039      7.83261         0.000000      0.076980     -0.031427
      0.00000      6.13939      7.88022         0.000000      0.111988     -0.006219
      1.73490      7.81410     10.12151         0.000000      0.064301     -0.026847
      1.73490     11.03885     10.16089        -0.000000     -0.081392     -0.068842
      0.00000      9.49600     12.43891        -0.000000     -0.186582     -0.280594
      0.00000      6.20536     12.43961         0.000000      0.141266     -0.342181
      1.73490      7.83563     14.68187         0.000000      0.222635     -0.076641
      1.73490     11.12626     14.68258        -0.000000     -0.242121     -0.095018
      0.00000      9.51383     16.98831        -0.000000     -0.049490     -0.071944
      0.00000      6.30410     16.94362         0.000000      0.062577     -0.035948
      1.73490      7.89336     19.28395        -0.000000     -0.100361     -0.015398
      1.73490     11.18723     19.24201        -0.000000     -0.089287     -0.051646
      0.00000     13.20228      8.11433        -0.000000     -0.024961     -0.024919
      1.73490      4.14607     10.20266         0.000000      0.104173      0.074983
      0.00000     13.23453     12.44677        -0.000000     -0.121257     -0.000117
      1.73490      4.09709     14.68973         0.000000      0.244107     -0.530588
      0.00000     13.14402     16.90160        -0.000000     -0.051030     -0.163715
      1.73490      4.17876     19.00916        -0.000000     -0.037824     -0.022926
 -----------------------------------------------------------------------------------
    total drift:                                0.000072      0.007215      0.017488
```

The slab's point 2, which is its lowest:

```
       N       E                     dE             d eps       ncg     rms          rms(c)
DAV:   1    -0.761756866484E+03   -0.76176E+03   -0.37973E+01  5616   0.210E+01    0.639E-01
DAV:   2    -0.761961342852E+03   -0.20448E+00   -0.20737E+00  7576   0.734E+00    0.478E-01
DAV:   3    -0.761969583144E+03   -0.82403E-02   -0.10302E-01  8096   0.160E+00    0.421E-01
DAV:   4    -0.761968086697E+03    0.14964E-02   -0.63328E-03  7944   0.433E-01    0.360E-01
DAV:   5    -0.761964259876E+03    0.38268E-02   -0.11111E-02  7456   0.102E+00    0.138E-01
DAV:   6    -0.761964746596E+03   -0.48672E-03   -0.65089E-03  7704   0.304E-01    0.148E-01
DAV:   7    -0.761964607000E+03    0.13960E-03   -0.39551E-04  7640   0.111E-01    0.129E-01
DAV:   8    -0.761964228560E+03    0.37844E-03   -0.74197E-04  7728   0.218E-01    0.602E-02
DAV:   9    -0.761964144559E+03    0.84001E-04   -0.28804E-04  6928   0.979E-02    0.454E-02
DAV:  10    -0.761964144759E+03   -0.19973E-06   -0.14227E-04  6400   0.678E-02
   1 F= -.76196414E+03 E0= -.76196414E+03  d E =-.181973E-20

  FREE ENERGIE OF THE ION-ELECTRON SYSTEM (eV)
  ---------------------------------------------------
  free  energy   TOTEN  =      -761.96414476 eV

  energy  without entropy=     -761.96414476  energy(sigma->0) =     -761.96414476

 dipolmoment           0.000000      0.000000     -0.190235 electrons x Angstroem

 POSITION                                       TOTAL-FORCE (eV/Angst)
 -----------------------------------------------------------------------------------
      1.73490      1.09509      8.02722         0.000000      0.005677     -0.026169
      1.73490     15.41845      8.04153         0.000000      0.018720      0.026472
      0.00000      4.05379      8.17470        -0.000000     -0.003202     -0.033925
      1.73490     10.99923      7.88791         0.000000      0.021115      0.016147
      1.73490      7.72328      7.79446        -0.000000     -0.012793     -0.024485
      0.00000     16.25817     10.23389         0.000000      0.027551      0.000804
      0.00000      1.92343     10.25237         0.000000      0.004401     -0.016966
      1.73490     13.30402     10.13882         0.000000      0.017520     -0.004395
      0.00000      6.34475     10.20094        -0.000000     -0.030061     -0.016322
      0.00000      9.54047     10.15732        -0.000000     -0.020800     -0.000615
      1.73490      1.07347     12.38593        -0.000000     -0.092873      0.628836
      1.73490     15.43213     12.39501        -0.000000     -0.235900      0.278522
      0.00000      3.99666     12.42724         0.000000      0.154157      0.677164
      1.73490     11.05557     12.43839         0.000000      0.112537     -0.151139
      1.73490      7.76576     12.43887         0.000000      0.057161      0.046522
      0.00000     16.25816     14.62889         0.000000      0.103239      0.262324
      0.00000      1.89949     14.63797         0.000000      0.133807      0.453305
      1.73490     13.33497     14.67020        -0.000000     -0.020952     -0.163288
      0.00000      6.27606     14.68135        -0.000000     -0.179218      0.508415
      0.00000      9.56586     14.68183        -0.000000     -0.046092      0.260959
      1.73490      1.07761     16.85658        -0.000000     -0.014705      0.014164
      1.73490     15.43479     16.83733        -0.000000     -0.004601      0.008396
      0.00000      4.01660     17.00564        -0.000000     -0.016342     -0.001346
      1.73490     10.99480     16.93459         0.000000      0.029577      0.002445
      1.73490      7.79457     16.98176         0.000000      0.013324     -0.002533
      0.00000     16.23467     19.06002        -0.000000     -0.004622      0.025413
      0.00000      1.88388     19.06853        -0.000000     -0.009595     -0.007851
      1.73490     13.28482     18.92884         0.000000      0.002177      0.025956
      0.00000      6.31984     19.22861        -0.000000     -0.017234     -0.024877
      0.00000      9.60978     19.32707         0.000000      0.011248      0.010466
      0.00000      2.08154      8.15917        -0.000000     -0.001873      0.011235
      1.73490     15.34365     10.23615        -0.000000     -0.007726      0.004154
      0.00000      2.00978     12.46862         0.000000      0.076610     -0.489492
      1.73490     15.32185     14.71159        -0.000000     -0.219116     -0.259590
      0.00000      2.00327     16.89734         0.000000      0.005426      0.002288
      1.73490     15.24120     18.94183         0.000000      0.008501     -0.011995
      0.00000     16.49136      8.09428        -0.000000     -0.009655      0.004077
      1.73490      0.91882     10.23776         0.000000      0.010857      0.015216
      0.00000     16.44444     12.47817         0.000000      0.108472     -0.312898
      1.73490      0.88719     14.72114        -0.000000     -0.047148     -0.542310
      0.00000     16.41427     16.88122        -0.000000     -0.004686     -0.003079
      1.73490      0.84025     19.03335         0.000000      0.005357      0.005627
      0.00000      9.46237      7.82803         0.000000      0.019006     -0.007363
      0.00000      6.14605      7.86910         0.000000      0.026093      0.000101
      1.73490      7.81678     10.11368         0.000000      0.000369      0.007423
      1.73490     11.03359     10.16047        -0.000000     -0.006712      0.001384
      0.00000      9.49600     12.43891        -0.000000     -0.199424     -0.248767
      0.00000      6.20536     12.43961         0.000000      0.152198     -0.338881
      1.73490      7.83563     14.68187         0.000000      0.231663     -0.055351
      1.73490     11.12626     14.68258        -0.000000     -0.251801     -0.056079
      0.00000      9.51237     16.99049        -0.000000     -0.004650      0.004493
      0.00000      6.30717     16.94105         0.000000      0.009623      0.005331
      1.73490      7.87654     19.28707        -0.000000     -0.017669      0.003461
      1.73490     11.18442     19.24502        -0.000000     -0.027108     -0.001982
      0.00000     13.20787      8.12197        -0.000000     -0.009209     -0.005865
      1.73490      4.16128     10.20131         0.000000      0.009841      0.011529
      0.00000     13.23453     12.44677        -0.000000     -0.103797      0.000908
      1.73490      4.09709     14.68973         0.000000      0.249942     -0.523557
      0.00000     13.13820     16.89450        -0.000000     -0.007604     -0.002879
      1.73490      4.16104     19.00382         0.000000      0.001003      0.010461
 -----------------------------------------------------------------------------------
    total drift:                                0.000115      0.036051      0.118322
```

The whole job in r²SCAN+rVV10, with the crystal's run, took 54 minutes on a machine with 16 CPU cores. For each point the relaxation's driver returned the following. Its force is the largest on a free atom, after the crystal's are taken off.

| Point | Energy (eV) | Work added back (eV) | Largest force (eV/Å) | Surface energy (J/m²) | Expected further fall (J/m²) | Electronic cycles |
| --- | --- | --- | --- | --- | --- | --- |
| 1 | −761.9493 | 0.0015 | 0.170 | 0.9424 | 0.0019 | 22 |
| 2 | −761.9641 | 0.0020 | 0.040 | 0.9405 | 0.0002 | 10 |

At the lowest point, γ = (E_slab + W − N e_crystal)/2A = (−761.9641 + (0.0020) − 60 × (−12.81704))/(2 × 60.14) = 0.05870 eV/Å², or 0.940 J/m². PET-MAD gave 0.976. The largest force on a held atom is 0.69 eV/Å. The relaxation ends here, since a further step is expected to gain under 0.004 J/m².

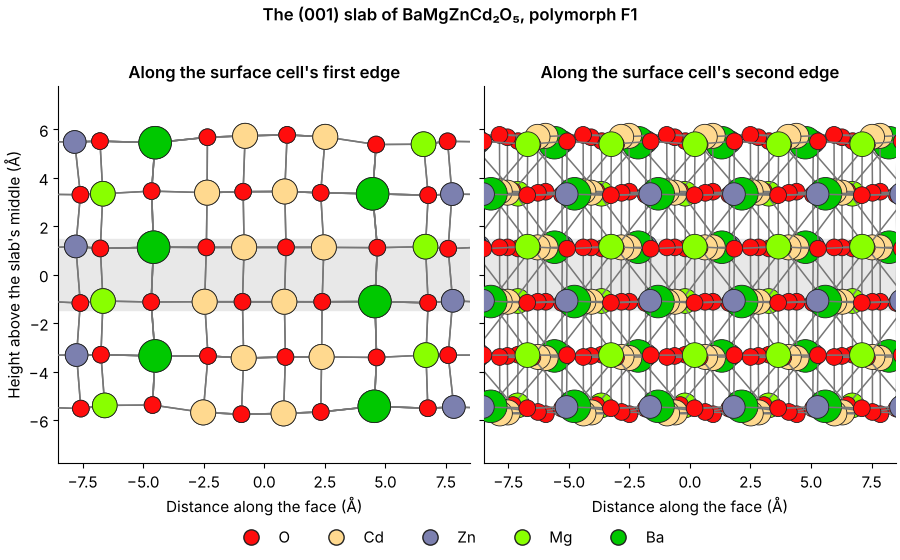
The (001) slab at its lowest point in DFT, seen edge on from two directions, with vacuum above and below. The grey band spans the atoms that were held where the crystal has them.

To test the thickness, the same cut is relaxed in PET-MAD with more repeats and a deeper skin of free atoms, in the cut's own symmetry. It returned:

| Atoms | Thickness (Å) | Energy (eV) | Crystal's energy per atom (eV) | γ (J/m²) |
| --- | --- | --- | --- | --- |
| 60 | 11.31 | −330.6086 | −5.632204 | 0.9756 |
| 80 | 15.79 | −443.2274 | −5.632204 | 0.9790 |
| 100 | 20.28 | −556.0014 | −5.632204 | 0.9616 |

Once relaxed it has O, Cd, Zn, Ba and Mg outermost. The atom that moved most is Mg 36, by 0.27 Å. The atoms are numbered in the order of VASP's output. In the table x and y lie in the face and z is the height above the slab's middle, all in Å. The move is from the atom's place in the crystal, and a positive outward move is away from the middle. Neighbours are counted out to the bonds' cutoffs.

| Atom | x | y | z | Move | Outward | Neighbours in the crystal, as cut and relaxed |
| --- | --- | --- | --- | --- | --- | --- |
| O 1 | 1.735 | 1.095 | −5.526 | 0.129 | −0.127 | 5, 4, 4 |
| O 2 | 1.735 | 15.418 | −5.512 | 0.133 | −0.132 | 6, 5, 5 |
| O 3 | 0.000 | 4.054 | −5.379 | 0.240 | −0.233 | 6, 4, 4 |
| O 4 | 1.735 | 10.999 | −5.666 | 0.086 | +0.065 | 6, 5, 5 |
| O 5 | 1.735 | 7.723 | −5.759 | 0.164 | +0.158 | 6, 5, 5 |
| O 6 | 0.000 | 16.258 | −3.320 | 0.091 | −0.091 | 5, 5, 5 |
| O 7 | 0.000 | 1.923 | −3.301 | 0.103 | −0.100 | 6, 6, 6 |
| O 8 | 1.735 | 13.304 | −3.415 | 0.055 | +0.045 | 6, 6, 6 |
| O 9 | 0.000 | 6.345 | −3.353 | 0.069 | −0.006 | 6, 6, 6 |
| O 10 | 0.000 | 9.540 | −3.396 | 0.046 | +0.039 | 6, 6, 6 |
| O 11 | 1.735 | 1.073 | −1.168 | held |  | 5, 5, 5 |
| O 12 | 1.735 | 15.432 | −1.159 | held |  | 6, 6, 6 |
| O 13 | 0.000 | 3.997 | −1.126 | held |  | 6, 6, 6 |
| O 14 | 1.735 | 11.056 | −1.115 | held |  | 6, 6, 6 |
| O 15 | 1.735 | 7.766 | −1.115 | held |  | 6, 6, 6 |
| O 16 | 0.000 | 16.258 | 1.075 | held |  | 5, 5, 5 |
| O 17 | 0.000 | 1.899 | 1.084 | held |  | 6, 6, 6 |
| O 18 | 1.735 | 13.335 | 1.117 | held |  | 6, 6, 6 |
| O 19 | 0.000 | 6.276 | 1.128 | held |  | 6, 6, 6 |
| O 20 | 0.000 | 9.566 | 1.128 | held |  | 6, 6, 6 |
| O 21 | 1.735 | 1.078 | 3.303 | 0.016 | −0.015 | 5, 5, 5 |
| O 22 | 1.735 | 15.435 | 3.284 | 0.044 | −0.044 | 6, 6, 6 |
| O 23 | 0.000 | 4.017 | 3.452 | 0.095 | +0.092 | 6, 6, 6 |
| O 24 | 1.735 | 10.995 | 3.381 | 0.062 | +0.010 | 6, 6, 6 |
| O 25 | 1.735 | 7.795 | 3.428 | 0.064 | +0.057 | 6, 6, 6 |
| O 26 | 0.000 | 16.235 | 5.506 | 0.060 | −0.055 | 5, 4, 4 |
| O 27 | 0.000 | 1.884 | 5.515 | 0.058 | −0.055 | 6, 5, 5 |
| O 28 | 1.735 | 13.285 | 5.375 | 0.233 | −0.227 | 6, 4, 4 |
| O 29 | 0.000 | 6.320 | 5.675 | 0.075 | +0.061 | 6, 5, 5 |
| O 30 | 0.000 | 9.610 | 5.774 | 0.165 | +0.159 | 6, 5, 5 |
| Mg 31 | 0.000 | 2.082 | −5.394 | 0.191 | −0.176 | 5, 4, 4 |
| Mg 32 | 1.735 | 15.344 | −3.317 | 0.024 | −0.010 | 5, 5, 5 |
| Mg 33 | 0.000 | 2.010 | −1.085 | held |  | 5, 5, 5 |
| Mg 34 | 1.735 | 15.322 | 1.158 | held |  | 5, 5, 5 |
| Mg 35 | 0.000 | 2.003 | 3.344 | 0.058 | −0.057 | 5, 5, 5 |
| Mg 36 | 1.735 | 15.241 | 5.388 | 0.268 | −0.256 | 5, 4, 4 |
| Zn 37 | 0.000 | 16.491 | −5.459 | 0.112 | −0.102 | 5, 4, 4 |
| Zn 38 | 1.735 | 0.919 | −3.316 | 0.032 | −0.003 | 5, 5, 5 |
| Zn 39 | 0.000 | 16.444 | −1.075 | held |  | 5, 5, 5 |
| Zn 40 | 1.735 | 0.887 | 1.168 | held |  | 5, 5, 5 |
| Zn 41 | 0.000 | 16.414 | 3.328 | 0.088 | −0.083 | 5, 5, 5 |
| Zn 42 | 1.735 | 0.840 | 5.480 | 0.180 | −0.174 | 5, 4, 4 |
| Cd 43 | 0.000 | 9.462 | −5.726 | 0.129 | +0.125 | 6, 5, 5 |
| Cd 44 | 0.000 | 6.146 | −5.684 | 0.103 | +0.085 | 5, 4, 4 |
| Cd 45 | 1.735 | 7.817 | −3.440 | 0.084 | +0.082 | 6, 6, 6 |
| Cd 46 | 1.735 | 11.034 | −3.393 | 0.099 | +0.036 | 5, 5, 5 |
| Cd 47 | 0.000 | 9.496 | −1.115 | held |  | 6, 6, 6 |
| Cd 48 | 0.000 | 6.205 | −1.114 | held |  | 5, 5, 5 |
| Cd 49 | 1.735 | 7.836 | 1.128 | held |  | 6, 6, 6 |
| Cd 50 | 1.735 | 11.126 | 1.129 | held |  | 5, 5, 5 |
| Cd 51 | 0.000 | 9.512 | 3.437 | 0.068 | +0.066 | 6, 6, 6 |
| Cd 52 | 0.000 | 6.307 | 3.388 | 0.103 | +0.016 | 5, 5, 5 |
| Cd 53 | 1.735 | 7.877 | 5.734 | 0.126 | +0.119 | 6, 5, 5 |
| Cd 54 | 1.735 | 11.184 | 5.691 | 0.096 | +0.077 | 5, 4, 4 |
| Ba 55 | 0.000 | 13.208 | −5.432 | 0.163 | −0.161 | 8, 6, 6 |
| Ba 56 | 1.735 | 4.161 | −3.352 | 0.064 | +0.002 | 8, 8, 8 |
| Ba 57 | 0.000 | 13.235 | −1.107 | held |  | 8, 8, 8 |
| Ba 58 | 1.735 | 4.097 | 1.136 | held |  | 8, 8, 8 |
| Ba 59 | 0.000 | 13.138 | 3.341 | 0.104 | −0.038 | 8, 8, 8 |
| Ba 60 | 1.735 | 4.161 | 5.450 | 0.183 | −0.172 | 8, 6, 6 |

These are the cut slab's bonds that have an atom within 2 Å of the outermost ones, with the same pairs of atoms after relaxing.

| Bond | Count | Mean and range as cut (Å) | Relaxed (Å) |
| --- | --- | --- | --- |
| Cd–O | 22 | 2.311 (2.21 to 2.45) | 2.330 (2.11 to 2.46) |
| Mg–O | 10 | 2.085 (1.97 to 2.32) | 2.052 (1.96 to 2.20) |
| Ba–O | 16 | 2.815 (2.79 to 2.85) | 2.741 (2.65 to 2.86) |
| Zn–O | 10 | 2.097 (1.96 to 2.34) | 2.075 (1.94 to 2.22) |

No surface stress is taken from this slab, since a held atom is under more than 0.5 eV/Å or has lost a neighbour.

#### The (010) face

The slab has 20 atoms in 1 repeat of the crystal, and as cut is 15.2 Å thick between its outermost atoms, with 15.8 Å of vacuum. Its surface cell is 3.470 by 4.486 Å at 90.0°, with an area of 15.57 Å², and its k-mesh is 7×5×1. The cut breaks 2 Ba–O bonds and 1 Cd–O bond in each surface cell. Its two sides differ, so a dipole correction is applied, and the energy is the mean of the two. The 8 atoms nearest the middle are held.

The crystal itself is calculated first, in a cell with the same surface vectors and a 7×5×2 mesh, so that errors of the mesh cancel. VASP printed:

```
  FREE ENERGIE OF THE ION-ELECTRON SYSTEM (eV)
  ---------------------------------------------------
  free  energy   TOTEN  =      -256.33889990 eV

  energy  without entropy=     -256.33889990  energy(sigma->0) =     -256.33889990

 POSITION                                       TOTAL-FORCE (eV/Angst)
 -----------------------------------------------------------------------------------
      3.46979      1.09044     12.91699        -0.000000     -0.001211      0.007067
      1.73489      3.33293     11.42729         0.000000     -0.001018     -0.004819
      3.46979      1.08996     16.20679        -0.000000     -0.001018      0.004819
      1.73489      3.33341     14.71709         0.000000     -0.001211     -0.007067
      1.73490      1.04658      3.25173        -0.000000      0.002382      0.002126
      1.73489      3.32177      1.15457         0.000000     -0.001014     -0.003870
      3.46979      1.03750      6.22470         0.000000      0.015235     -0.004916
      3.46979      3.28046      4.07776        -0.000000      0.015235      0.004916
      1.73490      1.07881      9.14788        -0.000000     -0.001014      0.003870
      1.73489      3.28954      7.05072         0.000000      0.002382     -0.002126
      1.73490      3.36316      3.14145        -0.000000     -0.004635      0.001653
      1.73489      1.12020      7.16100         0.000000     -0.004635     -0.001653
      3.46979      1.12975      4.26404         0.000000     -0.006369     -0.004048
      3.46979      3.37271      6.03842        -0.000000     -0.006369      0.004048
      1.73489      1.09119     11.35659        -0.000000     -0.001142      0.005620
      3.46979      3.33345     12.98685         0.000000     -0.000714     -0.003314
      1.73489      1.09048     14.64722        -0.000000     -0.000714      0.003314
      3.46979      3.33415     16.27749         0.000000     -0.001142     -0.005620
      3.46979      1.09834      1.05414        -0.000000     -0.001514      0.001937
      3.46979      3.34131      9.24832         0.000000     -0.001514     -0.001937
 -----------------------------------------------------------------------------------
    total drift:                                0.005792     -0.005228      0.001957
```

Its 20 atoms have −256.3389 eV, or −12.81694 eV each, and its largest force is 0.016 eV/Å. Those leftover forces are taken off the slab's, and the work that they do is added back to its energy, so that only the face moves the atoms.

The slab's point 1:

```
       N       E                     dE             d eps       ncg     rms          rms(c)
DAV:   1    -0.254594751172E+03   -0.25459E+03   -0.82555E+00  3808   0.234E+01    0.577E+00
DAV:   2    -0.254225229495E+03    0.36952E+00   -0.14503E+01  4024   0.216E+01    0.271E+00
DAV:   3    -0.254178592048E+03    0.46637E-01   -0.40187E-01  3920   0.465E+00    0.216E+00
DAV:   4    -0.254101495864E+03    0.77096E-01   -0.27805E-01  3872   0.451E+00    0.955E-01
DAV:   5    -0.254093494986E+03    0.80009E-02   -0.67813E-02  3952   0.142E+00    0.682E-01
DAV:   6    -0.254078455065E+03    0.15040E-01   -0.31441E-02  4264   0.153E+00    0.304E-01
DAV:   7    -0.254071765378E+03    0.66897E-02   -0.80151E-03  4432   0.104E+00    0.219E-01
DAV:   8    -0.254068427986E+03    0.33374E-02   -0.76566E-03  4456   0.826E-01    0.125E-01
DAV:   9    -0.254065003718E+03    0.34243E-02   -0.15951E-03  4264   0.102E+00    0.912E-02
DAV:  10    -0.254063176119E+03    0.18276E-02   -0.30614E-03  4216   0.109E+00    0.942E-02
DAV:  11    -0.254063424805E+03   -0.24869E-03   -0.29124E-03  4168   0.354E-01    0.707E-02
DAV:  12    -0.254063476651E+03   -0.51845E-04   -0.50058E-04  3616   0.157E-01    0.421E-02
DAV:  13    -0.254063742950E+03   -0.26630E-03   -0.30871E-04  3888   0.152E-01    0.482E-02
DAV:  14    -0.254064040563E+03   -0.29761E-03   -0.18984E-04  3744   0.338E-01    0.408E-02
DAV:  15    -0.254064030161E+03    0.10402E-04   -0.11678E-04  3752   0.156E-01    0.369E-02
DAV:  16    -0.254064078137E+03   -0.47976E-04   -0.57079E-05  2896   0.119E-01    0.336E-02
DAV:  17    -0.254064322247E+03   -0.24411E-03   -0.27343E-04  3688   0.104E-01    0.273E-02
DAV:  18    -0.254064410733E+03   -0.88486E-04   -0.49798E-05  3064   0.595E-02    0.176E-02
DAV:  19    -0.254064658929E+03   -0.24820E-03   -0.11071E-04  3008   0.103E-01    0.146E-02
DAV:  20    -0.254064794227E+03   -0.13530E-03   -0.78109E-05  2984   0.535E-02    0.183E-02
DAV:  21    -0.254064858296E+03   -0.64070E-04   -0.20800E-05  2392   0.718E-02    0.972E-03
DAV:  22    -0.254064905957E+03   -0.47661E-04   -0.25749E-05  2744   0.294E-02    0.623E-03
DAV:  23    -0.254064921264E+03   -0.15306E-04   -0.50025E-06  2304   0.283E-02    0.429E-03
DAV:  24    -0.254064938187E+03   -0.16924E-04   -0.35633E-06  2040   0.172E-02    0.364E-03
DAV:  25    -0.254064949575E+03   -0.11387E-04   -0.41772E-06  2184   0.295E-02    0.344E-03
DAV:  26    -0.254064962943E+03   -0.13369E-04   -0.25552E-06  2112   0.296E-02    0.278E-03
DAV:  27    -0.254064969604E+03   -0.66607E-05   -0.34319E-06  2088   0.218E-02    0.201E-03
DAV:  28    -0.254064975352E+03   -0.57480E-05   -0.17168E-06  2000   0.114E-02
   1 F= -.25406498E+03 E0= -.25406480E+03  d E =-.346895E-03

  FREE ENERGIE OF THE ION-ELECTRON SYSTEM (eV)
  ---------------------------------------------------
  free  energy   TOTEN  =      -254.06497535 eV

  energy  without entropy=     -254.06462846  energy(sigma->0) =     -254.06480190

 dipolmoment           0.000000      0.000000      0.106610 electrons x Angstroem

 POSITION                                       TOTAL-FORCE (eV/Angst)
 -----------------------------------------------------------------------------------
      1.73489      3.20177      7.97940         0.000000      0.033999      0.186994
      1.73489      1.01497     10.07529        -0.000000     -0.001055      0.013128
      3.46979      3.25329     10.92230        -0.000000      0.033924      0.019884
      3.46979      1.03750     13.07056         0.000000     -0.022482     -0.030648
      1.73489      3.28954     13.89659        -0.000000      0.003850     -0.016398
      1.73489      1.07881     15.99375         0.000000      0.000121     -0.048042
      1.73489      3.33293     18.27315         0.000000      0.004046     -0.000997
      3.46979      1.09241     19.73606         0.000000     -0.004889      0.200300
      1.73489      3.33794     21.56632        -0.000000     -0.003821      0.106862
      3.46979      1.09593     23.02905        -0.000000      0.003953      0.185004
      1.73489      3.39227      9.96000        -0.000000      0.000225     -0.080141
      1.73489      1.12020     14.00687         0.000000     -0.004606      0.042889
      3.46979      1.13548     11.11585        -0.000000     -0.016038     -0.066736
      3.46979      3.37271     12.88428        -0.000000     -0.010089     -0.029705
      1.73489      1.09119     18.20245        -0.000000      0.002562      0.012174
      3.46979      3.33501     19.82926        -0.000000      0.003761     -0.124209
      1.73489      1.09449     21.55161        -0.000000      0.006262     -0.141478
      3.46979      3.33978     23.10384        -0.000000     -0.008735     -0.208768
      3.46979      1.25382      7.92975         0.000000     -0.020804     -0.059318
      3.46979      3.34131     16.09418        -0.000000     -0.000183      0.039205
 -----------------------------------------------------------------------------------
    total drift:                                0.010896     -0.023133      0.028356
```

The slab's point 2, which is its lowest:

```
       N       E                     dE             d eps       ncg     rms          rms(c)
DAV:   1    -0.253992010834E+03   -0.25399E+03   -0.27337E+01  2952   0.274E+01    0.573E-01
DAV:   2    -0.254076526763E+03   -0.84516E-01   -0.89393E-01  3760   0.665E+00    0.415E-01
DAV:   3    -0.254078670592E+03   -0.21438E-02   -0.36649E-02  3952   0.137E+00    0.349E-01
DAV:   4    -0.254076595780E+03    0.20748E-02   -0.29573E-03  3664   0.511E-01    0.216E-01
DAV:   5    -0.254075186563E+03    0.14092E-02   -0.41498E-03  3440   0.575E-01    0.802E-02
DAV:   6    -0.254075252849E+03   -0.66286E-04   -0.18482E-03  3672   0.286E-01    0.856E-02
DAV:   7    -0.254075156748E+03    0.96100E-04   -0.24461E-04  3672   0.149E-01    0.490E-02
DAV:   8    -0.254075121168E+03    0.35580E-04   -0.95615E-05  3896   0.673E-02    0.354E-02
DAV:   9    -0.254075094919E+03    0.26249E-04   -0.44185E-05  3136   0.533E-02    0.151E-02
DAV:  10    -0.254075113964E+03   -0.19045E-04   -0.30795E-05  3120   0.381E-02    0.210E-02
DAV:  11    -0.254075133767E+03   -0.19803E-04   -0.63142E-06  2024   0.248E-02    0.143E-02
DAV:  12    -0.254075158150E+03   -0.24383E-04   -0.13930E-05  2304   0.345E-02    0.735E-03
DAV:  13    -0.254075203436E+03   -0.45286E-04   -0.15130E-05  2392   0.318E-02    0.395E-03
DAV:  14    -0.254075224506E+03   -0.21070E-04   -0.57510E-06  2248   0.186E-02    0.325E-03
DAV:  15    -0.254075272494E+03   -0.47988E-04   -0.92781E-06  2144   0.314E-02    0.332E-03
DAV:  16    -0.254075317225E+03   -0.44731E-04   -0.82128E-06  2272   0.257E-02    0.250E-03
DAV:  17    -0.254075363079E+03   -0.45853E-04   -0.10231E-05  2320   0.259E-02    0.255E-03
DAV:  18    -0.254075382040E+03   -0.18961E-04   -0.47246E-06  2304   0.171E-02    0.226E-03
DAV:  19    -0.254075388579E+03   -0.65390E-05   -0.19059E-06  2120   0.154E-02    0.191E-03
DAV:  20    -0.254075402537E+03   -0.13958E-04   -0.32540E-06  2080   0.159E-02    0.159E-03
DAV:  21    -0.254075403240E+03   -0.70378E-06   -0.12107E-06  2264   0.136E-02
   1 F= -.25407540E+03 E0= -.25407540E+03  d E =-.234461E-06

  FREE ENERGIE OF THE ION-ELECTRON SYSTEM (eV)
  ---------------------------------------------------
  free  energy   TOTEN  =      -254.07540324 eV

  energy  without entropy=     -254.07540301  energy(sigma->0) =     -254.07540312

 dipolmoment           0.000000      0.000000      0.134241 electrons x Angstroem

 POSITION                                       TOTAL-FORCE (eV/Angst)
 -----------------------------------------------------------------------------------
      1.73489      3.21723      8.00206         0.000000     -0.003723      0.003183
      1.73489      1.02332     10.07728        -0.000000      0.003877      0.016677
      3.46979      3.26287     10.92660        -0.000000      0.014340      0.012522
      3.46979      1.03750     13.07056        -0.000000     -0.008273     -0.034982
      1.73489      3.28954     13.89659         0.000000      0.004202      0.012582
      1.73489      1.07881     15.99375        -0.000000      0.000233     -0.013832
      1.73489      3.33293     18.27315         0.000000      0.004269     -0.054601
      3.46979      1.09262     19.76319         0.000000     -0.000227     -0.007635
      1.73489      3.33879     21.56114        -0.000000     -0.001012      0.003228
      3.46979      1.09688     23.04742        -0.000000     -0.000913      0.020731
      1.73489      3.40030      9.96637         0.000000     -0.003441     -0.016932
      1.73489      1.12020     14.00687         0.000000     -0.003823      0.017011
      3.46979      1.13842     11.11268         0.000000     -0.008004     -0.008872
      3.46979      3.37271     12.88428         0.000000     -0.004038     -0.006526
      1.73489      1.09119     18.20245         0.000000      0.004213      0.102342
      3.46979      3.33571     19.81837         0.000000     -0.000491     -0.006147
      1.73489      1.09572     21.55162         0.000000     -0.000148     -0.009327
      3.46979      3.33986     23.07847         0.000000     -0.000949     -0.022306
      3.46979      1.25787      7.93227         0.000000      0.004409     -0.005752
      3.46979      3.34131     16.09418         0.000000     -0.000502     -0.001362
 -----------------------------------------------------------------------------------
    total drift:                                0.010892     -0.027092      0.009424
```

The whole job in r²SCAN+rVV10, with the crystal's run, took 23 minutes on a machine with 16 CPU cores. For each point the relaxation's driver returned the following. Its force is the largest on a free atom, after the crystal's are taken off.

| Point | Energy (eV) | Work added back (eV) | Largest force (eV/Å) | Surface energy (J/m²) | Expected further fall (J/m²) | Electronic cycles |
| --- | --- | --- | --- | --- | --- | --- |
| 1 | −254.0648 | −0.0008 | 0.203 | 1.1700 | 0.0049 | 28 |
| 2 | −254.0754 | −0.0002 | 0.019 | 1.1648 | 0.0000 | 21 |

At the lowest point, γ = (E_slab + W − N e_crystal)/2A = (−254.0754 + (−0.0002) − 20 × (−12.81694))/(2 × 15.57) = 0.07270 eV/Å², or 1.165 J/m². PET-MAD gave 1.170. The largest force on a held atom is 0.10 eV/Å. The relaxation ends here, since the forces on free atoms are under 0.04 eV/Å.

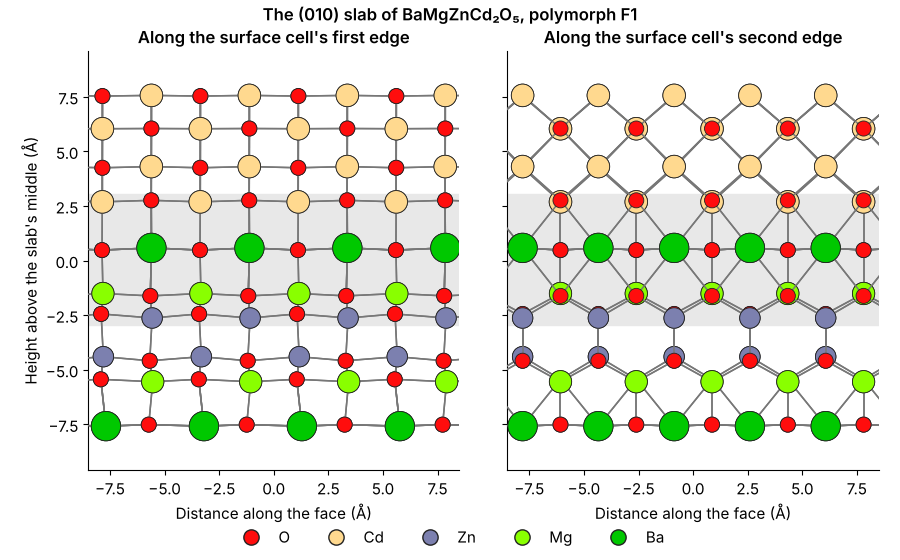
The (010) slab at its lowest point in DFT, seen edge on from two directions, with vacuum above and below. The grey band spans the atoms that were held where the crystal has them.

To test the thickness, the same cut is relaxed in PET-MAD with more repeats and a deeper skin of free atoms, in the cut's own symmetry. It returned:

| Atoms | Thickness (Å) | Energy (eV) | Crystal's energy per atom (eV) | γ (J/m²) |
| --- | --- | --- | --- | --- |
| 20 | 15.22 | −110.3547 | −5.631438 | 1.1704 |
| 40 | 32.55 | −222.9845 | −5.631438 | 1.1699 |
| 60 | 49.89 | −335.6136 | −5.631438 | 1.1697 |

To test the mesh, the first point is run again on 9×7×1, with the crystal on 9×7×2. The crystal's energy and then the slab's:

```
  FREE ENERGIE OF THE ION-ELECTRON SYSTEM (eV)
  ---------------------------------------------------
  free  energy   TOTEN  =      -256.33927014 eV

  energy  without entropy=     -256.33927014  energy(sigma->0) =     -256.33927014

  FREE ENERGIE OF THE ION-ELECTRON SYSTEM (eV)
  ---------------------------------------------------
  free  energy   TOTEN  =      -254.06507297 eV

  energy  without entropy=     -254.06478207  energy(sigma->0) =     -254.06492752
```

With −0.0008 eV of work added back, they give 1.1701 J/m² against 1.1700, a change of +0.0001.

Once relaxed it has Cd and O outermost on top and Ba and O below. The atom that moved most is Ba 19, by 0.16 Å. The atoms are numbered in the order of VASP's output. In the table x and y lie in the face and z is the height above the slab's middle, all in Å. The move is from the atom's place in the crystal, and a positive outward move is away from the middle. Neighbours are counted out to the bonds' cutoffs.

| Atom | x | y | z | Move | Outward | Neighbours in the crystal, as cut and relaxed |
| --- | --- | --- | --- | --- | --- | --- |
| O 1 | 1.735 | 3.217 | −7.510 | 0.105 | −0.002 | 6, 5, 5 |
| O 2 | 1.735 | 1.023 | −5.434 | 0.031 | +0.020 | 6, 6, 6 |
| O 3 | 0.000 | 3.263 | −4.585 | 0.018 | −0.003 | 5, 5, 5 |
| O 4 | 0.000 | 1.038 | −2.441 | held |  | 5, 5, 5 |
| O 5 | 1.735 | 3.290 | −1.615 | held |  | 6, 6, 6 |
| O 6 | 1.735 | 1.079 | 0.482 | held |  | 6, 6, 6 |
| O 7 | 1.735 | 3.333 | 2.761 | held |  | 6, 6, 6 |
| O 8 | 0.000 | 1.093 | 4.252 | 0.002 | 0.000 | 6, 6, 6 |
| O 9 | 1.735 | 3.339 | 6.049 | 0.006 | −0.002 | 6, 6, 6 |
| O 10 | 0.000 | 1.097 | 7.536 | 0.009 | −0.005 | 6, 4, 4 |
| Mg 11 | 1.735 | 3.400 | −5.545 | 0.043 | +0.021 | 5, 5, 5 |
| Mg 12 | 1.735 | 1.120 | −1.505 | held |  | 5, 5, 5 |
| Zn 13 | 0.000 | 1.138 | −4.399 | 0.009 | −0.003 | 5, 5, 5 |
| Zn 14 | 0.000 | 3.373 | −2.627 | held |  | 5, 5, 5 |
| Cd 15 | 1.735 | 1.091 | 2.691 | held |  | 5, 5, 5 |
| Cd 16 | 0.000 | 3.336 | 4.307 | 0.015 | −0.014 | 6, 6, 6 |
| Cd 17 | 1.735 | 1.096 | 6.040 | 0.059 | +0.059 | 6, 6, 6 |
| Cd 18 | 0.000 | 3.340 | 7.567 | 0.045 | −0.045 | 5, 4, 4 |
| Ba 19 | 0.000 | 1.258 | −7.579 | 0.163 | −0.032 | 8, 6, 6 |
| Ba 20 | 0.000 | 3.341 | 0.583 | held |  | 8, 8, 8 |

These are the cut slab's bonds that have an atom within 2 Å of the outermost ones, with the same pairs of atoms after relaxing.

| Bond | Count | Mean and range as cut (Å) | Relaxed (Å) |
| --- | --- | --- | --- |
| Cd–O | 12 | 2.342 (2.24 to 2.45) | 2.339 (2.24 to 2.49) |
| Mg–O | 1 | 1.987 (1.99) | 1.973 (1.97) |
| Ba–O | 6 | 2.825 (2.80 to 2.85) | 2.817 (2.62 to 3.07) |

The surface stress f is the face's pull on the crystal along it. VASP printed these stresses for the slab's lowest point and then for the crystal, where a negative one is tension. x and y are those of the coordinates above, in which the surface cell's edges are (3.470, 0.000) and (0.000, 4.486) Å.

```
  Direction    XX          YY          ZZ          XY          YZ          ZX
  in kB      -1.61697   -26.65118    -0.88072     0.00000    -0.28877     0.00000

  Direction    XX          YY          ZZ          XY          YZ          ZX
  in kB      -0.30955    -0.73073    -0.92553     0.00000     0.00000     0.00000
```

With the slab's cell of 482.9 Å³, and the 269.8 Å³ that its atoms fill in the crystal, f = −0.01 (σ_slab V_slab − σ_crystal V_crystal)/2A in N/m. So f_xx = −0.01 × (−1.617 × 482.9 − (−0.310) × 269.8)/(2 × 15.57) = 0.22 N/m, and likewise f_yy = 4.07 and f_xy = 0.00. Its principal values are 0.22 and 4.07 N/m. A positive value means that the face would shrink, and each is the mean of the slab's two sides.

At point 1, one step from the lowest, the slab's stress was:

```
  Direction    XX          YY          ZZ          XY          YZ          ZX
  in kB      -1.58520   -26.77511    -2.43601     0.00000    -0.53287     0.00000
```

That step changes a principal value by at most 0.02 N/m.

At the starting geometry the slab's stress and the crystal's on the finer mesh were:

```
  Direction    XX          YY          ZZ          XY          YZ          ZX
  in kB      -1.56295   -26.72424    -2.40123     0.00000    -0.53472     0.00000

  Direction    XX          YY          ZZ          XY          YZ          ZX
  in kB      -0.29597    -0.70316    -0.90440     0.00000     0.00000     0.00000
```

There f_xx, f_yy and f_xy are 0.22, 4.09 and 0.00 N/m on the usual mesh, and 0.22, 4.08 and 0.00 on the finer. The largest change of a principal value is 0.01 N/m.

The error bar of this face's principal stresses, in N/m, is 0.019 for the last step and 0.006 for the mesh, which combine as √(0.019² + 0.006²) = 0.020. It leaves out the thickness and the held atoms.

By Tersoff and Hamann's rule, an STM's current follows the density of the states between the Fermi level and the bias, at the tip. The tip is set to follow the density that those states have on average 2.5 Å above the outermost atom, or 8 times their largest near 5 Å if that is more. From VASP's partial densities the program returned:

| States | Window on the slab's zero (eV) | Levels in it | Density followed (e/Å³) | Lowest and highest tip (Å) | Corrugation (Å) |
| --- | --- | --- | --- | --- | --- |
| filled | 0.34 to 0.85 | 18 | 1.27e−05 | 2.22 and 2.65 | 0.43 |
| empty | 1.00 to 1.51 | 1 | 8.82e−05 | 1.65 and 2.76 | at least 1.11 |

The tip is kept between −2.0 and 5 Å. An image that rests on few levels depends on the k-mesh. A crystal with a gap would have to be doped, or be a thin film on a conductor, to be imaged.

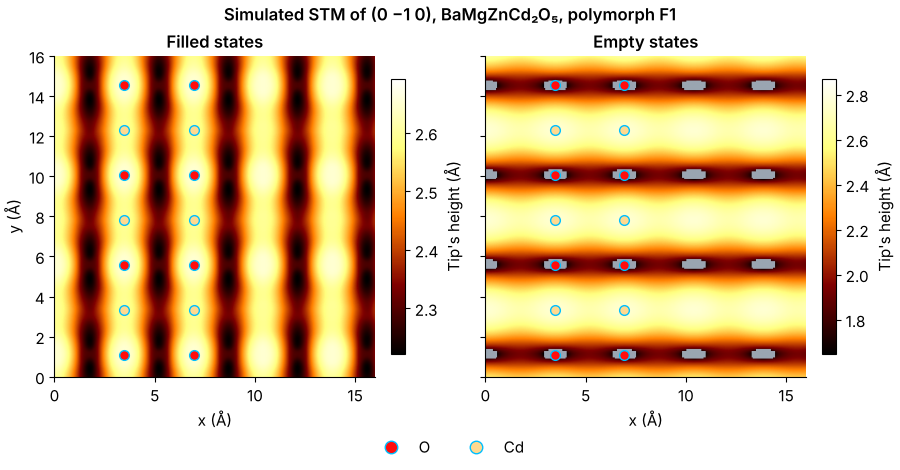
The (010) slab's upper side, which is (0 −1 0), in a simulated constant-current STM, from its filled and empty states within 0.5 eV of the gap. Heights are from the outermost atom, and the atoms within 1.2 Å of that are marked in the left half. In the grey areas the tip came within 1.5 Å of an atom, or within 0.15 Å of its lowest allowed height, before it reached that current, and gaps of under about 1 Å between such areas are grey too.

#### The (150) face

The slab has 80 atoms in 4 repeats of the crystal, and as cut is 13.0 Å thick between its outermost atoms, with 15.8 Å of vacuum. Its surface cell is 4.486 by 19.381 Å at 90.0°, with an area of 86.94 Å², and its k-mesh is 5×2×1. The cut breaks 8 Ba–O bonds, 6 Cd–O bonds, 2 Mg–O bonds and 2 Zn–O bonds in each surface cell. For speed the projectors are applied in real space, here and in the crystal's run. A symmetry turns one side into the other, so the slab has no dipole. The 34 atoms nearest the middle are held.

The crystal itself is calculated first, in a cell with the same surface vectors and a 5×2×7 mesh, so that errors of the mesh cancel. VASP printed:

```
  FREE ENERGIE OF THE ION-ELECTRON SYSTEM (eV)
  ---------------------------------------------------
  free  energy   TOTEN  =      -256.34121264 eV

  energy  without entropy=     -256.34121264  energy(sigma->0) =     -256.34121264

 POSITION                                       TOTAL-FORCE (eV/Angst)
 -----------------------------------------------------------------------------------
      1.09044      6.16803      1.92431        -0.000968      0.006350      0.003178
      3.33293      4.05938      2.80898        -0.001140     -0.004164     -0.002084
      1.08996     10.66291      0.29387        -0.001140      0.004164      0.002084
      3.33341      8.55426      1.17855        -0.000968     -0.006350     -0.003178
      1.04658     14.57664      2.25270         0.003040      0.001103      0.000552
      3.32177     12.70126      1.31407        -0.000816     -0.000261     -0.000131
      1.03750     18.01170      2.03188         0.016202     -0.005250     -0.002628
      3.28046     16.09181      1.07097         0.016202      0.005250      0.002628
      1.07881      2.02102      1.78879        -0.000816      0.000261      0.000131
      3.28954      0.14564      0.85016         0.003040     -0.001103     -0.000552
      3.36316     14.47803      2.20334        -0.004671      0.007798      0.003903
      1.12020      0.24426      0.89952        -0.004671     -0.007798     -0.003903
      1.12975     16.25839      1.15435        -0.008120     -0.002198     -0.001100
      3.37271     17.84512      1.94851        -0.008120      0.002198      0.001100
      1.09119      3.99616      2.77734        -0.001421      0.004338      0.002171
      3.33345      6.23051      1.95557        -0.001015     -0.002629     -0.001316
      1.09048      8.49178      1.14728        -0.001015      0.002629      0.001316
      3.33415     10.72613      0.32551        -0.001421     -0.004338     -0.002171
      1.09834     11.83496      2.82054        -0.001090      0.002304      0.001153
      3.34131      2.88733      0.28231        -0.001090     -0.002304     -0.001153
 -----------------------------------------------------------------------------------
    total drift:                               -0.006783      0.001989     -0.000837
```

Its 20 atoms have −256.3412 eV, or −12.81706 eV each, and its largest force is 0.017 eV/Å. Those leftover forces are taken off the slab's, and the work that they do is added back to its energy, so that only the face moves the atoms.

The slab's point 1:

```
       N       E                     dE             d eps       ncg     rms          rms(c)
DAV:   1    -0.101230111050E+04   -0.10123E+04   -0.18635E+01  8176   0.276E+01    0.763E+00
DAV:   2    -0.101206235857E+04    0.23875E+00   -0.67788E+00  8032   0.117E+01    0.581E+00
DAV:   3    -0.101171179502E+04    0.35056E+00   -0.66026E-01  8512   0.350E+00    0.414E+00
DAV:   4    -0.101129810120E+04    0.41369E+00   -0.11157E+00  8088   0.457E+00    0.224E+00
DAV:   5    -0.101126663522E+04    0.31466E-01   -0.30029E-01  8224   0.217E+00    0.136E+00
DAV:   6    -0.101119090622E+04    0.75729E-01   -0.66101E-02  8112   0.193E+00    0.654E-01
DAV:   7    -0.101114578620E+04    0.45120E-01   -0.50721E-02  8328   0.197E+00    0.401E-01
DAV:   8    -0.101112903111E+04    0.16755E-01   -0.39262E-02  8752   0.159E+00    0.292E-01
DAV:   9    -0.101112440232E+04    0.46288E-02   -0.18808E-02  8808   0.944E-01    0.229E-01
DAV:  10    -0.101112491328E+04   -0.51096E-03   -0.68914E-03  7520   0.512E-01    0.168E-01
DAV:  11    -0.101112716728E+04   -0.22540E-02   -0.47141E-03  7600   0.496E-01    0.110E-01
DAV:  12    -0.101113178913E+04   -0.46219E-02   -0.67612E-03  7688   0.351E-01    0.113E-01
DAV:  13    -0.101113485772E+04   -0.30686E-02   -0.18526E-03  7896   0.192E-01    0.742E-02
DAV:  14    -0.101113680763E+04   -0.19499E-02   -0.60465E-04  7048   0.121E-01    0.535E-02
DAV:  15    -0.101114005249E+04   -0.32449E-02   -0.91635E-04  6512   0.106E-01    0.410E-02
DAV:  16    -0.101114197935E+04   -0.19269E-02   -0.47039E-04  6688   0.113E-01    0.274E-02
DAV:  17    -0.101114385560E+04   -0.18763E-02   -0.35245E-04  5752   0.548E-02    0.223E-02
DAV:  18    -0.101114550313E+04   -0.16475E-02   -0.36056E-04  5336   0.690E-02    0.175E-02
DAV:  19    -0.101114605928E+04   -0.55615E-03   -0.14874E-04  5576   0.422E-02    0.140E-02
DAV:  20    -0.101114638409E+04   -0.32481E-03   -0.61980E-05  4536   0.400E-02    0.102E-02
DAV:  21    -0.101114651331E+04   -0.12922E-03   -0.22607E-05  4056   0.307E-02    0.650E-03
DAV:  22    -0.101114659434E+04   -0.81029E-04   -0.30646E-05  4128   0.204E-02    0.490E-03
DAV:  23    -0.101114666300E+04   -0.68666E-04   -0.16397E-05  3904   0.278E-02    0.327E-03
DAV:  24    -0.101114668518E+04   -0.22179E-04   -0.13788E-05  3864   0.198E-02
   1 F= -.10111467E+04 E0= -.10111467E+04  d E =-.180650E-13

  FREE ENERGIE OF THE ION-ELECTRON SYSTEM (eV)
  ---------------------------------------------------
  free  energy   TOTEN  =     -1011.14668518 eV

  energy  without entropy=    -1011.14668518  energy(sigma->0) =    -1011.14668518

 POSITION                                       TOTAL-FORCE (eV/Angst)
 -----------------------------------------------------------------------------------
      1.11043     10.83556      8.34363        -0.011184      0.013997      0.135995
      3.23264      0.11722      9.10697         0.020468     -0.002798     -0.266615
      3.19008     15.98243      9.23960         0.038357      0.149592     -0.017256
      3.34309      8.63993      9.37422         0.003704     -0.031222     -0.025814
      3.34141     12.79050      9.23931         0.016023      0.128174      0.089132
      1.08815      2.00042     10.17298         0.002381     -0.063701     -0.092440
      1.09546      6.37652     10.09431         0.010448     -0.082182     -0.100188
      0.99088     17.99696     10.20101        -0.026060      0.057515     -0.019860
      1.02277     14.44482     10.43581        -0.008455      0.123749      0.025359
      3.33896      4.26131     10.99056        -0.002298     -0.002741     -0.120406
      1.09333      9.21117     11.51668        -0.001169      0.015203      0.105562
      3.28954     17.97388     12.13533        -0.058157     -0.739849      0.006608
      3.28046     14.53883     12.35614        -0.034218     -0.241936     -0.280221
      3.33341      7.00128     12.46372         0.003786      0.492009     -0.222520
      3.32177     11.14828     12.59923         0.030028      0.457646     -0.416935
      1.07881      0.46804     13.07396        -0.018482     -0.460312      0.513665
      1.09044      4.61505     13.20947         0.005066      0.077259     -0.126096
      1.03750     16.45872     13.31705         0.025231     -0.521275     -0.085177
      1.04658     13.02367     13.53787         0.004790      0.235815     -0.241414
      3.33293      2.50640     14.09415        -0.000942     -0.169034      0.448877
      1.08996      7.55695     14.68189        -0.000942      0.169034     -0.448877
      3.28954     16.42091     15.23818         0.004790     -0.235815      0.241414
      3.28046     12.98585     15.45899         0.025231      0.521275      0.085177
      3.33341      5.44830     15.56657         0.005066     -0.077259      0.126096
      3.32177      9.59531     15.70209        -0.018482      0.460312     -0.513665
      1.07881     18.29629     16.17681         0.030028     -0.457646      0.416935
      1.09044      3.06207     16.31233         0.003786     -0.492009      0.222520
      1.03750     14.90574     16.41990        -0.034218      0.241936      0.280221
      1.04658     11.47069     16.64072        -0.058157      0.739849     -0.006608
      3.33629      0.85218     17.25937        -0.001169     -0.015203     -0.105562
      1.09599      5.80204     17.78548        -0.002298      0.002741      0.120406
      3.26573     14.99975     18.34024        -0.008455     -0.123749     -0.025359
      3.23384     11.44762     18.57504        -0.026060     -0.057515      0.019860
      3.33842      3.68683     18.68174         0.010448      0.082182      0.100188
      3.33111      8.06293     18.60306         0.002381      0.063701      0.092440
      1.09844     16.65407     19.53673         0.016023     -0.128174     -0.089132
      1.10013      1.42342     19.40183         0.003704      0.031222      0.025814
      0.94712     13.46214     19.53644         0.038357     -0.149592      0.017256
      0.98968      9.94613     19.66907         0.020468      0.002798      0.266615
      3.35339     18.60901     20.43241        -0.011184     -0.013997     -0.135995
      1.20227      0.38030      9.18664        -0.003915     -0.092595      0.146420
      3.42077     14.45312     10.39370        -0.000297     -0.156061     -0.038415
      1.12020     18.07250     12.18469         0.015395      1.041779      0.170125
      3.36316     12.92505     13.48850         0.004355     -0.090752      0.256132
      1.12020     16.51952     15.28754         0.004355      0.090752     -0.256132
      3.36316     11.37207     16.59136         0.015395     -1.041779     -0.170125
      1.17781     14.99145     18.38235        -0.000297      0.156061      0.038415
      3.44523      9.68305     19.58940        -0.003915      0.092595     -0.146420
      1.31936     16.24350      9.75083         0.010073     -0.089433     -0.015681
      3.42271     17.87829     10.05127        -0.003838     -0.056161      0.111092
      1.12975     14.70541     12.43952         0.036518     -0.075711      0.585729
      3.37271     16.29214     13.23367        -0.021803      0.584291     -0.208158
      1.12975     13.15243     15.54237        -0.021803     -0.584291      0.208158
      3.37271     14.73916     16.33653         0.036518      0.075711     -0.585729
      1.17975     11.56628     18.72477        -0.003838      0.056161     -0.111092
      3.56232     13.20108     19.02522         0.010073      0.089433      0.015681
      3.35476     10.65794      8.56016        -0.000849     -0.040380     -0.118360
      1.10149      8.48079      9.35027        -0.006784      0.107227     -0.010715
      3.33980      6.26165     10.16004        -0.009033      0.065567      0.102927
      1.09796      4.05321     10.68518        -0.002461      0.064740      0.108783
      3.33800      9.11598     11.68011         0.002498     -0.102349     -0.028586
      1.09048      6.93880     12.43245         0.008032     -0.467111      0.323791
      3.33345      4.67753     13.24074         0.001071     -0.137371      0.053545
      1.09119      2.44318     14.06251         0.003104      0.005366     -0.601044
      3.33415      7.62017     14.71354         0.003104     -0.005366      0.601044
      1.09048      5.38582     15.53530         0.001071      0.137371     -0.053545
      3.33345      3.12455     16.34360         0.008032      0.467111     -0.323791
      1.09503      0.94737     17.09593         0.002498      0.102349      0.028586
      3.34092      6.01014     18.09087        -0.002461     -0.064740     -0.108783
      1.09683      3.80169     18.61600        -0.009033     -0.065567     -0.102927
      3.34445      1.58256     19.42577        -0.006784     -0.107227      0.010715
      1.11180     18.78663     20.21588        -0.000849      0.040380      0.118360
      1.13497     13.39415      8.06294        -0.015165     -0.169579     -0.145012
      1.11044     11.74451     11.11905         0.007044     -0.108484     -0.095948
      3.35523      1.53157     11.36079        -0.016990      0.058707      0.222593
      1.09834     10.28198     14.10571        -0.006273     -0.891251      1.464764
      3.34131     19.16259     14.67034        -0.006273      0.891251     -1.464764
      1.11227      8.53178     17.41526        -0.016990     -0.058707     -0.222593
      3.35341     17.70006     17.65699         0.007044      0.108484      0.095948
      3.37794     16.05042     20.71310        -0.015165      0.169579      0.145012
 -----------------------------------------------------------------------------------
    total drift:                                0.001589      0.000751      0.000521
```

The slab's point 2, which is its lowest:

```
       N       E                     dE             d eps       ncg     rms          rms(c)
DAV:   1    -0.101037979664E+04   -0.10104E+04   -0.15018E+02  5872   0.345E+01    0.162E+00
DAV:   2    -0.101117568557E+04   -0.79589E+00   -0.81131E+00  7520   0.121E+01    0.883E-01
DAV:   3    -0.101121380010E+04   -0.38115E-01   -0.47582E-01  8104   0.330E+00    0.777E-01
DAV:   4    -0.101120957666E+04    0.42234E-02   -0.37846E-02  8352   0.780E-01    0.659E-01
DAV:   5    -0.101119785813E+04    0.11719E-01   -0.23560E-02  7952   0.114E+00    0.279E-01
DAV:   6    -0.101119754891E+04    0.30923E-03   -0.16694E-02  8432   0.845E-01    0.250E-01
DAV:   7    -0.101119653927E+04    0.10096E-02   -0.39408E-03  8616   0.452E-01    0.159E-01
DAV:   8    -0.101119624098E+04    0.29829E-03   -0.11308E-03  7720   0.164E-01    0.129E-01
DAV:   9    -0.101119593482E+04    0.30616E-03   -0.48667E-04  6864   0.128E-01    0.736E-02
DAV:  10    -0.101119583250E+04    0.10232E-03   -0.54955E-04  6792   0.957E-02    0.307E-02
DAV:  11    -0.101119604027E+04   -0.20776E-03   -0.30931E-04  6184   0.883E-02    0.451E-02
DAV:  12    -0.101119627289E+04   -0.23262E-03   -0.20838E-04  5744   0.692E-02    0.344E-02
DAV:  13    -0.101119642543E+04   -0.15254E-03   -0.43745E-05  4168   0.679E-02    0.255E-02
DAV:  14    -0.101119692869E+04   -0.50326E-03   -0.27051E-04  5288   0.122E-01    0.259E-02
DAV:  15    -0.101119720694E+04   -0.27825E-03   -0.14885E-04  5264   0.441E-02    0.170E-02
DAV:  16    -0.101119744775E+04   -0.24081E-03   -0.62504E-05  4336   0.384E-02    0.122E-02
DAV:  17    -0.101119783960E+04   -0.39185E-03   -0.57165E-05  3960   0.362E-02    0.871E-03
DAV:  18    -0.101119814308E+04   -0.30347E-03   -0.66006E-05  4656   0.224E-02    0.882E-03
DAV:  19    -0.101119831587E+04   -0.17280E-03   -0.13675E-05  3856   0.249E-02    0.656E-03
DAV:  20    -0.101119872816E+04   -0.41228E-03   -0.57128E-05  4120   0.282E-02    0.509E-03
DAV:  21    -0.101119896330E+04   -0.23515E-03   -0.26449E-05  4096   0.232E-02    0.552E-03
DAV:  22    -0.101119907940E+04   -0.11609E-03   -0.16634E-05  3944   0.183E-02    0.367E-03
DAV:  23    -0.101119921038E+04   -0.13098E-03   -0.22784E-05  3968   0.240E-02    0.318E-03
DAV:  24    -0.101119925010E+04   -0.39722E-04   -0.12728E-05  3936   0.190E-02    0.211E-03
DAV:  25    -0.101119928655E+04   -0.36450E-04   -0.91133E-06  3872   0.162E-02    0.142E-03
DAV:  26    -0.101119930251E+04   -0.15952E-04   -0.72112E-06  3848   0.114E-02
   1 F= -.10111993E+04 E0= -.10111993E+04  d E =-.234782E-26

  FREE ENERGIE OF THE ION-ELECTRON SYSTEM (eV)
  ---------------------------------------------------
  free  energy   TOTEN  =     -1011.19930251 eV

  energy  without entropy=    -1011.19930251  energy(sigma->0) =    -1011.19930251

 POSITION                                       TOTAL-FORCE (eV/Angst)
 -----------------------------------------------------------------------------------
      1.10616     10.81184      8.38132         0.000076      0.017079      0.009014
      3.23690      0.10085      9.07249         0.001803     -0.018314     -0.005595
      3.20052     15.99273      9.24836         0.024807      0.003999     -0.006199
      3.34206      8.63958      9.37648        -0.001219     -0.014059      0.004680
      3.34054     12.78767      9.22426        -0.003301      0.014283     -0.000819
      1.08948      1.98504     10.18116        -0.003670      0.002503      0.013187
      1.09587      6.36633     10.07413         0.000056     -0.003953     -0.006026
      0.99012     17.98918     10.20613         0.016168     -0.017358      0.003625
      1.02353     14.44000     10.42803         0.004047     -0.006512     -0.000298
      3.33839      4.25743     10.98082         0.000250     -0.001559     -0.002770
      1.09382      9.19795     11.54418        -0.001296      0.006367      0.007401
      3.28954     17.97388     12.13533        -0.062147     -0.693537      0.068102
      3.28046     14.53883     12.35614        -0.029710     -0.259411     -0.341526
      3.33341      7.00128     12.46372         0.004190      0.435551     -0.183539
      3.32177     11.14828     12.59923         0.031726      0.405312     -0.467032
      1.07881      0.46804     13.07396        -0.016455     -0.427367      0.549142
      1.09044      4.61505     13.20947         0.004326      0.083858     -0.119326
      1.03750     16.45872     13.31705         0.025023     -0.511022     -0.076921
      1.04658     13.02367     13.53787         0.005523      0.205604     -0.260809
      3.33293      2.50640     14.09415        -0.000990     -0.135308      0.438831
      1.08996      7.55695     14.68189        -0.000990      0.135308     -0.438831
      3.28954     16.42091     15.23818         0.005523     -0.205604      0.260809
      3.28046     12.98585     15.45899         0.025023      0.511022      0.076921
      3.33341      5.44830     15.56657         0.004326     -0.083858      0.119326
      3.32177      9.59531     15.70209        -0.016455      0.427367     -0.549142
      1.07881     18.29629     16.17681         0.031726     -0.405312      0.467032
      1.09044      3.06207     16.31233         0.004190     -0.435551      0.183539
      1.03750     14.90574     16.41990        -0.029710      0.259411      0.341526
      1.04658     11.47069     16.64072        -0.062147      0.693537     -0.068102
      3.33679      0.86540     17.23186        -0.001296     -0.006367     -0.007401
      1.09542      5.80592     17.79522         0.000250      0.001559      0.002770
      3.26649     15.00457     18.34801         0.004047      0.006512      0.000298
      3.23308     11.45539     18.56991         0.016168      0.017358     -0.003625
      3.33883      3.69702     18.70191         0.000056      0.003953      0.006026
      3.33244      8.07831     18.59489        -0.003670     -0.002503     -0.013187
      1.09757     16.65690     19.55179        -0.003301     -0.014283      0.000819
      1.09910      1.42377     19.39956        -0.001219      0.014059     -0.004680
      0.95756     13.45184     19.52769         0.024807     -0.003999      0.006199
      0.99394      9.96249     19.70356         0.001803      0.018314      0.005595
      3.34912     18.63273     20.39473         0.000076     -0.017079     -0.009014
      1.20613      0.36005      9.19827        -0.003176     -0.011985     -0.000335
      3.41892     14.43930     10.38482        -0.004885      0.010092      0.000517
      1.12020     18.07250     12.18469         0.017661      0.986558      0.159741
      3.36316     12.92505     13.48850         0.007832     -0.069338      0.249982
      1.12020     16.51952     15.28754         0.007832      0.069338     -0.249982
      3.36316     11.37207     16.59136         0.017661     -0.986558     -0.159741
      1.17595     15.00527     18.39123        -0.004885     -0.010092     -0.000517
      3.44909      9.70330     19.57778        -0.003176      0.011985      0.000335
      1.32119     16.23444      9.73830        -0.009473      0.001267      0.013394
      3.42249     17.88005     10.06174        -0.008711      0.016923      0.005681
      1.12975     14.70541     12.43952         0.032329     -0.095683      0.521727
      3.37271     16.29214     13.23367        -0.021524      0.569996     -0.219100
      1.12975     13.15243     15.54237        -0.021524     -0.569996      0.219100
      3.37271     14.73916     16.33653         0.032329      0.095683     -0.521727
      1.17953     11.56452     18.71431        -0.008711     -0.016923     -0.005681
      3.56416     13.21013     19.03774        -0.009473     -0.001267     -0.013394
      3.35103     10.64433      8.54296        -0.002538     -0.010670     -0.024872
      1.09970      8.48273      9.36112        -0.001714      0.014494      0.005869
      3.33900      6.26531     10.17363        -0.001186      0.008287     -0.006456
      1.09707      4.04516     10.70196        -0.001545     -0.007783      0.000956
      3.33882      9.10885     11.68367        -0.001164     -0.011441     -0.008709
      1.09048      6.93880     12.43245         0.008907     -0.495082      0.306783
      3.33345      4.67753     13.24074         0.000795     -0.146307      0.018476
      1.09119      2.44318     14.06251         0.002768     -0.013317     -0.595576
      3.33415      7.62017     14.71354         0.002768      0.013317      0.595576
      1.09048      5.38582     15.53530         0.000795      0.146307     -0.018476
      3.33345      3.12455     16.34360         0.008907      0.495082     -0.306783
      1.09586      0.95450     17.09238        -0.001164      0.011441      0.008709
      3.34003      6.01819     18.07409        -0.001545      0.007783     -0.000956
      1.09604      3.79804     18.60241        -0.001186     -0.008287      0.006456
      3.34266      1.58062     19.41493        -0.001714     -0.014494     -0.005869
      1.10807     18.80024     20.23308        -0.002538      0.010670      0.024872
      1.12395     13.35983      8.04023        -0.000694     -0.019745      0.011959
      1.11420     11.72898     11.11114        -0.002288     -0.006884     -0.004533
      3.35369      1.52984     11.38325        -0.003262     -0.008371     -0.019408
      1.09834     10.28198     14.10571        -0.007341     -0.823109      1.470981
      3.34131     19.16259     14.67034        -0.007341      0.823109     -1.470981
      1.11073      8.53351     17.39280        -0.003262      0.008371      0.019408
      3.35716     17.71559     17.66490        -0.002288      0.006884      0.004533
      3.36691     16.08474     20.73582        -0.000694      0.019745     -0.011959
 -----------------------------------------------------------------------------------
    total drift:                                0.003343      0.001176      0.000641
```

The whole job in r²SCAN+rVV10, with the crystal's run, took 145 minutes on a machine with 16 CPU cores. For each point the relaxation's driver returned the following. Its force is the largest on a free atom, after the crystal's are taken off.

| Point | Energy (eV) | Work added back (eV) | Largest force (eV/Å) | Surface energy (J/m²) | Expected further fall (J/m²) | Electronic cycles |
| --- | --- | --- | --- | --- | --- | --- |
| 1 | −1011.1467 | −0.0135 | 0.267 | 1.3088 | 0.0047 | 24 |
| 2 | −1011.1993 | −0.0132 | 0.025 | 1.3040 | 0.0001 | 26 |

At the lowest point, γ = (E_slab + W − N e_crystal)/2A = (−1011.1993 + (−0.0132) − 80 × (−12.81706))/(2 × 86.94) = 0.08139 eV/Å², or 1.304 J/m². PET-MAD gave 1.333. The largest force on a held atom is 1.69 eV/Å. The relaxation ends here, since the forces on free atoms are under 0.04 eV/Å.

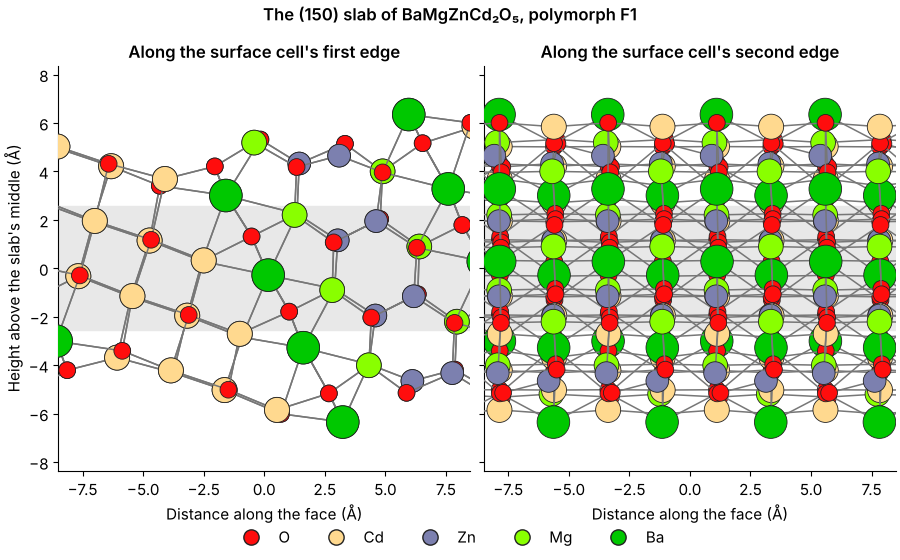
The (150) slab at its lowest point in DFT, seen edge on from two directions, with vacuum above and below. The grey band spans the atoms that were held where the crystal has them.

To test the thickness, the same cut is relaxed in PET-MAD with more repeats and a deeper skin of free atoms, in the cut's own symmetry. It returned:

| Atoms | Thickness (Å) | Energy (eV) | Crystal's energy per atom (eV) | γ (J/m²) |
| --- | --- | --- | --- | --- |
| 80 | 12.98 | −436.0540 | −5.631455 | 1.3326 |
| 100 | 16.08 | −548.9750 | −5.631455 | 1.3057 |

Once relaxed it has Ba, O and Cd outermost. The atom that moved most is Zn 56, by 0.45 Å. The atoms are numbered in the order of VASP's output. In the table x and y lie in the face and z is the height above the slab's middle, all in Å. The move is from the atom's place in the crystal, and a positive outward move is away from the middle. Neighbours are counted out to the bonds' cutoffs.

| Atom | x | y | z | Move | Outward | Neighbours in the crystal, as cut and relaxed |
| --- | --- | --- | --- | --- | --- | --- |
| O 1 | 1.106 | 10.812 | −6.007 | 0.177 | +0.095 | 6, 5, 5 |
| O 2 | 3.237 | 0.101 | −5.316 | 0.080 | −0.040 | 6, 4, 4 |
| O 3 | 3.201 | 15.993 | −5.140 | 0.127 | +0.005 | 5, 4, 3 |
| O 4 | 3.342 | 8.640 | −5.012 | 0.087 | −0.016 | 6, 5, 5 |
| O 5 | 3.341 | 12.788 | −5.164 | 0.286 | +0.272 | 6, 6, 6 |
| O 6 | 1.089 | 1.985 | −4.207 | 0.213 | −0.210 | 6, 4, 4 |
| O 7 | 1.096 | 6.366 | −4.314 | 0.201 | +0.032 | 6, 5, 5 |
| O 8 | 0.990 | 17.989 | −4.182 | 0.053 | +0.008 | 5, 5, 5 |
| O 9 | 1.024 | 14.440 | −3.960 | 0.139 | +0.007 | 6, 6, 6 |
| O 10 | 3.338 | 4.257 | −3.407 | 0.198 | +0.010 | 6, 5, 5 |
| O 11 | 1.094 | 9.198 | −2.844 | 0.095 | +0.035 | 6, 6, 6 |
| O 12 | 3.290 | 17.974 | −2.253 | held |  | 6, 6, 6 |
| O 13 | 3.280 | 14.539 | −2.032 | held |  | 5, 5, 5 |
| O 14 | 3.333 | 7.001 | −1.924 | held |  | 6, 6, 6 |
| O 15 | 3.322 | 11.148 | −1.789 | held |  | 6, 6, 6 |
| O 16 | 1.079 | 0.468 | −1.314 | held |  | 6, 6, 6 |
| O 17 | 1.090 | 4.615 | −1.179 | held |  | 6, 6, 6 |
| O 18 | 1.038 | 16.459 | −1.071 | held |  | 5, 5, 5 |
| O 19 | 1.047 | 13.024 | −0.850 | held |  | 6, 6, 6 |
| O 20 | 3.333 | 2.506 | −0.294 | held |  | 6, 6, 6 |
| O 21 | 1.090 | 7.557 | 0.294 | held |  | 6, 6, 6 |
| O 22 | 3.290 | 16.421 | 0.850 | held |  | 6, 6, 6 |
| O 23 | 3.280 | 12.986 | 1.071 | held |  | 5, 5, 5 |
| O 24 | 3.333 | 5.448 | 1.179 | held |  | 6, 6, 6 |
| O 25 | 3.322 | 9.595 | 1.314 | held |  | 6, 6, 6 |
| O 26 | 1.079 | 18.296 | 1.789 | held |  | 6, 6, 6 |
| O 27 | 1.090 | 3.062 | 1.924 | held |  | 6, 6, 6 |
| O 28 | 1.038 | 14.906 | 2.032 | held |  | 5, 5, 5 |
| O 29 | 1.047 | 11.471 | 2.253 | held |  | 6, 6, 6 |
| O 30 | 3.337 | 0.865 | 2.844 | 0.095 | +0.035 | 6, 6, 6 |
| O 31 | 1.095 | 5.806 | 3.407 | 0.198 | +0.010 | 6, 5, 5 |
| O 32 | 3.266 | 15.005 | 3.960 | 0.139 | +0.007 | 6, 6, 6 |
| O 33 | 3.233 | 11.455 | 4.182 | 0.053 | +0.008 | 5, 5, 5 |
| O 34 | 3.339 | 3.697 | 4.314 | 0.201 | +0.032 | 6, 5, 5 |
| O 35 | 3.332 | 8.078 | 4.207 | 0.213 | −0.210 | 6, 4, 4 |
| O 36 | 1.098 | 16.657 | 5.164 | 0.286 | +0.272 | 6, 6, 6 |
| O 37 | 1.099 | 1.424 | 5.012 | 0.087 | −0.016 | 6, 5, 5 |
| O 38 | 0.958 | 13.452 | 5.140 | 0.127 | +0.005 | 5, 4, 3 |
| O 39 | 0.994 | 9.962 | 5.316 | 0.080 | −0.040 | 6, 4, 4 |
| O 40 | 3.349 | 18.633 | 6.007 | 0.177 | +0.095 | 6, 5, 5 |
| Mg 41 | 1.206 | 0.360 | −5.190 | 0.185 | −0.116 | 5, 4, 4 |
| Mg 42 | 3.419 | 14.439 | −4.003 | 0.068 | +0.001 | 5, 5, 5 |
| Mg 43 | 1.120 | 18.073 | −2.203 | held |  | 5, 5, 5 |
| Mg 44 | 3.363 | 12.925 | −0.900 | held |  | 5, 5, 5 |
| Mg 45 | 1.120 | 16.520 | 0.900 | held |  | 5, 5, 5 |
| Mg 46 | 3.363 | 11.372 | 2.203 | held |  | 5, 5, 5 |
| Mg 47 | 1.176 | 15.005 | 4.003 | 0.068 | +0.001 | 5, 5, 5 |
| Mg 48 | 3.449 | 9.703 | 5.190 | 0.185 | −0.116 | 5, 4, 4 |
| Zn 49 | 1.321 | 16.234 | −4.650 | 0.446 | −0.402 | 5, 4, 3 |
| Zn 50 | 3.422 | 17.880 | −4.326 | 0.092 | +0.069 | 5, 5, 5 |
| Zn 51 | 1.130 | 14.705 | −1.949 | held |  | 5, 5, 5 |
| Zn 52 | 3.373 | 16.292 | −1.154 | held |  | 5, 5, 5 |
| Zn 53 | 1.130 | 13.152 | 1.154 | held |  | 5, 5, 5 |
| Zn 54 | 3.373 | 14.739 | 1.949 | held |  | 5, 5, 5 |
| Zn 55 | 1.180 | 11.565 | 4.326 | 0.092 | +0.069 | 5, 5, 5 |
| Zn 56 | 3.564 | 13.210 | 4.650 | 0.446 | −0.402 | 5, 4, 3 |
| Cd 57 | 3.351 | 10.644 | −5.845 | 0.091 | −0.035 | 5, 4, 4 |
| Cd 58 | 1.100 | 8.483 | −5.027 | 0.034 | −0.032 | 6, 5, 5 |
| Cd 59 | 3.339 | 6.265 | −4.214 | 0.050 | −0.036 | 6, 5, 5 |
| Cd 60 | 1.097 | 4.045 | −3.686 | 0.262 | +0.258 | 5, 5, 5 |
| Cd 61 | 3.339 | 9.109 | −2.704 | 0.097 | −0.073 | 5, 5, 5 |
| Cd 62 | 1.090 | 6.939 | −1.956 | held |  | 6, 6, 6 |
| Cd 63 | 3.333 | 4.678 | −1.147 | held |  | 6, 6, 6 |
| Cd 64 | 1.091 | 2.443 | −0.326 | held |  | 5, 5, 5 |
| Cd 65 | 3.334 | 7.620 | 0.326 | held |  | 5, 5, 5 |
| Cd 66 | 1.090 | 5.386 | 1.147 | held |  | 6, 6, 6 |
| Cd 67 | 3.333 | 3.125 | 1.956 | held |  | 6, 6, 6 |
| Cd 68 | 1.096 | 0.955 | 2.704 | 0.097 | −0.073 | 5, 5, 5 |
| Cd 69 | 3.340 | 6.018 | 3.686 | 0.262 | +0.258 | 5, 5, 5 |
| Cd 70 | 1.096 | 3.798 | 4.214 | 0.050 | −0.036 | 6, 5, 5 |
| Cd 71 | 3.343 | 1.581 | 5.027 | 0.034 | −0.032 | 6, 5, 5 |
| Cd 72 | 1.108 | 18.800 | 5.845 | 0.091 | −0.035 | 5, 4, 4 |
| Ba 73 | 1.124 | 13.360 | −6.348 | 0.145 | −0.140 | 8, 4, 4 |
| Ba 74 | 1.114 | 11.729 | −3.277 | 0.152 | −0.108 | 8, 8, 8 |
| Ba 75 | 3.354 | 1.530 | −3.005 | 0.269 | +0.184 | 8, 8, 8 |
| Ba 76 | 1.098 | 10.282 | −0.282 | held |  | 8, 8, 8 |
| Ba 77 | 3.341 | 19.163 | 0.282 | held |  | 8, 8, 8 |
| Ba 78 | 1.111 | 8.534 | 3.005 | 0.269 | +0.184 | 8, 8, 8 |
| Ba 79 | 3.357 | 17.716 | 3.277 | 0.152 | −0.108 | 8, 8, 8 |
| Ba 80 | 3.367 | 16.085 | 6.348 | 0.145 | −0.140 | 8, 4, 4 |

These are the cut slab's bonds that have an atom within 2 Å of the outermost ones, with the same pairs of atoms after relaxing.

| Bond | Count | Mean and range as cut (Å) | Relaxed (Å) |
| --- | --- | --- | --- |
| Cd–O | 22 | 2.311 (2.21 to 2.45) | 2.304 (2.17 to 2.53) |
| Mg–O | 12 | 2.069 (1.97 to 2.32) | 2.069 (1.90 to 2.47) |
| Ba–O | 16 | 2.815 (2.79 to 2.85) | 2.778 (2.57 to 3.13) |
| Zn–O | 12 | 2.075 (1.96 to 2.34) | 2.062 (1.85 to 2.66) |

No surface stress is taken from this slab, since a held atom is under more than 0.5 eV/Å or has lost a neighbour.

By Tersoff and Hamann's rule, an STM's current follows the density of the states between the Fermi level and the bias, at the tip. The tip is set to follow the density that those states have on average 2.5 Å above the outermost atom, or 8 times their largest near 5 Å if that is more. From VASP's partial densities the program returned:

| States | Window on the slab's zero (eV) | Levels in it | Density followed (e/Å³) | Lowest and highest tip (Å) | Corrugation (Å) |
| --- | --- | --- | --- | --- | --- |
| filled | −0.36 to 0.15 | 52 | 6.90e−05 | −0.56 and 2.54 | at least 3.10 |

The tip is kept between −2.0 and 5 Å. An image that rests on few levels depends on the k-mesh. A crystal with a gap would have to be doped, or be a thin film on a conductor, to be imaged.

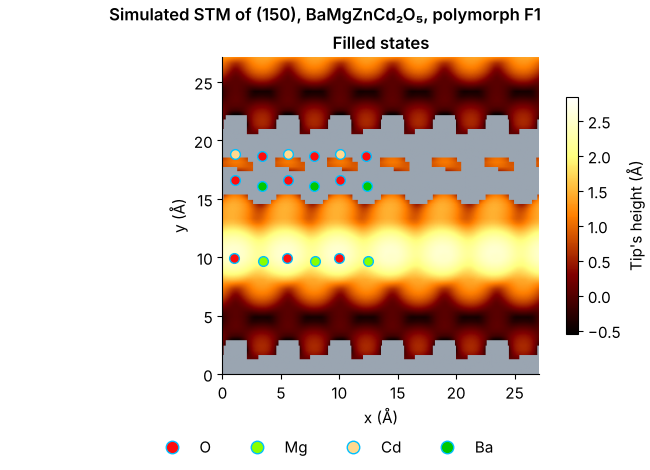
The (150) slab's upper side in a simulated constant-current STM, from its filled states within 0.5 eV of the gap. Heights are from the outermost atom, and the atoms within 1.2 Å of that are marked in the left half. In the grey areas the tip came within 1.5 Å of an atom, or within 0.15 Å of its lowest allowed height, before it reached that current, and gaps of under about 1 Å between such areas are grey too.

### What the slabs give

| Face | DFT (J/m²) | PET-MAD (J/m²) | Ratio | 2γ in DFT (meV/Å²) |
| --- | --- | --- | --- | --- |
| (001) | 0.940 | 0.976 | 0.96 | 117.4 |
| (010) | 1.165 | 1.170 | 1.00 | 145.4 |
| (150) | 1.304 | 1.333 | 0.98 | 162.8 |

The errors of (001) in J/m² are 0.000 for further relaxation, 0.014 for the thickness and 0.000 for the mesh, which combine as √(0.000² + 0.014² + 0.000²) = 0.014. The errors of (010) in J/m² are 0.000 for further relaxation, 0.001 for the thickness and 0.000 for the mesh, which combine as √(0.000² + 0.001² + 0.000²) = 0.001 (rounded up to 0.01). The errors of (150) in J/m² are 0.000 for further relaxation, 0.027 for the thickness and 0.000 for the mesh, which combine as √(0.000² + 0.027² + 0.000²) = 0.027. The mesh's was found on (010), and is taken for every face. The error bars cover further relaxation, the thickness and the mesh. They don't cover the functional's own error.

The least work that parts the crystal along (001) is that of making two faces, 2γ = 1.881 J/m². A real crack takes more.

### Other orderings of this polymorph

Each of these is ranked in the same way, and the faces below are calculated in DFT. Its indices refer to its own conventional cell, so they needn't name the same plane.

#### F1-18

It stands for 22% of the weight, and its P1 cell has a = 5.650, b = 5.650 and c = 17.531 Å, α = 93.5°, β = 93.4° and γ = 104.6°. In PET-MAD its faces have (1 −1 0) 0.980, (001) 1.135, (1 0 −2) 1.268, (0 1 −2) 1.317, (0 1 −1) 1.337, (101) 1.398, (100) 1.400, (011) 1.426, (1 0 −1) 1.476 and (010) 1.683 J/m².

##### The (1 −1 0) face of F1-18

The slab has 120 atoms in 3 repeats of the crystal, and as cut is 11.4 Å thick between its outermost atoms, with 15.8 Å of vacuum. Its surface cell is 6.910 by 17.531 Å at 95.7°, with an area of 120.54 Å², and its k-mesh is 4×2×1. The cut breaks 4 Zn–O bonds, 4 Mg–O bonds, 8 Ba–O bonds and 8 Cd–O bonds in each surface cell. For speed the projectors are applied in real space, here and in the crystal's run. Its two sides differ, so a dipole correction is applied, and the energy is the mean of the two. The 40 atoms nearest the middle are held.

The crystal itself is calculated first, in a cell with the same surface vectors and a 4×2×5 mesh, so that errors of the mesh cancel. VASP printed:

```
  FREE ENERGIE OF THE ION-ELECTRON SYSTEM (eV)
  ---------------------------------------------------
  free  energy   TOTEN  =      -512.63546118 eV

  energy  without entropy=     -512.63546118  energy(sigma->0) =     -512.63546118

 POSITION                                       TOTAL-FORCE (eV/Angst)
 -----------------------------------------------------------------------------------
      1.74874      7.82991      1.13153        -0.000020     -0.000425     -0.000277
      0.00580      6.32413      3.34797         0.002052      0.004217      0.001160
      1.73386     11.13620      1.14166        -0.000092     -0.003156     -0.000204
     -0.00763      9.62617      3.35921         0.002065      0.001569      0.000712
      1.73424     15.53292      1.04188        -0.001239     -0.000317      0.002818
      1.73234     13.41857      3.35688         0.000808      0.000545      0.001083
      1.71280      1.05607      1.10489         0.000581      0.000622      0.000994
      0.03078     16.38127      3.35771        -0.002231      0.000589     -0.000097
      0.01053      4.03253      1.13505        -0.001390     -0.000051     -0.000606
      0.00885      1.89129      3.42842        -0.001287     -0.003074      0.001181
      5.17578      7.83135      1.12485         0.001734     -0.001065      0.000392
      3.46302      6.31697      3.37963        -0.000740      0.004215     -0.000029
     -1.72362     11.14005      1.11302         0.003076     -0.003469      0.001574
     -3.43687      9.62357      3.36647        -0.000033      0.002028     -0.000582
     -1.72043     15.50989      1.21449         0.000300      0.002348     -0.000859
     -1.72271     13.40519      3.36932         0.000152      0.004720      0.001173
      5.21509      1.05616      1.10482        -0.000673      0.001497      0.002184
     -3.47222     16.38138      3.35737         0.001641      0.001441     -0.000658
      3.46541      4.05065      1.10756        -0.001197     -0.004713      0.001438
      3.46363      1.92390      3.24738        -0.000649     -0.006098     -0.000139
      1.75891      0.90302      3.38063         0.001461      0.002707      0.001158
     -1.72104     15.41011      3.36802        -0.000782     -0.000030     -0.002806
     -1.74136      0.90300      3.38060        -0.003092      0.002157     -0.000041
      3.46400      2.04040      1.12598        -0.000548      0.001824     -0.000770
      1.73429     15.38574      3.34795         0.000249     -0.001807      0.003192
     -0.00596     16.53066      1.13403         0.009590      0.004353     -0.003722
      0.00917      2.06459      1.19033        -0.000169     -0.004413     -0.007538
      3.47472     16.53062      1.13312        -0.009075      0.001232      0.000236
      0.00802      6.27193      1.13089        -0.001661      0.002233      0.000366
      1.73437      7.89290      3.36323         0.000716     -0.000024      0.000005
      0.00535      9.57179      1.12795         0.000198     -0.001201     -0.000423
      1.73274     11.18930      3.36194         0.001140     -0.003385     -0.000189
      3.46312      6.25283      1.12793        -0.001061      0.003348     -0.000705
     -1.72120      7.89486      3.36357         0.000919     -0.000099      0.000031
      3.46074      9.56945      1.12743        -0.000020     -0.000270     -0.000717
     -1.72240     11.20799      3.36279        -0.000061     -0.003612      0.000325
      0.00441     13.34078      1.12572         0.001373     -0.006712      0.000395
      1.74186      4.13171      3.37104        -0.002235      0.004178     -0.000193
      3.46072     13.34062      1.12568         0.000759     -0.006669      0.000249
     -1.72316      4.13183      3.37095        -0.000559      0.004765     -0.000114
 -----------------------------------------------------------------------------------
    total drift:                               -0.012410     -0.017489     -0.025649
```

Its 40 atoms have −512.6355 eV, or −12.81589 eV each, and its largest force is 0.011 eV/Å. Those leftover forces are taken off the slab's, and the work that they do is added back to its energy, so that only the face moves the atoms.

The slab's point 1:

```
       N       E                     dE             d eps       ncg     rms          rms(c)
DAV:   1    -0.152416665809E+04   -0.15242E+04   -0.27369E+01 11505   0.196E+01    0.797E+00
DAV:   2    -0.152388604045E+04    0.28062E+00   -0.14900E+00 12510   0.820E+00    0.536E+00
DAV:   3    -0.152369231438E+04    0.19373E+00   -0.12246E+00 12075   0.760E+00    0.236E+00
DAV:   4    -0.152369908921E+04   -0.67748E-02   -0.14321E-01 12435   0.101E+00    0.175E+00
DAV:   5    -0.152367356606E+04    0.25523E-01   -0.69784E-02 12705   0.204E+00    0.838E-01
DAV:   6    -0.152367202967E+04    0.15364E-02   -0.30524E-02 12615   0.854E-01    0.340E-01
DAV:   7    -0.152367069737E+04    0.13323E-02   -0.91829E-03 12450   0.670E-01    0.201E-01
DAV:   8    -0.152367038811E+04    0.30926E-03   -0.32890E-03 12435   0.308E-01    0.735E-02
DAV:   9    -0.152367035517E+04    0.32937E-04   -0.31596E-04  9525   0.775E-02
   1 F= -.15236704E+04 E0= -.15236704E+04  d E =-.920396E-15

  FREE ENERGIE OF THE ION-ELECTRON SYSTEM (eV)
  ---------------------------------------------------
  free  energy   TOTEN  =     -1523.67035517 eV

  energy  without entropy=    -1523.67035517  energy(sigma->0) =    -1523.67035517

 dipolmoment           0.000000      0.000000     -0.039769 electrons x Angstroem

 POSITION                                       TOTAL-FORCE (eV/Angst)
 -----------------------------------------------------------------------------------
      3.46261      1.94824      8.06249         0.000171     -0.121427     -0.054875
      0.00544      6.39980      7.92971         0.006145     -0.022228      0.025553
      1.73672     13.36241      8.22534        -0.004121      0.054345     -0.058142
      3.44761     16.33300      8.12995        -0.018440     -0.000322     -0.129231
      0.02154     16.33281      8.12918         0.015528      0.001137     -0.127012
      0.00169      9.67706      7.84986         0.003083      0.097396     -0.068512
      3.46394      9.66282      7.85530        -0.002333      0.093197     -0.068165
      5.18936     13.34689      8.22374        -0.000920      0.092181     -0.104417
      3.46184      6.38854      7.95831         0.006713     -0.030189      0.012930
      0.00775      1.90614      8.15119         0.000052     -0.100747     -0.018798
      5.18928     15.50305     10.26688        -0.002392     -0.016802     -0.046121
      1.75172      1.05048     10.30993         0.006617     -0.045466     -0.060423
      5.17497      1.05018     10.31015        -0.000837     -0.048440     -0.060211
      0.01133      4.09126     10.17415        -0.000091     -0.110156     -0.038445
      1.73088     11.07305     10.22733         0.003627      0.105816     -0.024508
      1.72220      7.86244     10.19940         0.005588      0.025340      0.012996
      5.20183      7.86352     10.20446        -0.000921      0.024187      0.011790
      3.46607      4.08645     10.19982         0.002141     -0.101100     -0.046093
      5.18637     11.06794     10.25803         0.004047      0.110019     -0.037877
      1.73388     15.48996     10.39339         0.003491     -0.008016     -0.078643
      0.00865      1.92513     12.37030        -0.001303      0.213138      0.116474
      3.46056      6.32536     12.47089         0.006104     -0.102404     -0.236705
      5.18710     13.41980     12.47980         0.003351     -0.153080      0.473240
     -0.01746     16.38261     12.48029         0.065568      0.088933      0.325632
      3.48554     16.38250     12.48063        -0.066429      0.087621      0.322484
      3.44713      9.62739     12.48213         0.007359     -0.027696     -0.086930
      0.01789      9.62480     12.48939        -0.007513     -0.031384     -0.088253
      1.73206     13.40642     12.49224         0.000477     -0.083027      0.456690
      0.00805      6.31820     12.50255        -0.005312     -0.117121     -0.287859
      3.46361      1.89252     12.55134        -0.001028      0.180223     -0.007227
      1.73403     15.53537     14.63510         0.000365     -0.153939      0.228080
      5.21488      1.05861     14.69804        -0.097371     -0.134480     -0.115896
      1.71259      1.05853     14.69811         0.101024     -0.131900     -0.115617
      3.46520      4.05311     14.70078         0.001228      0.017135     -0.297481
      5.18591     11.14250     14.70624         0.007466      0.167815      0.443420
      5.17557      7.83381     14.71807         0.017819      0.038168      0.190084
      1.74853      7.83236     14.72475        -0.014734      0.035858      0.190355
      0.01032      4.03499     14.72827        -0.002470      0.121671     -0.363515
      1.73365     11.13866     14.73488        -0.004803      0.154579      0.397193
      5.18910     15.51234     14.80771        -0.001534     -0.170118      0.193449
      3.46437      1.92387     16.79201        -0.002094      0.002569      0.050898
      0.00885      6.39182     16.94983        -0.002040     -0.090075      0.064928
      1.72907     13.39198     17.04026         0.002808      0.074668      0.067250
      3.44030     16.38473     16.90906        -0.005216      0.006806      0.062588
      0.02758     16.38525     16.90875         0.006718      0.005735      0.064156
     -0.00759      9.60503     17.00599        -0.000561     -0.024547      0.025812
      3.47035      9.60595     17.01155        -0.003813     -0.025494      0.024759
      5.18487     13.38857     17.05984         0.001925      0.085821      0.053512
      3.46461      6.38654     16.97920        -0.001719     -0.085595      0.051572
      0.00935      1.90502     16.91103        -0.004192      0.003356      0.091388
      5.19015     15.56431     19.10776        -0.005736      0.033033     -0.007166
      1.74875      1.10435     19.01663         0.020627      0.082251      0.028573
      5.18056      1.10474     19.01632        -0.024432      0.086758      0.031686
      0.01145      4.09026     18.95595        -0.001196     -0.022213      0.119877
      1.72485     11.08270     19.25687         0.003316      0.021080     -0.032967
      1.73832      7.78769     19.35175        -0.001981     -0.076888      0.052970
      5.20227      7.77175     19.35671        -0.002852     -0.076507      0.049709
      3.46291      4.08037     18.95240         0.009391      0.008743      0.078126
      5.18190     11.07089     19.28332         0.000719      0.016911     -0.036853
      1.73586     15.53085     19.22568        -0.007719      0.036323     -0.028256
      5.18898     15.31511      8.19518         0.004143      0.009544      0.094072
      5.16625      0.85298      8.22336        -0.006319      0.110378      0.087491
      1.75870      0.85312      8.22307         0.009411      0.103372      0.085043
      0.00874      2.03064     10.28722        -0.001095      0.053895     -0.007209
      1.73373     15.41134     12.49094         0.001879     -0.159483     -0.076571
      1.71341      0.90423     12.50352         0.043302     -0.063430     -0.026723
      5.21367      0.90425     12.50355        -0.044123     -0.063804     -0.026249
      3.46379      2.04285     14.71920         0.000094      0.205305     -0.169147
      5.18872     15.43447     16.94927         0.000318     -0.046455      0.015782
      5.17785      0.93106     16.88086        -0.006526     -0.026553      0.008461
      1.75031      0.93134     16.88112         0.010319     -0.024599      0.011230
      0.00955      2.12668     18.97043         0.008162     -0.077307     -0.060303
      1.73466     15.30386      8.15926        -0.008210      0.032736      0.107988
      0.01878     16.48449     10.30023        -0.012206      0.028982      0.051502
      3.44948     16.48387     10.30064         0.013085      0.030047      0.053212
      3.46394      2.06037     10.30200        -0.007535      0.037185      0.054762
      5.18905     15.38697     12.47087        -0.006833     -0.186488     -0.158797
      3.47451     16.53308     14.72634        -0.009501     -0.001391     -0.282864
     -0.00617     16.53311     14.72725         0.007830      0.000553     -0.284338
      0.00896      2.06705     14.78355        -0.004164      0.244500     -0.076944
      1.73377     15.39979     16.93035        -0.009451     -0.023896      0.004624
      0.03603     16.60876     19.08324        -0.000743     -0.112225     -0.063348
      3.43341     16.61011     19.08408         0.013572     -0.117522     -0.066963
      3.46461      2.14325     18.98037        -0.012011     -0.080313     -0.080164
      1.72972     11.25423      7.91848         0.001315     -0.098289      0.009950
      5.18711     11.26308      7.92516         0.003643     -0.134682      0.016964
      1.73190      7.94702      7.88554        -0.006445     -0.095763     -0.004803
      5.19287      7.94978      7.88598        -0.002476     -0.095758     -0.006505
      0.00573      9.59668     10.17285         0.004783     -0.077143      0.025041
      0.00844      6.35484     10.22032        -0.002315      0.078984     -0.015683
      3.45741      9.59804     10.17311         0.000659     -0.075000      0.022967
      3.46306      6.37570     10.22334        -0.003227      0.081624     -0.017913
      5.18750     11.19053     12.48486        -0.002161     -0.163719     -0.224432
      1.73236     11.20922     12.48571         0.003633     -0.186347     -0.215121
      5.18913      7.89413     12.48615        -0.003901      0.206276     -0.174141
      1.73356      7.89609     12.48649         0.006113      0.206410     -0.161161
      3.46053      9.57190     14.72065        -0.003363     -0.214959      0.091219
      3.46292      6.25529     14.72115        -0.002528      0.218563      0.080369
      0.00514      9.57424     14.72117         0.000807     -0.213698      0.104598
      0.00781      6.27439     14.72410         0.003021      0.208438      0.091728
      1.73100     11.09737     16.98685         0.000638     -0.087128     -0.002830
      5.18531     11.11977     16.98876         0.000587     -0.077297     -0.006939
      1.73679      7.87204     17.03213         0.004268      0.070485     -0.038831
      5.18779      7.87424     17.03209         0.001876      0.071465     -0.041288
     -0.00027      9.51710     19.32179        -0.003147      0.075834     -0.007738
      0.00504      6.18526     19.27460         0.004426      0.120921     -0.028753
      3.46013      9.52271     19.32252        -0.000436      0.075661     -0.008161
      3.46416      6.20104     19.28155        -0.000301      0.069690     -0.026644
      5.19262      4.19714      8.18183        -0.011899      0.035537      0.024579
      1.74273      4.19606      8.18291         0.002121      0.036820      0.023659
      0.01104     13.27522     10.24238        -0.016545     -0.070913      0.127882
      3.45800     13.27415     10.24266         0.011135     -0.066519      0.127973
      1.73160      4.13306     12.49387         0.041158      0.189500      0.186249
      5.19662      4.13294     12.49396        -0.042422      0.189607      0.186404
      3.46051     13.34308     14.71890        -0.004116     -0.186956     -0.322850
      0.00420     13.34323     14.71894         0.008142     -0.186300     -0.322414
      5.18975      4.20705     16.94606        -0.022745      0.050551     -0.132252
      1.73986      4.20739     16.94636         0.018797      0.050872     -0.133815
      0.00256     13.27852     19.05026         0.003253      0.031531     -0.008115
      3.45218     13.28314     19.04781         0.006889      0.027220     -0.005716
 -----------------------------------------------------------------------------------
    total drift:                               -0.032082     -0.035526      0.042331
```

The slab's point 2, which is its lowest:

```
       N       E                     dE             d eps       ncg     rms          rms(c)
DAV:   1    -0.152336186986E+04   -0.15234E+04   -0.61719E+01  8655   0.188E+01    0.785E-01
DAV:   2    -0.152369129831E+04   -0.32943E+00   -0.32710E+00 11535   0.649E+00    0.617E-01
DAV:   3    -0.152370370682E+04   -0.12409E-01   -0.15294E-01 11790   0.138E+00    0.537E-01
DAV:   4    -0.152370124880E+04    0.24580E-02   -0.12035E-02 11895   0.396E-01    0.454E-01
DAV:   5    -0.152369410940E+04    0.71394E-02   -0.15149E-02 11625   0.988E-01    0.177E-01
DAV:   6    -0.152369459467E+04   -0.48527E-03   -0.91584E-03 11370   0.300E-01    0.181E-01
DAV:   7    -0.152369425072E+04    0.34395E-03   -0.59937E-04 11175   0.160E-01    0.144E-01
DAV:   8    -0.152369387131E+04    0.37941E-03   -0.73397E-04 11340   0.147E-01    0.832E-02
DAV:   9    -0.152369376937E+04    0.10195E-03   -0.24297E-04  9090   0.107E-01    0.557E-02
DAV:  10    -0.152369388006E+04   -0.11070E-03   -0.31043E-04  9315   0.105E-01    0.287E-02
DAV:  11    -0.152369404870E+04   -0.16864E-03   -0.19252E-04  8100   0.899E-02    0.336E-02
DAV:  12    -0.152369425618E+04   -0.20748E-03   -0.29642E-04  8850   0.604E-02    0.340E-02
DAV:  13    -0.152369433819E+04   -0.82010E-04   -0.57798E-05  6645   0.422E-02    0.229E-02
DAV:  14    -0.152369458766E+04   -0.24947E-03   -0.66204E-05  5910   0.767E-02    0.112E-02
DAV:  15    -0.152369474463E+04   -0.15697E-03   -0.15100E-04  7395   0.399E-02    0.110E-02
DAV:  16    -0.152369483696E+04   -0.92335E-04   -0.22854E-05  5880   0.276E-02    0.756E-03
DAV:  17    -0.152369495472E+04   -0.11775E-03   -0.21056E-05  5895   0.247E-02    0.566E-03
DAV:  18    -0.152369509995E+04   -0.14523E-03   -0.30016E-05  6000   0.214E-02    0.553E-03
DAV:  19    -0.152369519037E+04   -0.90424E-04   -0.24435E-05  6105   0.181E-02    0.458E-03
DAV:  20    -0.152369527440E+04   -0.84025E-04   -0.19995E-05  5805   0.230E-02    0.369E-03
DAV:  21    -0.152369533738E+04   -0.62982E-04   -0.43813E-05  6510   0.149E-02    0.373E-03
DAV:  22    -0.152369535876E+04   -0.21382E-04   -0.11017E-05  5955   0.167E-02
   1 F= -.15236954E+04 E0= -.15236954E+04  d E =-.181913E-27

  FREE ENERGIE OF THE ION-ELECTRON SYSTEM (eV)
  ---------------------------------------------------
  free  energy   TOTEN  =     -1523.69535876 eV

  energy  without entropy=    -1523.69535876  energy(sigma->0) =    -1523.69535876

 dipolmoment           0.000000      0.000000     -0.065658 electrons x Angstroem

 POSITION                                       TOTAL-FORCE (eV/Angst)
 -----------------------------------------------------------------------------------
      3.46347      1.93875      8.05244         0.000540     -0.013024      0.017955
      0.00747      6.39262      7.93738         0.003130      0.004183      0.018170
      1.73321     13.36345      8.22646        -0.000034     -0.001873     -0.000642
      3.44662     16.33605      8.11731        -0.002893     -0.006087      0.003479
      0.02053     16.33657      8.11623         0.001812     -0.008952      0.004817
      0.00133      9.68158      7.83660         0.002117      0.016103      0.007867
      3.46157      9.66475      7.84256        -0.002548      0.015704      0.004115
      5.18691     13.34855      8.20553        -0.000928     -0.001832      0.003458
      3.46443      6.37797      7.96448        -0.001029      0.003891      0.014925
      0.00861      1.89540      8.15428        -0.001334     -0.006561      0.012996
      5.18901     15.49979     10.26421        -0.000720     -0.009938      0.000479
      1.75360      1.04615     10.30850         0.000333     -0.004736     -0.000296
      5.17393      1.04600     10.30901         0.000166     -0.004876      0.000316
      0.01176      4.08155     10.17149        -0.003984     -0.003085      0.007575
      1.73175     11.08267     10.22711         0.003538     -0.001391      0.000048
      1.72306      7.87073     10.19893         0.002483      0.002780      0.005842
      5.20195      7.87265     10.20381        -0.000595      0.003274      0.007506
      3.46673      4.07507     10.19799        -0.002186      0.002860      0.003440
      5.18788     11.07942     10.25458         0.000581      0.001440     -0.000930
      1.73377     15.48997     10.38782         0.000015     -0.004248     -0.002532
      0.00865      1.92513     12.37030         0.000450      0.218198      0.117096
      3.46056      6.32536     12.47089         0.006538     -0.099381     -0.268619
      5.18710     13.41980     12.47980         0.002011     -0.165989      0.509182
     -0.01746     16.38261     12.48029         0.066831      0.081728      0.336658
      3.48554     16.38250     12.48063        -0.068917      0.079962      0.333900
      3.44713      9.62739     12.48213         0.013287     -0.029000     -0.096041
      0.01789      9.62480     12.48939        -0.011680     -0.033196     -0.096835
      1.73206     13.40642     12.49224        -0.000403     -0.086971      0.481783
      0.00805      6.31820     12.50255        -0.005681     -0.113179     -0.317892
      3.46361      1.89252     12.55134        -0.001457      0.185402     -0.002283
      1.73403     15.53537     14.63510        -0.000771     -0.158180      0.236005
      5.21488      1.05861     14.69804        -0.095638     -0.134334     -0.116743
      1.71259      1.05853     14.69811         0.097791     -0.131877     -0.116712
      3.46520      4.05311     14.70078         0.001353      0.023444     -0.320276
      5.18591     11.14250     14.70624         0.007346      0.162578      0.465610
      5.17557      7.83381     14.71807         0.019698      0.036767      0.187640
      1.74853      7.83236     14.72475        -0.018055      0.034514      0.188902
      0.01032      4.03499     14.72827        -0.000690      0.129665     -0.385279
      1.73365     11.13866     14.73488        -0.006078      0.148927      0.419505
      5.18910     15.51234     14.80771        -0.001443     -0.173459      0.198807
      3.46388      1.92395     16.79368        -0.001158      0.005804      0.000594
      0.00810      6.38116     16.95397         0.001981     -0.000366      0.003006
      1.73071     13.39826     17.04701         0.003091     -0.005846     -0.000469
      3.44007     16.38446     16.91396         0.000124      0.004015     -0.006291
      0.02737     16.38535     16.91374        -0.001161      0.002711     -0.005823
     -0.00853      9.59496     17.00801         0.003038     -0.003892     -0.001344
      3.46960      9.59635     17.01345         0.000040     -0.001547     -0.003366
      5.18646     13.39603     17.06382         0.000937      0.000258     -0.002008
      3.46389      6.37758     16.98094        -0.000352     -0.000271      0.001391
      0.00891      1.90572     16.91753        -0.000650      0.009265     -0.001591
      5.18975     15.56718     19.10429        -0.001551      0.000963     -0.004158
      1.74996      1.10605     19.01794         0.001378      0.009580      0.000020
      5.17792      1.10665     19.01816        -0.002920      0.009309     -0.001493
      0.01328      4.09284     18.97587        -0.001770      0.006679      0.008893
      1.72476     11.09110     19.24749         0.001621     -0.004273     -0.008964
      1.73758      7.78697     19.35969         0.002874     -0.011740     -0.003748
      5.19968      7.77182     19.36412        -0.001156     -0.010385     -0.002157
      3.46624      4.08304     18.95870        -0.000046      0.007481      0.001839
      5.18161     11.07983     19.27215         0.000566     -0.005386     -0.013751
      1.73480     15.53288     19.21933        -0.000732      0.001372     -0.010852
      5.18853     15.31700      8.19608        -0.003069      0.012032     -0.009611
      5.16396      0.85574      8.22807         0.000628      0.002291     -0.008766
      1.76287      0.85594      8.22701        -0.002699      0.004509     -0.007664
      0.00910      2.02813     10.28495        -0.000797      0.003743     -0.004494
      1.73373     15.41134     12.49094         0.000306     -0.155157     -0.114502
      1.71341      0.90423     12.50352         0.024405     -0.083680     -0.027585
      5.21367      0.90425     12.50355        -0.024627     -0.082672     -0.027836
      3.46379      2.04285     14.71920         0.000553      0.191848     -0.132494
      5.18871     15.43275     16.94954        -0.001018      0.002501     -0.001520
      5.17776      0.93153     16.88710        -0.001869     -0.002919     -0.001616
      1.74990      0.93201     16.88680         0.001927     -0.001209     -0.000504
      0.00966      2.12547     18.97085        -0.000371     -0.010133      0.005475
      1.73277     15.30915      8.17272         0.003577      0.013912     -0.002111
      0.01673     16.48333     10.29845        -0.005196     -0.003438     -0.000702
      3.45107     16.48275     10.29940         0.009152     -0.000362     -0.004761
      3.46358      2.05774     10.31858         0.000433      0.000920     -0.019926
      5.18905     15.38697     12.47087        -0.006986     -0.176034     -0.176679
      3.47451     16.53308     14.72634        -0.003923      0.012345     -0.275989
     -0.00617     16.53311     14.72725         0.001637      0.013999     -0.279689
      0.00896      2.06705     14.78355        -0.005374      0.228281     -0.044930
      1.73301     15.39929     16.92722         0.000788     -0.000574      0.002882
      0.03715     16.60439     19.07303        -0.008465      0.002303      0.003878
      3.43346     16.60476     19.07354         0.008772      0.004661     -0.000435
      3.46298      2.14170     18.97236        -0.002115     -0.017630     -0.011514
      1.73033     11.25283      7.91278         0.000697     -0.010678      0.002291
      5.18893     11.25723      7.91647         0.001854     -0.010509      0.002171
      1.73204      7.93336      7.88128        -0.001072     -0.011092     -0.005904
      5.19268      7.93517      7.88147         0.002476     -0.010316     -0.003756
      0.00746      9.59529     10.16762        -0.001062     -0.003499     -0.001419
      0.00818      6.36040     10.22082        -0.000201     -0.000091     -0.003639
      3.45855      9.59775     10.16776        -0.000412     -0.004187     -0.001667
      3.46311      6.38296     10.22378        -0.001054     -0.001642     -0.004320
      5.18750     11.19053     12.48486        -0.002814     -0.174165     -0.249626
      1.73236     11.20922     12.48571         0.004238     -0.191066     -0.233771
      5.18913      7.89413     12.48615        -0.002836      0.222310     -0.165641
      1.73356      7.89609     12.48649         0.005773      0.222027     -0.152851
      3.46053      9.57190     14.72065        -0.003550     -0.226880      0.087469
      3.46292      6.25529     14.72115        -0.001952      0.223984      0.103673
      0.00514      9.57424     14.72117         0.000555     -0.226014      0.099965
      0.00781      6.27439     14.72410         0.002617      0.211072      0.127162
      1.73051     11.08891     16.98534         0.002037      0.002204      0.001673
      5.18522     11.11372     16.98646        -0.000428     -0.000068      0.001372
      1.73661      7.87324     17.03425         0.000374      0.003729     -0.000092
      5.18761      7.87551     17.03391         0.000604      0.003436     -0.000264
     -0.00184      9.53105     19.32342        -0.000659      0.008441      0.001697
      0.00803      6.19436     19.27971        -0.000964      0.009115     -0.004109
      3.45928      9.53533     19.32401         0.000922      0.007716      0.002101
      3.46560      6.20531     19.28478        -0.001345      0.008322     -0.002010
      5.18897      4.18580      8.18817         0.000295      0.007176     -0.008350
      1.74250      4.18640      8.18883        -0.001322      0.003675     -0.007865
      0.00602     13.26573     10.24837         0.008298     -0.004895      0.009806
      3.45921     13.26593     10.24743        -0.006665     -0.005867      0.010738
      1.73160      4.13306     12.49387         0.028831      0.181196      0.182454
      5.19662      4.13294     12.49396        -0.030043      0.180384      0.182584
      3.46051     13.34308     14.71890        -0.004267     -0.176070     -0.314813
      0.00420     13.34323     14.71894         0.008208     -0.175848     -0.315233
      5.18977      4.21281     16.94176         0.004862      0.006026     -0.012538
      1.74109      4.21339     16.94132        -0.007297      0.004547     -0.011574
      0.00545     13.29425     19.04615         0.000309     -0.003696      0.006528
      3.45497     13.29558     19.04470         0.002211     -0.001298      0.006132
 -----------------------------------------------------------------------------------
    total drift:                               -0.024725     -0.030427      0.025389
```

The whole job in r²SCAN+rVV10, with the crystal's run, took 82 minutes on a machine with 60 CPU cores. For each point the relaxation's driver returned the following. Its force is the largest on a free atom, after the crystal's are taken off.

| Point | Energy (eV) | Work added back (eV) | Largest force (eV/Å) | Surface energy (J/m²) | Expected further fall (J/m²) | Electronic cycles |
| --- | --- | --- | --- | --- | --- | --- |
| 1 | −1523.6704 | 0.0068 | 0.144 | 0.9465 | 0.0017 | 9 |
| 2 | −1523.6954 | 0.0067 | 0.019 | 0.9449 | 0.0000 | 22 |

At the lowest point, γ = (E_slab + W − N e_crystal)/2A = (−1523.6954 + (0.0067) − 120 × (−12.81589))/(2 × 120.54) = 0.05897 eV/Å², or 0.945 J/m². PET-MAD gave 0.980. The largest force on a held atom is 0.54 eV/Å. The relaxation ends here, since the forces on free atoms are under 0.04 eV/Å.

To test the thickness, the same cut is relaxed in PET-MAD with more repeats and a deeper skin of free atoms, in the cut's own symmetry. It returned:

| Atoms | Thickness (Å) | Energy (eV) | Crystal's energy per atom (eV) | γ (J/m²) |
| --- | --- | --- | --- | --- |
| 120 | 11.38 | −660.9889 | −5.631179 | 0.9804 |
| 160 | 15.85 | −886.2149 | −5.631179 | 0.9818 |

Once relaxed it has O, Cd, Zn, Ba and Mg outermost. The atom that moved most is Zn 84, by 0.29 Å. The atoms are numbered in the order of VASP's output. In the table x and y lie in the face and z is the height above the slab's middle, all in Å. The move is from the atom's place in the crystal, and a positive outward move is away from the middle. Neighbours are counted out to the bonds' cutoffs.

| Atom | x | y | z | Move | Outward | Neighbours in the crystal, as cut and relaxed |
| --- | --- | --- | --- | --- | --- | --- |
| O 1 | 3.463 | 1.939 | −5.537 | 0.153 | −0.152 | 6, 5, 5 |
| O 2 | 0.007 | 6.393 | −5.652 | 0.093 | +0.063 | 6, 5, 5 |
| O 3 | 1.733 | 13.363 | −5.363 | 0.224 | −0.217 | 6, 4, 4 |
| O 4 | 3.447 | 16.336 | −5.472 | 0.117 | −0.107 | 5, 4, 4 |
| O 5 | 0.021 | 16.337 | −5.473 | 0.115 | −0.106 | 5, 4, 4 |
| O 6 | 0.001 | 9.682 | −5.752 | 0.184 | +0.175 | 6, 5, 5 |
| O 7 | 3.462 | 9.665 | −5.746 | 0.182 | +0.177 | 6, 5, 5 |
| O 8 | 5.187 | 13.349 | −5.383 | 0.192 | −0.184 | 6, 4, 4 |
| O 9 | 3.464 | 6.378 | −5.625 | 0.091 | +0.068 | 6, 5, 5 |
| O 10 | 0.009 | 1.895 | −5.435 | 0.073 | −0.073 | 6, 5, 5 |
| O 11 | 5.189 | 15.500 | −3.325 | 0.105 | −0.099 | 6, 6, 6 |
| O 12 | 1.754 | 1.046 | −3.281 | 0.082 | −0.081 | 5, 5, 5 |
| O 13 | 5.174 | 1.046 | −3.280 | 0.082 | −0.081 | 5, 5, 5 |
| O 14 | 0.012 | 4.082 | −3.418 | 0.066 | +0.059 | 6, 6, 6 |
| O 15 | 1.732 | 11.083 | −3.362 | 0.059 | +0.009 | 6, 6, 6 |
| O 16 | 1.723 | 7.871 | −3.390 | 0.062 | +0.049 | 6, 6, 6 |
| O 17 | 5.202 | 7.873 | −3.385 | 0.066 | +0.051 | 6, 6, 6 |
| O 18 | 3.467 | 4.075 | −3.391 | 0.073 | +0.060 | 6, 6, 6 |
| O 19 | 5.188 | 11.079 | −3.334 | 0.059 | +0.010 | 6, 6, 6 |
| O 20 | 1.734 | 15.490 | −3.201 | 0.055 | −0.050 | 6, 6, 6 |
| O 21 | 0.009 | 1.925 | −1.219 | held |  | 6, 6, 6 |
| O 22 | 3.461 | 6.325 | −1.118 | held |  | 6, 6, 6 |
| O 23 | 5.187 | 13.420 | −1.109 | held |  | 6, 6, 6 |
| O 24 | −0.017 | 16.383 | −1.109 | held |  | 5, 5, 5 |
| O 25 | 3.486 | 16.383 | −1.108 | held |  | 5, 5, 5 |
| O 26 | 3.447 | 9.627 | −1.107 | held |  | 6, 6, 6 |
| O 27 | 0.018 | 9.625 | −1.100 | held |  | 6, 6, 6 |
| O 28 | 1.732 | 13.406 | −1.097 | held |  | 6, 6, 6 |
| O 29 | 0.008 | 6.318 | −1.086 | held |  | 6, 6, 6 |
| O 30 | 3.464 | 1.893 | −1.038 | held |  | 6, 6, 6 |
| O 31 | 1.734 | 15.535 | 1.046 | held |  | 6, 6, 6 |
| O 32 | 5.215 | 1.059 | 1.109 | held |  | 5, 5, 5 |
| O 33 | 1.713 | 1.059 | 1.109 | held |  | 5, 5, 5 |
| O 34 | 3.465 | 4.053 | 1.112 | held |  | 6, 6, 6 |
| O 35 | 5.186 | 11.143 | 1.117 | held |  | 6, 6, 6 |
| O 36 | 5.176 | 7.834 | 1.129 | held |  | 6, 6, 6 |
| O 37 | 1.749 | 7.832 | 1.136 | held |  | 6, 6, 6 |
| O 38 | 0.010 | 4.035 | 1.139 | held |  | 6, 6, 6 |
| O 39 | 1.734 | 11.139 | 1.146 | held |  | 6, 6, 6 |
| O 40 | 5.189 | 15.512 | 1.219 | held |  | 6, 6, 6 |
| O 41 | 3.464 | 1.924 | 3.205 | 0.047 | −0.047 | 6, 6, 6 |
| O 42 | 0.008 | 6.381 | 3.365 | 0.056 | +0.013 | 6, 6, 6 |
| O 43 | 1.731 | 13.398 | 3.458 | 0.100 | +0.097 | 6, 6, 6 |
| O 44 | 3.440 | 16.384 | 3.325 | 0.037 | −0.037 | 5, 5, 5 |
| O 45 | 0.027 | 16.385 | 3.325 | 0.037 | −0.037 | 5, 5, 5 |
| O 46 | −0.009 | 9.595 | 3.419 | 0.065 | +0.056 | 6, 6, 6 |
| O 47 | 3.470 | 9.596 | 3.424 | 0.061 | +0.054 | 6, 6, 6 |
| O 48 | 5.186 | 13.396 | 3.475 | 0.102 | +0.101 | 6, 6, 6 |
| O 49 | 3.464 | 6.378 | 3.392 | 0.059 | +0.008 | 6, 6, 6 |
| O 50 | 0.009 | 1.906 | 3.329 | 0.105 | −0.104 | 6, 6, 6 |
| O 51 | 5.190 | 15.567 | 5.515 | 0.031 | −0.001 | 6, 5, 5 |
| O 52 | 1.750 | 1.106 | 5.429 | 0.158 | −0.150 | 5, 4, 4 |
| O 53 | 5.178 | 1.107 | 5.429 | 0.158 | −0.150 | 5, 4, 4 |
| O 54 | 0.013 | 4.093 | 5.387 | 0.199 | −0.195 | 6, 4, 4 |
| O 55 | 1.725 | 11.091 | 5.658 | 0.089 | +0.071 | 6, 5, 5 |
| O 56 | 1.738 | 7.787 | 5.771 | 0.179 | +0.171 | 6, 5, 5 |
| O 57 | 5.200 | 7.772 | 5.775 | 0.180 | +0.169 | 6, 5, 5 |
| O 58 | 3.466 | 4.083 | 5.370 | 0.244 | −0.240 | 6, 4, 4 |
| O 59 | 5.182 | 11.080 | 5.683 | 0.090 | +0.067 | 6, 5, 5 |
| O 60 | 1.735 | 15.533 | 5.630 | 0.062 | −0.059 | 6, 5, 5 |
| Mg 61 | 5.189 | 15.317 | −5.393 | 0.199 | −0.175 | 5, 4, 4 |
| Mg 62 | 5.164 | 0.856 | −5.361 | 0.201 | −0.195 | 5, 4, 4 |
| Mg 63 | 1.763 | 0.856 | −5.362 | 0.199 | −0.194 | 5, 4, 4 |
| Mg 64 | 0.009 | 2.028 | −3.304 | 0.038 | −0.036 | 5, 5, 5 |
| Mg 65 | 1.734 | 15.411 | −1.098 | held |  | 5, 5, 5 |
| Mg 66 | 1.713 | 0.904 | −1.085 | held |  | 5, 5, 5 |
| Mg 67 | 5.214 | 0.904 | −1.085 | held |  | 5, 5, 5 |
| Mg 68 | 3.464 | 2.043 | 1.130 | held |  | 5, 5, 5 |
| Mg 69 | 5.189 | 15.433 | 3.361 | 0.023 | −0.012 | 5, 5, 5 |
| Mg 70 | 5.178 | 0.932 | 3.298 | 0.091 | −0.087 | 5, 5, 5 |
| Mg 71 | 1.750 | 0.932 | 3.298 | 0.091 | −0.087 | 5, 5, 5 |
| Mg 72 | 0.010 | 2.125 | 5.382 | 0.233 | −0.219 | 5, 4, 4 |
| Zn 73 | 1.733 | 15.309 | −5.416 | 0.188 | −0.172 | 5, 4, 4 |
| Zn 74 | 0.017 | 16.483 | −3.291 | 0.065 | −0.042 | 5, 5, 5 |
| Zn 75 | 3.451 | 16.483 | −3.290 | 0.065 | −0.042 | 5, 5, 5 |
| Zn 76 | 3.464 | 2.058 | −3.270 | 0.010 | −0.005 | 5, 5, 5 |
| Zn 77 | 5.189 | 15.387 | −1.118 | held |  | 5, 5, 5 |
| Zn 78 | 3.475 | 16.533 | 1.137 | held |  | 5, 5, 5 |
| Zn 79 | −0.006 | 16.533 | 1.138 | held |  | 5, 5, 5 |
| Zn 80 | 0.009 | 2.067 | 1.195 | held |  | 5, 5, 5 |
| Zn 81 | 1.733 | 15.399 | 3.338 | 0.018 | −0.014 | 5, 5, 5 |
| Zn 82 | 0.037 | 16.604 | 5.484 | 0.143 | −0.124 | 5, 4, 4 |
| Zn 83 | 3.433 | 16.605 | 5.485 | 0.143 | −0.124 | 5, 4, 4 |
| Zn 84 | 3.463 | 2.142 | 5.383 | 0.291 | −0.281 | 5, 4, 4 |
| Cd 85 | 1.730 | 11.253 | −5.676 | 0.120 | +0.102 | 5, 4, 4 |
| Cd 86 | 5.189 | 11.257 | −5.673 | 0.111 | +0.099 | 5, 4, 4 |
| Cd 87 | 1.732 | 7.933 | −5.708 | 0.141 | +0.135 | 6, 5, 5 |
| Cd 88 | 5.193 | 7.935 | −5.708 | 0.141 | +0.135 | 6, 5, 5 |
| Cd 89 | 0.007 | 9.595 | −3.421 | 0.086 | +0.083 | 6, 6, 6 |
| Cd 90 | 0.008 | 6.360 | −3.368 | 0.110 | +0.030 | 5, 5, 5 |
| Cd 91 | 3.459 | 9.598 | −3.421 | 0.087 | +0.083 | 6, 6, 6 |
| Cd 92 | 3.463 | 6.383 | −3.365 | 0.114 | +0.030 | 5, 5, 5 |
| Cd 93 | 5.188 | 11.191 | −1.104 | held |  | 5, 5, 5 |
| Cd 94 | 1.732 | 11.209 | −1.103 | held |  | 5, 5, 5 |
| Cd 95 | 5.189 | 7.894 | −1.103 | held |  | 6, 6, 6 |
| Cd 96 | 1.734 | 7.896 | −1.103 | held |  | 6, 6, 6 |
| Cd 97 | 3.461 | 9.572 | 1.132 | held |  | 6, 6, 6 |
| Cd 98 | 3.463 | 6.255 | 1.132 | held |  | 5, 5, 5 |
| Cd 99 | 0.005 | 9.574 | 1.132 | held |  | 6, 6, 6 |
| Cd 100 | 0.008 | 6.274 | 1.135 | held |  | 5, 5, 5 |
| Cd 101 | 1.731 | 11.089 | 3.396 | 0.107 | +0.030 | 5, 5, 5 |
| Cd 102 | 5.185 | 11.114 | 3.397 | 0.101 | +0.030 | 5, 5, 5 |
| Cd 103 | 1.737 | 7.873 | 3.445 | 0.081 | +0.078 | 6, 6, 6 |
| Cd 104 | 5.188 | 7.876 | 3.445 | 0.080 | +0.077 | 6, 6, 6 |
| Cd 105 | −0.002 | 9.531 | 5.734 | 0.139 | +0.132 | 6, 5, 5 |
| Cd 106 | 0.008 | 6.194 | 5.691 | 0.108 | +0.088 | 5, 4, 4 |
| Cd 107 | 3.459 | 9.535 | 5.735 | 0.138 | +0.133 | 6, 5, 5 |
| Cd 108 | 3.466 | 6.205 | 5.696 | 0.115 | +0.090 | 5, 4, 4 |
| Ba 109 | 5.189 | 4.186 | −5.401 | 0.173 | −0.165 | 8, 6, 6 |
| Ba 110 | 1.742 | 4.186 | −5.400 | 0.174 | −0.165 | 8, 6, 6 |
| Ba 111 | 0.006 | 13.266 | −3.341 | 0.076 | 0.000 | 8, 8, 8 |
| Ba 112 | 3.459 | 13.266 | −3.342 | 0.076 | +0.001 | 8, 8, 8 |
| Ba 113 | 1.732 | 4.133 | −1.095 | held |  | 8, 8, 8 |
| Ba 114 | 5.197 | 4.133 | −1.095 | held |  | 8, 8, 8 |
| Ba 115 | 3.461 | 13.343 | 1.130 | held |  | 8, 8, 8 |
| Ba 116 | 0.004 | 13.343 | 1.130 | held |  | 8, 8, 8 |
| Ba 117 | 5.190 | 4.213 | 3.353 | 0.082 | −0.022 | 8, 8, 8 |
| Ba 118 | 1.741 | 4.213 | 3.352 | 0.082 | −0.023 | 8, 8, 8 |
| Ba 119 | 0.005 | 13.294 | 5.457 | 0.152 | −0.143 | 8, 6, 6 |
| Ba 120 | 3.455 | 13.296 | 5.456 | 0.153 | −0.145 | 8, 6, 6 |

These are the cut slab's bonds that have an atom within 2 Å of the outermost ones, with the same pairs of atoms after relaxing.

| Bond | Count | Mean and range as cut (Å) | Relaxed (Å) |
| --- | --- | --- | --- |
| Cd–O | 44 | 2.309 (2.20 to 2.46) | 2.329 (2.11 to 2.48) |
| Mg–O | 20 | 2.071 (1.97 to 2.20) | 2.048 (1.97 to 2.16) |
| Ba–O | 32 | 2.808 (2.77 to 2.83) | 2.741 (2.63 to 2.87) |
| Zn–O | 20 | 2.116 (1.97 to 2.42) | 2.079 (1.94 to 2.30) |

Over the orderings F1-1 and F1-18, which stand for 100% of the weight at 300 K, the lowest face in DFT averages 0.94 J/m², with a spread of 0.00. The weighted mean is (0.780 × 0.940 + 0.220 × 0.945)/1.000 = 0.941 J/m².

### Result

Of the 3 faces calculated in r²SCAN+rVV10, the lowest is (001) at 0.94 ± 0.01 J/m², with O, Cd, Zn, Ba and Mg outermost. Its cut breaks 2 Zn–O bonds, 2 Mg–O bonds, 4 Ba–O bonds and 4 Cd–O bonds in each surface cell. Making two such faces takes 2γ = 1.88 J/m², or 117 meV/Å². Next come (010) at 1.16 ± 0.01 and (150) at 1.30 ± 0.03 J/m². PET-MAD gives 0.98, 1.17 and 1.33 for these. The error bars cover further relaxation, the thickness and the mesh. They don't cover the functional's own error. In PET-MAD the 12 faces run from 0.98 to 2.30 J/m².

By PET-MAD's energies the equilibrium crystal has the most area on (001) (39% of its area), (150) (29%) and (010) (24%), with a mean of 1.16 J/m².

### Limits

The faces are clean, in vacuum and at 0 K, and have the crystal's own composition. A rearrangement that one shake missed, a reconstruction in a larger cell, another termination or adsorbed molecules could lower them. The two sides of (001) differ, so its energy is their mean. The two sides of (010) differ, so its energy is their mean. In PET-MAD an atom moves over 2 Å on (110) and (041), which may be a reaction. DFT didn't check that, and the ranking depends on it.

Further known sources of error: the slab's atoms that were held still.

## Adsorption of small molecules on BaMgZnCd₂O₅, polymorph F1

### Set-up

The slabs are cut from F1-1, the ordering of polymorph F1 that stands for the most weight at 300 K, 78%. Its indices are those of the surface energies.

The adsorption energy is E = E_both − E_slab − E_molecule, which is negative where the molecule binds. It bears on how the crystal takes to air, and on its use as a sensor or a catalyst.

The face is (0 −1 0), on its best cut. It is the upper side of the (010) slab, whose other side differs and isn't searched. It is in a slab of 80 atoms whose surface cell is 6.94 by 8.97 Å at 90.0°, with one molecule in it. The sites are searched in PET-MAD, an open machine-learned potential trained on r²SCAN, with the D3 dispersion correction added. In each try the molecule is turned at random, lowered at a random place until it touches, and relaxed together with 24 of the slab's atoms. Those over 4 Å under the top are held. Water is also started split, as OH and H. A molecule counts as split if its own bonds have changed. After each try the molecule is taken away and the face relaxed again. If that lies over 0.05 eV under the clean face, the molecule has also set off a change of the face, and E_slab is the changed face's energy. A try doesn't count if it gains over 6 eV, if it only swaps an H with the slab, or if the molecule or a piece of it ends over 4.5 Å from the slab.

### The search

PET-MAD returned −441.3868 eV for the clean slab, and the following for the molecules alone.

| Molecule | Energy (eV) | Bonds (Å) |
| --- | --- | --- |
| H₂O | −15.3019 | O–H 0.96, O–H 0.96 |
| CO₂ | −24.7570 | C–O 1.16, C–O 1.16 |
| CO | −16.0395 | O–C 1.13 |
| NH₃ | −20.7768 | N–H 1.01, N–H 1.01, N–H 1.01 |

#### H₂O

The contacts are the shortest distance from each of the molecule's elements to the slab, and name the molecule's atom first. The height is its mean above the face's outermost atom.

| Started | Ended | Energy (eV) | E_slab (eV) | Adsorption energy (eV) | Its bonds (Å) | Closest contacts (Å) | Height (Å) | Face's largest move (Å) | Counts |
| --- | --- | --- | --- | --- | --- | --- | --- | --- | --- |
| whole | split | −458.5864 | −441.3868 | −1.898 | O–H 0.96 | H–O 0.97, O–Cd 2.18 | 1.33 | 0.35 | yes |
| split | split | −458.5862 | −441.3868 | −1.897 | O–H 0.96 | H–O 0.97, O–Cd 2.18 | 1.32 | 0.37 | yes |
| split | split | −458.5862 | −441.3868 | −1.897 | O–H 0.96 | H–O 0.97, O–Cd 2.17 | 1.32 | 0.37 | yes |
| whole | split | −458.5857 | −441.3868 | −1.897 | O–H 0.96 | H–O 0.97, O–Cd 2.18 | 1.34 | 0.36 | yes |
| whole | split | −458.5844 | −441.3868 | −1.896 | O–H 0.96 | H–O 0.97, O–Cd 2.18 | 1.35 | 0.32 | yes |
| whole | split | −458.5812 | −441.3868 | −1.892 | O–H 0.96 | H–O 0.97, O–Cd 2.18 | 1.34 | 0.39 | yes |
| whole | split | −458.5805 | −441.3868 | −1.892 | O–H 0.96 | H–O 0.97, O–Cd 2.18 | 1.33 | 0.37 | yes |
| split | split | −458.5801 | −441.3868 | −1.891 | O–H 0.96 | H–O 0.97, O–Cd 2.18 | 1.33 | 0.37 | yes |
| whole | split | −458.5799 | −441.3868 | −1.891 | O–H 0.96 | H–O 0.97, O–Cd 2.18 | 1.32 | 0.37 | yes |
| whole | split | −458.5797 | −441.3868 | −1.891 | O–H 0.96 | H–O 0.97, O–Cd 2.18 | 1.32 | 0.35 | yes |
| whole | split | −458.5797 | −441.3868 | −1.891 | O–H 0.96 | H–O 0.97, O–Cd 2.17 | 1.34 | 0.36 | yes |
| split | split | −458.5795 | −441.3868 | −1.891 | O–H 0.96 | H–O 0.97, O–Cd 2.17 | 1.33 | 0.37 | yes |
| whole | split | −458.5792 | −441.3868 | −1.890 | O–H 0.96 | H–O 0.97, O–Cd 2.18 | 1.34 | 0.36 | yes |
| split | split | −458.5782 | −441.3868 | −1.889 | O–H 0.96 | H–O 0.97, O–Cd 2.17 | 1.32 | 0.35 | yes |
| whole | split | −458.5781 | −441.3868 | −1.889 | O–H 0.96 | H–O 0.97, O–Cd 2.18 | 1.31 | 0.38 | yes |
| whole | split | −458.5780 | −441.3868 | −1.889 | O–H 0.96 | H–O 0.97, O–Cd 2.18 | 1.32 | 0.37 | yes |
| split | split | −458.5778 | −441.3868 | −1.889 | O–H 0.96 | H–O 0.97, O–Cd 2.18 | 1.32 | 0.38 | yes |
| whole | split | −458.5770 | −441.3868 | −1.888 | O–H 0.96 | H–O 0.97, O–Cd 2.18 | 1.34 | 0.39 | yes |
| whole | split | −458.5763 | −441.3868 | −1.888 | O–H 0.96 | H–O 0.97, O–Cd 2.18 | 1.32 | 0.35 | yes |
| split | split | −458.4287 | −441.3868 | −1.740 | O–H 0.96 | H–O 0.96, O–Cd 2.16 | 1.01 | 0.51 | yes |
| split | split | −458.4034 | −441.3868 | −1.715 | O–H 0.96 | H–O 0.97, O–Cd 2.16 | 1.31 | 0.38 | yes |
| split | split | −458.3924 | −441.3868 | −1.704 | O–H 0.96 | H–O 0.97, O–Cd 2.16 | 1.27 | 0.45 | yes |
| split | split | −458.3880 | −441.3868 | −1.699 | O–H 0.97 | H–O 0.96, O–Cd 2.17 | 1.12 | 0.37 | yes |
| whole | split | −457.9640 | −441.3868 | −1.275 | O–H 0.96 | H–O 1.01, O–Cd 2.09 | 1.65 | 0.30 | yes |
| split | split | −454.6394 | −441.3868 | 2.049 | O–H 0.96 | H–Cd 1.84, O–Cd 2.15 | 1.11 | 0.49 | yes |
| split | split | −454.6381 | −441.3868 | 2.051 | O–H 0.96 | H–Cd 1.84, O–Cd 2.15 | 1.16 | 0.52 | yes |
| split | split | −454.6316 | −441.3868 | 2.057 | O–H 0.96 | H–Cd 1.85, O–Cd 2.15 | 1.14 | 0.49 | yes |
| split | split | −454.3533 | −441.3868 | 2.336 | O–H 1.05 | O–O 1.48, H–O 1.57 | 0.86 | 0.56 | yes |

#### CO₂

| Started | Ended | Energy (eV) | E_slab (eV) | Adsorption energy (eV) | Its bonds (Å) | Closest contacts (Å) | Height (Å) | Face's largest move (Å) | Counts |
| --- | --- | --- | --- | --- | --- | --- | --- | --- | --- |
| whole | whole | −468.2935 | −441.3868 | −2.150 | C–O 1.27, C–O 1.27 | C–O 1.34, O–O 2.22 | 1.30 | 0.18 | yes |
| whole | whole | −468.2933 | −441.3868 | −2.149 | C–O 1.27, C–O 1.27 | C–O 1.34, O–O 2.22 | 1.32 | 0.18 | yes |
| whole | whole | −468.2869 | −441.3868 | −2.143 | C–O 1.27, C–O 1.27 | C–O 1.34, O–O 2.22 | 1.28 | 0.18 | yes |
| whole | whole | −468.2856 | −441.3868 | −2.142 | C–O 1.27, C–O 1.27 | C–O 1.34, O–O 2.22 | 1.33 | 0.19 | yes |
| whole | whole | −468.2855 | −441.3868 | −2.142 | C–O 1.27, C–O 1.27 | C–O 1.34, O–O 2.22 | 1.33 | 0.20 | yes |
| whole | whole | −468.0315 | −441.3868 | −1.888 | C–O 1.24, C–O 1.27 | C–O 1.35, O–Cd 2.15 | 1.53 | 0.38 | yes, though still falling |
| whole | whole | −467.4579 | −441.3868 | −1.314 | C–O 1.20, C–O 1.31 | C–O 1.40, O–Cd 2.10 | 1.66 | 0.41 | yes, though still falling |
| whole | whole | −466.8629 | −441.3868 | −0.719 | C–O 1.17, C–O 1.17 | C–O 2.50, O–Cd 2.84 | 1.96 | 0.04 | yes |
| whole | whole | −466.5504 | −441.3868 | −0.407 | C–O 1.16, C–O 1.16 | O–Cd 2.82, C–Cd 3.30 | 2.80 | 0.03 | yes |
| whole | whole | −466.5496 | −441.3868 | −0.406 | C–O 1.16, C–O 1.16 | O–Cd 2.86, C–Cd 3.32 | 2.81 | 0.04 | yes |
| whole | whole | −466.5488 | −441.3868 | −0.405 | C–O 1.16, C–O 1.16 | O–Cd 2.83, C–Cd 3.30 | 2.80 | 0.04 | yes |
| whole | whole | −466.5484 | −441.3868 | −0.405 | C–O 1.16, C–O 1.16 | O–Cd 2.79, C–Cd 3.33 | 2.81 | 0.02 | yes |
| whole | whole | −466.5190 | −441.3868 | −0.375 | C–O 1.16, C–O 1.16 | O–Cd 2.66, C–Cd 3.43 | 2.93 | 0.03 | yes |
| whole | whole | −466.4768 | −441.3868 | −0.333 | C–O 1.16, C–O 1.16 | O–Cd 2.70, C–Cd 3.35 | 3.27 | 0.03 | yes |

#### CO

| Started | Ended | Energy (eV) | E_slab (eV) | Adsorption energy (eV) | Its bonds (Å) | Closest contacts (Å) | Height (Å) | Face's largest move (Å) | Counts |
| --- | --- | --- | --- | --- | --- | --- | --- | --- | --- |
| whole | whole | −459.0188 | −441.3868 | −1.593 | O–C 1.20 | C–O 1.34, O–O 2.23 | 1.43 | 0.38 | yes |
| whole | whole | −459.0186 | −441.3868 | −1.592 | O–C 1.20 | C–O 1.34, O–O 2.23 | 1.43 | 0.38 | yes |
| whole | whole | −459.0166 | −441.3868 | −1.590 | O–C 1.20 | C–O 1.34, O–O 2.23 | 1.43 | 0.37 | yes |
| whole | whole | −459.0145 | −441.3868 | −1.588 | O–C 1.20 | C–O 1.34, O–O 2.23 | 1.42 | 0.36 | yes |
| whole | whole | −459.0128 | −441.3868 | −1.587 | O–C 1.20 | C–O 1.34, O–O 2.23 | 1.42 | 0.34 | yes |
| whole | whole | −457.9673 | −441.3868 | −0.541 | O–C 1.15 | C–O 1.93, O–O 2.51 | 2.08 | 0.21 | yes, though still falling |
| whole | whole | −457.9064 | −441.3868 | −0.480 | O–C 1.14 | C–O 2.11, O–O 2.74 | 2.02 | 0.16 | yes, though still falling |
| whole | whole | −457.9016 | −441.3868 | −0.475 | O–C 1.14 | C–O 2.00, O–O 2.62 | 1.87 | 0.18 | yes, though still falling |
| whole | whole | −457.8828 | −441.3868 | −0.456 | O–C 1.14 | C–O 2.23, O–O 2.80 | 2.02 | 0.10 | yes, though still falling |
| whole | whole | −457.8723 | −441.3868 | −0.446 | O–C 1.13 | C–O 2.65, O–O 3.10 | 2.17 | 0.05 | yes |
| whole | whole | −457.7999 | −441.3868 | −0.374 | O–C 1.13 | C–Cd 2.66, O–Cd 3.62 | 2.61 | 0.02 | yes |
| whole | whole | −457.7977 | −441.3868 | −0.371 | O–C 1.13 | C–Cd 2.64, O–Cd 3.61 | 2.62 | 0.02 | yes |
| whole | whole | −457.7792 | −441.3868 | −0.353 | O–C 1.12 | C–Cd 2.48, O–Cd 3.57 | 2.65 | 0.07 | yes |
| whole | whole | −457.7782 | −441.3868 | −0.352 | O–C 1.12 | C–Cd 2.49, O–Cd 3.61 | 2.71 | 0.06 | yes |

#### NH₃

| Started | Ended | Energy (eV) | E_slab (eV) | Adsorption energy (eV) | Its bonds (Å) | Closest contacts (Å) | Height (Å) | Face's largest move (Å) | Counts |
| --- | --- | --- | --- | --- | --- | --- | --- | --- | --- |
| whole | whole | −463.1770 | −441.3868 | −1.013 | N–H 1.01, N–H 1.01, N–H 1.06 | H–O 1.64, N–Cd 2.25 | 2.14 | 0.22 | yes |
| whole | whole | −463.1751 | −441.3868 | −1.012 | N–H 1.01, N–H 1.01, N–H 1.06 | H–O 1.68, N–Cd 2.25 | 2.16 | 0.22 | yes |
| whole | whole | −463.1726 | −441.3868 | −1.009 | N–H 1.01, N–H 1.01, N–H 1.06 | H–O 1.65, N–Cd 2.25 | 2.14 | 0.23 | yes |
| whole | whole | −463.1714 | −441.3868 | −1.008 | N–H 1.01, N–H 1.01, N–H 1.06 | H–O 1.66, N–Cd 2.25 | 2.14 | 0.23 | yes |
| whole | whole | −463.1705 | −441.3868 | −1.007 | N–H 1.01, N–H 1.01, N–H 1.06 | H–O 1.66, N–Cd 2.26 | 2.12 | 0.22 | yes |
| whole | whole | −463.1684 | −441.3868 | −1.005 | N–H 1.01, N–H 1.01, N–H 1.06 | H–O 1.65, N–Cd 2.26 | 2.07 | 0.23 | yes |
| whole | whole | −463.1680 | −441.3868 | −1.004 | N–H 1.01, N–H 1.01, N–H 1.06 | H–O 1.65, N–Cd 2.27 | 1.98 | 0.23 | yes |
| whole | whole | −463.1658 | −441.3868 | −1.002 | N–H 1.01, N–H 1.01, N–H 1.06 | H–O 1.65, N–Cd 2.27 | 2.01 | 0.22 | yes |
| whole | whole | −463.1481 | −441.3868 | −0.984 | N–H 1.01, N–H 1.01, N–H 1.03 | H–O 2.13, N–Cd 2.34 | 1.99 | 0.15 | yes |
| whole | whole | −463.1394 | −441.3868 | −0.976 | N–H 1.01, N–H 1.01, N–H 1.02 | N–Cd 2.33, H–O 2.48 | 2.15 | 0.12 | yes |
| whole | whole | −463.1358 | −441.3868 | −0.972 | N–H 1.01, N–H 1.01, N–H 1.02 | N–Cd 2.33, H–O 2.50 | 2.15 | 0.14 | yes |
| whole | whole | −463.1269 | −441.3868 | −0.963 | N–H 1.01, N–H 1.01, N–H 1.02 | N–Cd 2.33, H–O 2.64 | 2.22 | 0.11 | yes |
| whole | whole | −463.1221 | −441.3868 | −0.958 | N–H 1.01, N–H 1.01, N–H 1.02 | N–Cd 2.33, H–O 2.69 | 2.21 | 0.10 | yes |
| whole | whole | −463.0900 | −441.3868 | −0.926 | N–H 1.01, N–H 1.01, N–H 1.01 | N–Cd 2.31, H–Cd 2.75 | 2.48 | 0.10 | yes |

For the most strongly bound try, CO₂, E = −468.2935 − (−441.3868) − (−24.7570) = −2.150 eV. The whole search took 12 minutes on a machine with 60 CPU cores.

### The check in DFT

These lowest tries are run as they are in r²SCAN+rVV10, with a dipole correction, a 600 eV cutoff and a 3×2×1 mesh. Forces remain, since DFT relaxes nothing here and the held atoms never moved. For the clean slab VASP printed:

```
       N       E                     dE             d eps       ncg     rms          rms(c)
DAV:   1    -0.101727733617E+04   -0.10173E+04   -0.18372E+01  4784   0.227E+01    0.806E+00
DAV:   2    -0.101696423608E+04    0.31310E+00   -0.54041E+00  5000   0.339E+01    0.429E+00
DAV:   3    -0.101646430001E+04    0.49994E+00   -0.19647E+00  5120   0.138E+01    0.213E+00
DAV:   4    -0.101629557306E+04    0.16873E+00   -0.11845E+00  5304   0.920E+00    0.159E+00
DAV:   5    -0.101628958635E+04    0.59867E-02   -0.64278E-01  5200   0.378E+00    0.793E-01
DAV:   6    -0.101628992487E+04   -0.33852E-03   -0.14320E-01  5176   0.179E+00    0.451E-01
DAV:   7    -0.101628509506E+04    0.48298E-02   -0.15857E-02  5208   0.302E+00    0.779E-01
DAV:   8    -0.101629006648E+04   -0.49714E-02   -0.15621E-02  4936   0.281E+00    0.220E-01
DAV:   9    -0.101628946576E+04    0.60073E-03   -0.10562E-02  5000   0.551E-01    0.195E-01
DAV:  10    -0.101628637799E+04    0.30878E-02   -0.10131E-03  4192   0.417E-01    0.169E-01
DAV:  11    -0.101628455865E+04    0.18193E-02   -0.24946E-03  4464   0.332E-01    0.139E-01
DAV:  12    -0.101628392013E+04    0.63851E-03   -0.24799E-03  4312   0.182E-01    0.119E-01
DAV:  13    -0.101628377446E+04    0.14567E-03   -0.33498E-04  3200   0.110E-01    0.103E-01
DAV:  14    -0.101628185735E+04    0.19171E-02   -0.19147E-04  2424   0.561E-01    0.722E-02
DAV:  15    -0.101628161519E+04    0.24216E-03   -0.12790E-03  3632   0.235E-01    0.513E-02
DAV:  16    -0.101628157179E+04    0.43396E-04   -0.49380E-04  3016   0.113E-01
   1 F= -.10162816E+04 E0= -.10162810E+04  d E =-.111656E-02

  FREE ENERGIE OF THE ION-ELECTRON SYSTEM (eV)
  ---------------------------------------------------
  free  energy   TOTEN  =     -1016.28157179 eV

  energy  without entropy=    -1016.28045523  energy(sigma->0) =    -1016.28101351

 dipolmoment           0.000000      0.000000      0.474899 electrons x Angstroem
```

With CO₂:

```
       N       E                     dE             d eps       ncg     rms          rms(c)
DAV:   1    -0.104384011636E+04   -0.10438E+04   -0.19577E+01  4968   0.207E+01    0.678E+00
DAV:   2    -0.104351427218E+04    0.32584E+00   -0.17901E+00  4840   0.146E+01    0.268E+00
DAV:   3    -0.104349284020E+04    0.21432E-01   -0.29845E-01  5520   0.357E+00    0.102E+00
DAV:   4    -0.104349078044E+04    0.20598E-02   -0.46584E-02  5416   0.200E+00    0.308E-01
DAV:   5    -0.104349111681E+04   -0.33637E-03   -0.80185E-03  5216   0.533E-01    0.164E-01
DAV:   6    -0.104349118314E+04   -0.66326E-04   -0.12557E-03  4768   0.252E-01    0.564E-02
DAV:   7    -0.104349132524E+04   -0.14210E-03   -0.23205E-04  2920   0.197E-01    0.253E-02
DAV:   8    -0.104349143106E+04   -0.10582E-03   -0.81206E-05  2360   0.115E-01    0.101E-02
DAV:   9    -0.104349152594E+04   -0.94883E-04   -0.74213E-05  2400   0.622E-02    0.675E-03
DAV:  10    -0.104349160568E+04   -0.79737E-04   -0.41596E-05  2344   0.702E-02
   1 F= -.10434916E+04 E0= -.10434916E+04  d E =-.692255E-11

  FREE ENERGIE OF THE ION-ELECTRON SYSTEM (eV)
  ---------------------------------------------------
  free  energy   TOTEN  =     -1043.49160568 eV

  energy  without entropy=    -1043.49160568  energy(sigma->0) =    -1043.49160568

 dipolmoment           0.000000      0.000000      0.826464 electrons x Angstroem

 POSITION                                       TOTAL-FORCE (eV/Angst)
 -----------------------------------------------------------------------------------
      6.02492      5.59840     24.48156         0.022263     -0.024227      0.036772
      1.73489      3.20177      8.23774         0.000005      0.028385      0.203085
      1.73490      1.01497     10.33363        -0.000071      0.001581      0.041752
      0.00000      3.25329     11.18064        -0.000127      0.032300      0.051822
      0.00000      1.03750     13.32890         0.000062     -0.021420     -0.000570
      1.73489      3.28954     14.15493         0.000207      0.004600      0.015565
      1.73490      1.07881     16.25209         0.005246      0.000519     -0.016150
      1.73489      3.33293     18.53149         0.016396      0.071423      0.105363
      6.93901      1.09586     19.98000        -0.000660     -0.010209      0.164687
      1.70368      3.37362     21.90651        -0.000091     -0.029888      0.021222
      0.03948      1.10822     23.23041         0.016526     -0.020395     -0.022873
      1.73489      7.68770      8.23774        -0.000024      0.028329      0.202851
      1.73490      5.50090     10.33363         0.000146      0.001632      0.042402
      0.00000      7.73922     11.18064        -0.000127      0.032268      0.051774
      0.00000      5.52343     13.32890         0.000072     -0.021598      0.000904
      1.73489      7.77547     14.15493         0.000155      0.000732      0.015343
      1.73490      5.56474     16.25209        -0.011012     -0.000230      0.001478
      1.73489      7.81885     18.53149         0.023301     -0.051422      0.105404
      0.01490      5.58364     20.06536         0.026637     -0.024046      0.154171
      1.71353      7.80422     21.90955        -0.008051      0.008489      0.015838
      6.90198      5.59829     23.46671         0.074930      0.003122     -0.114143
      5.20468      3.20177      8.23774        -0.000002      0.028700      0.204641
      5.20469      1.01497     10.33363        -0.000058      0.001633      0.042008
      3.46979      3.25329     11.18064         0.000204      0.032975      0.051812
      3.46979      1.03750     13.32890        -0.000265     -0.021433     -0.001041
      5.20468      3.28954     14.15493        -0.000222      0.004501      0.016704
      5.20469      1.07881     16.25209        -0.008948      0.000604     -0.025103
      5.20469      3.33293     18.53149         0.016893      0.091076      0.044423
      3.45497      1.09438     20.00203         0.020023      0.002679      0.200363
      5.22990      3.37269     21.77631         0.027360     -0.044882      0.044277
      3.55672      1.10485     23.29850        -0.023266     -0.005006     -0.026674
      5.20468      7.68770      8.23774         0.000047      0.028506      0.205032
      5.20469      5.50090     10.33363        -0.000294      0.001616      0.042515
      3.46979      7.73922     11.18064         0.000180      0.031590      0.051849
      3.46979      5.52343     13.32890        -0.000209     -0.021547      0.003100
      5.20468      7.77547     14.15493        -0.000249      0.001135      0.016258
      5.20469      5.56474     16.25209         0.011948     -0.000508     -0.010915
      5.20469      7.81885     18.53149         0.015174     -0.072603      0.038081
      3.46179      5.58046     19.94912        -0.014742     -0.011373      0.147726
      5.23174      7.80360     21.77260         0.030804      0.028692      0.055465
      3.46677      5.58746     23.17770        -0.047382     -0.009056     -0.067527
      5.65397      4.46331     24.91311         0.025211     -0.168484     -0.006713
      5.64226      6.73400     24.90425         0.033882      0.167333     -0.000266
      1.73490      3.39227     10.21834        -0.000180      0.001425     -0.105659
      1.73489      1.12020     14.26521         0.001127     -0.007252      0.015642
      1.73490      7.87819     10.21834        -0.000196      0.001643     -0.105593
      1.73489      5.60612     14.26521        -0.003083     -0.006676      0.008601
      5.20469      3.39227     10.21834        -0.000021      0.001381     -0.105755
      5.20469      1.12020     14.26521        -0.001526     -0.007294      0.017550
      5.20469      7.87819     10.21834        -0.000007      0.001665     -0.105722
      5.20469      5.60612     14.26521         0.002916     -0.006808      0.011587
      0.00000      1.13548     11.37419         0.000050     -0.017394     -0.094492
      0.00000      3.37271     13.14262         0.000290     -0.009282     -0.057284
      0.00000      5.62141     11.37419        -0.000031     -0.017305     -0.094753
      0.00000      7.85864     13.14262         0.000369     -0.008856     -0.057104
      3.46979      1.13548     11.37419        -0.000047     -0.017462     -0.094142
      3.46979      3.37271     13.14262        -0.000400     -0.010419     -0.057357
      3.46979      5.62141     11.37419        -0.000022     -0.017242     -0.095367
      3.46979      7.85864     13.14262        -0.000465     -0.007816     -0.057045
      1.73489      1.09119     18.46079        -0.052742      0.004865     -0.049949
      0.01974      3.32295     20.11576         0.002230      0.010593     -0.118734
      1.81910      1.10186     21.84423        -0.010291     -0.000689     -0.057133
      6.90532      3.21201     23.43934        -0.043003      0.052386      0.041504
      1.73489      5.57711     18.46079        -0.120401      0.007718     -0.144418
      0.02120      7.83986     20.11355        -0.000212      0.008591     -0.108556
      1.78170      5.58714     21.73555        -0.010749      0.021323      0.011446
      6.91148      7.97452     23.43535        -0.037983     -0.029405      0.028069
      5.20468      1.09119     18.46079         0.045761      0.003616     -0.050697
      3.46891      3.32586     20.09699        -0.014067      0.008267     -0.134278
      5.22506      1.10210     21.76476        -0.033555     -0.003626     -0.066022
      3.57042      3.37404     23.39526        -0.035051     -0.005985      0.050530
      5.20468      5.57711     18.46079         0.135209      0.008128     -0.155614
      3.47074      7.83414     20.09970        -0.023311      0.009896     -0.142786
      5.15521      5.58620     21.65340         0.006633      0.013876     -0.018541
      3.58254      7.80302     23.40011        -0.056799      0.000570      0.043335
      0.00000      1.25382      8.18809        -0.000029     -0.012997     -0.075605
      0.00000      3.34131     16.35252        -0.011832     -0.020310      0.018675
      0.00000      5.73975      8.18809        -0.000056     -0.012924     -0.075556
      0.00000      7.82723     16.35252        -0.012270      0.016568      0.018742
      3.46979      1.25382      8.18809        -0.000093     -0.012935     -0.075634
      3.46979      3.34131     16.35252         0.010893     -0.011235      0.004008
      3.46979      5.73975      8.18809         0.000013     -0.012952     -0.075845
      3.46979      7.82723     16.35252         0.011056      0.008259      0.007242
 -----------------------------------------------------------------------------------
    total drift:                                0.002442     -0.066095     -0.154018
```

For CO₂ alone:

```
  FREE ENERGIE OF THE ION-ELECTRON SYSTEM (eV)
  ---------------------------------------------------
  free  energy   TOTEN  =       -25.19075556 eV

  energy  without entropy=      -25.19075556  energy(sigma->0) =      -25.19075556
```

So E = −1043.4916 − (−1016.2810) − (−25.1908) = −2.020 eV, against PET-MAD's −2.150. The largest force on the molecule's atoms is 0.17 eV/Å.

With H₂O, split:

```
       N       E                     dE             d eps       ncg     rms          rms(c)
DAV:   1    -0.103354958674E+04   -0.10335E+04   -0.19093E+01  4880   0.190E+01    0.681E+00
DAV:   2    -0.103321218827E+04    0.33740E+00   -0.17367E+00  4784   0.138E+01    0.281E+00
DAV:   3    -0.103318802679E+04    0.24161E-01   -0.34229E-01  5384   0.382E+00    0.103E+00
DAV:   4    -0.103318531648E+04    0.27103E-02   -0.53374E-02  5472   0.217E+00    0.325E-01
DAV:   5    -0.103318577429E+04   -0.45780E-03   -0.96565E-03  5248   0.575E-01    0.173E-01
DAV:   6    -0.103318585324E+04   -0.78955E-04   -0.14447E-03  4704   0.245E-01    0.606E-02
DAV:   7    -0.103318607318E+04   -0.21994E-03   -0.34125E-04  3128   0.197E-01    0.273E-02
DAV:   8    -0.103318621761E+04   -0.14443E-03   -0.84972E-05  2352   0.136E-01    0.129E-02
DAV:   9    -0.103318638819E+04   -0.17058E-03   -0.12454E-04  2488   0.542E-02    0.769E-03
DAV:  10    -0.103318647641E+04   -0.88219E-04   -0.43275E-05  2472   0.623E-02    0.574E-03
DAV:  11    -0.103318667960E+04   -0.20319E-03   -0.89425E-05  2440   0.588E-02    0.530E-03
DAV:  12    -0.103318673646E+04   -0.56855E-04   -0.47992E-05  2520   0.440E-02
   1 F= -.10331867E+04 E0= -.10331867E+04  d E =-.590856E-13

  FREE ENERGIE OF THE ION-ELECTRON SYSTEM (eV)
  ---------------------------------------------------
  free  energy   TOTEN  =     -1033.18673646 eV

  energy  without entropy=    -1033.18673646  energy(sigma->0) =    -1033.18673646

 dipolmoment           0.000000      0.000000      0.443188 electrons x Angstroem

 POSITION                                       TOTAL-FORCE (eV/Angst)
 -----------------------------------------------------------------------------------
      1.82317      7.38519     25.52014         0.014051     -0.115021      0.115344
      2.72209      1.03392     24.29885        -0.062627     -0.019833      0.114240
      1.73489      3.20177      8.23774        -0.000028      0.028906      0.208407
      1.73490      1.01497     10.33363        -0.000071      0.001575      0.042320
      0.00000      3.25329     11.18064         0.000101      0.032291      0.053305
      0.00000      1.03750     13.32890         0.000661     -0.021049      0.003870
      1.73489      3.28954     14.15493        -0.000127      0.000648      0.014169
      1.73490      1.07881     16.25209         0.011447      0.007180      0.000347
      1.73489      3.33293     18.53149        -0.004239     -0.054338     -0.072991
      6.92844      1.07104     19.96642         0.006544     -0.023476      0.187817
      1.73832      3.32049     21.70802         0.011982      0.004291      0.082154
      6.93446      1.21445     23.25489        -0.009925      0.015757      0.056803
      1.73489      7.68770      8.23774        -0.000067      0.029079      0.208346
      1.73490      5.50090     10.33363        -0.000073      0.001394      0.042144
      0.00000      7.73922     11.18064         0.000370      0.033199      0.053018
      0.00000      5.52343     13.32890         0.000600     -0.022074     -0.001015
      1.73489      7.77547     14.15493        -0.000087      0.005093      0.015985
      1.73490      5.56474     16.25209        -0.006160     -0.006963     -0.016021
      1.73489      7.81885     18.53149         0.012715      0.053505     -0.111246
      6.91656      5.59208     20.00099         0.007941      0.003526      0.201954
      1.73997      7.84743     21.75222         0.023029     -0.033065      0.076065
      0.01694      5.50220     23.26597        -0.022828     -0.000538      0.047873
      5.20468      3.20177      8.23774        -0.000054      0.028957      0.208827
      5.20469      1.01497     10.33363        -0.000002      0.001559      0.042492
      3.46979      3.25329     11.18064        -0.000003      0.032554      0.053126
      3.46979      1.03750     13.32890        -0.000732     -0.021057      0.002044
      5.20468      3.28954     14.15493         0.000536      0.000750      0.012416
      5.20469      1.07881     16.25209        -0.010436      0.000695     -0.010636
      5.20469      3.33293     18.53149         0.008154     -0.057080     -0.069071
      3.49063      1.06869     20.07721         0.007016     -0.016666      0.172569
      5.15033      3.28502     21.75536         0.019115      0.017513      0.088816
      3.30413      1.27010     23.56062         0.078869      0.048574     -0.042673
      5.20468      7.68770      8.23774        -0.000026      0.029140      0.208290
      5.20469      5.50090     10.33363        -0.000052      0.001413      0.042125
      3.46979      7.73922     11.18064        -0.000338      0.032823      0.052797
      3.46979      5.52343     13.32890        -0.000696     -0.022191     -0.000716
      5.20468      7.77547     14.15493         0.000096      0.005093      0.009136
      5.20469      5.56474     16.25209         0.004093     -0.000551     -0.027240
      5.20469      7.81885     18.53149         0.017407      0.063757      0.206023
      3.48032      5.60110     19.98596         0.010070      0.002144      0.211877
      5.18847      7.86537     22.09187        -0.007541     -0.036715      0.069795
      3.48204      5.48871     23.23782         0.026498      0.037114      0.018318
      1.83052      8.07776     24.85633         0.015565      0.076761     -0.071149
      1.73490      3.39227     10.21834         0.000026      0.001757     -0.106791
      1.73489      1.12020     14.26521         0.003212     -0.006171      0.007321
      1.73490      7.87819     10.21834        -0.000014      0.001578     -0.107012
      1.73489      5.60612     14.26521        -0.000892     -0.007690      0.015095
      5.20469      3.39227     10.21834        -0.000178      0.001775     -0.106777
      5.20469      1.12020     14.26521        -0.003102     -0.007732      0.009928
      5.20469      7.87819     10.21834        -0.000187      0.001551     -0.106743
      5.20469      5.60612     14.26521         0.000622     -0.006008      0.017741
      0.00000      1.13548     11.37419         0.000051     -0.017413     -0.096605
      0.00000      3.37271     13.14262        -0.000260     -0.007641     -0.057681
      0.00000      5.62141     11.37419        -0.000020     -0.017553     -0.095143
      0.00000      7.85864     13.14262        -0.002082     -0.010533     -0.056976
      3.46979      1.13548     11.37419        -0.000080     -0.017501     -0.096107
      3.46979      3.37271     13.14262         0.000143     -0.008598     -0.057668
      3.46979      5.62141     11.37419         0.000057     -0.017501     -0.095486
      3.46979      7.85864     13.14262         0.001988     -0.009484     -0.056944
      1.73489      1.09119     18.46079         0.093023     -0.023906      0.013914
      6.93179      3.33405     20.08640        -0.015811      0.015529     -0.133655
      1.69229      1.09544     21.75417         0.028102      0.021105     -0.090256
      6.93758      3.35666     23.32503        -0.014864     -0.017787     -0.034945
      1.73489      5.57711     18.46079         0.023710      0.016563     -0.011993
      0.01891      7.81306     20.09509        -0.020552      0.017001     -0.168558
      1.72182      5.58141     21.78204        -0.013434     -0.008289     -0.105249
      0.10789      7.84663     23.47319        -0.013071      0.008655     -0.038620
      5.20468      1.09119     18.46079        -0.097794     -0.016675     -0.031728
      3.47293      3.34148     20.08260         0.000600     -0.004865     -0.137920
      5.25605      1.07160     21.77719        -0.027928      0.060135     -0.092106
      3.44807      3.41090     23.30590        -0.004104     -0.061550     -0.011247
      5.20468      5.57711     18.46079        -0.041078      0.014731     -0.078537
      3.46370      7.81532     20.10269         0.009007      0.003411     -0.146365
      5.24154      5.59107     21.80916        -0.013619     -0.029775     -0.116583
      3.42381      7.67782     23.42836        -0.042130      0.044334     -0.021014
      0.00000      1.25382      8.18809         0.000052     -0.012929     -0.078363
      0.00000      3.34131     16.35252        -0.006587      0.010678     -0.005034
      0.00000      5.73975      8.18809        -0.000031     -0.012893     -0.078369
      0.00000      7.82723     16.35252         0.005253     -0.011606      0.007563
      3.46979      1.25382      8.18809        -0.000021     -0.012864     -0.078201
      3.46979      3.34131     16.35252         0.007369      0.016698     -0.007221
      3.46979      5.73975      8.18809        -0.000057     -0.012830     -0.078330
      3.46979      7.82723     16.35252        -0.006066     -0.020380      0.012609
 -----------------------------------------------------------------------------------
    total drift:                                0.001884     -0.075490     -0.116392
```

For H₂O alone:

```
  FREE ENERGIE OF THE ION-ELECTRON SYSTEM (eV)
  ---------------------------------------------------
  free  energy   TOTEN  =       -15.06444121 eV

  energy  without entropy=      -15.06444121  energy(sigma->0) =      -15.06444121
```

So E = −1033.1867 − (−1016.2810) − (−15.0644) = −1.841 eV, against PET-MAD's −1.898. The largest force on the molecule's atoms is 0.16 eV/Å.

With CO:

```
       N       E                     dE             d eps       ncg     rms          rms(c)
DAV:   1    -0.103458603445E+04   -0.10346E+04   -0.19241E+01  4904   0.215E+01    0.648E+00
DAV:   2    -0.103427455770E+04    0.31148E+00   -0.18395E+00  4792   0.148E+01    0.300E+00
DAV:   3    -0.103425095174E+04    0.23606E-01   -0.33079E-01  5336   0.373E+00    0.980E-01
DAV:   4    -0.103424962743E+04    0.13243E-02   -0.65848E-02  5464   0.221E+00    0.325E-01
DAV:   5    -0.103424977755E+04   -0.15012E-03   -0.10312E-02  5320   0.738E-01    0.182E-01
DAV:   6    -0.103424981737E+04   -0.39821E-04   -0.18094E-03  4720   0.338E-01    0.610E-02
DAV:   7    -0.103425004897E+04   -0.23161E-03   -0.43457E-04  3296   0.253E-01    0.344E-02
DAV:   8    -0.103425025013E+04   -0.20116E-03   -0.15852E-04  2560   0.128E-01    0.152E-02
DAV:   9    -0.103425043690E+04   -0.18677E-03   -0.10199E-04  2472   0.783E-02    0.830E-03
DAV:  10    -0.103425056020E+04   -0.12330E-03   -0.59086E-05  2432   0.761E-02    0.637E-03
DAV:  11    -0.103425072524E+04   -0.16504E-03   -0.10848E-04  2536   0.545E-02    0.564E-03
DAV:  12    -0.103425083656E+04   -0.11132E-03   -0.49652E-05  2496   0.521E-02    0.334E-03
DAV:  13    -0.103425091137E+04   -0.74806E-04   -0.43358E-05  2384   0.410E-02
   1 F= -.10342509E+04 E0= -.10342509E+04  d E =-.666521E-16

  FREE ENERGIE OF THE ION-ELECTRON SYSTEM (eV)
  ---------------------------------------------------
  free  energy   TOTEN  =     -1034.25091137 eV

  energy  without entropy=    -1034.25091137  energy(sigma->0) =    -1034.25091137

 dipolmoment           0.000000      0.000000      0.851828 electrons x Angstroem

 POSITION                                       TOTAL-FORCE (eV/Angst)
 -----------------------------------------------------------------------------------
      6.90810      0.59925     24.50046        -0.009271      0.313535      0.116692
      1.73489      3.20177      8.23774         0.000089      0.029065      0.207240
      1.73490      1.01497     10.33363         0.000235      0.001663      0.043501
      0.00000      3.25329     11.18064         0.000049      0.032600      0.053272
      0.00000      1.03750     13.32890         0.000032     -0.020226      0.003479
      1.73489      3.28954     14.15493         0.001651      0.001281      0.017068
      1.73490      1.07881     16.25209        -0.007973      0.005045      0.000396
      1.73489      3.33293     18.53149        -0.024861     -0.052271     -0.000270
      6.93526      1.08851     20.07493         0.008354     -0.009935      0.051240
      1.71636      3.31093     21.81404        -0.003332      0.034221     -0.035992
      6.93215      1.36751     23.40431         0.000492     -0.045131     -0.191836
      1.73489      7.68770      8.23774         0.000103      0.028959      0.206575
      1.73490      5.50090     10.33363         0.000140      0.001412      0.043657
      0.00000      7.73922     11.18064         0.000053      0.032780      0.052865
      0.00000      5.52343     13.32890         0.000026     -0.021982      0.001016
      1.73489      7.77547     14.15493         0.001008      0.004517      0.015154
      1.73490      5.56474     16.25209         0.004313     -0.004734     -0.012669
      1.73489      7.81885     18.53149        -0.042662      0.048169      0.073134
      6.93569      5.57598     20.00261         0.011743     -0.003813      0.078284
      1.68850      7.83976     21.86706        -0.019370     -0.048070     -0.037523
      6.93287      5.54998     23.22320        -0.002915      0.068914     -0.063747
      5.20468      3.20177      8.23774         0.000015      0.029061      0.207309
      5.20469      1.01497     10.33363        -0.000212      0.001642      0.043400
      3.46979      3.25329     11.18064         0.000069      0.032291      0.054865
      3.46979      1.03750     13.32890         0.000000     -0.019605      0.004547
      5.20468      3.28954     14.15493        -0.001429      0.001310      0.017312
      5.20469      1.07881     16.25209         0.007298      0.004980     -0.000321
      5.20469      3.33293     18.53149         0.015686     -0.051965     -0.002525
      3.46532      1.08640     19.98119         0.007629     -0.021148      0.087496
      5.20157      3.31136     21.80661         0.033260      0.029720     -0.023714
      3.46195      1.10036     23.26803         0.012422      0.010669     -0.054447
      5.20468      7.68770      8.23774         0.000012      0.028982      0.206640
      5.20469      5.50090     10.33363        -0.000136      0.001441      0.043678
      3.46979      7.73922     11.18064         0.000090      0.033155      0.053184
      3.46979      5.52343     13.32890        -0.000001     -0.022841      0.000843
      5.20468      7.77547     14.15493        -0.000733      0.004525      0.015108
      5.20469      5.56474     16.25209        -0.005156     -0.004664     -0.013457
      5.20469      7.81885     18.53149         0.031084      0.047605      0.066386
      3.46495      5.57905     20.00291         0.009188      0.006692      0.104867
      5.22195      7.84064     21.85561         0.044582     -0.053078     -0.038058
      3.46749      5.56846     23.27947        -0.008260     -0.016765     -0.082640
      6.88181      1.06166     25.60980         0.000440     -0.148005      0.001030
      1.73490      3.39227     10.21834        -0.000060      0.001882     -0.107159
      1.73489      1.12020     14.26521        -0.002331     -0.007598      0.006469
      1.73490      7.87819     10.21834         0.000023      0.001759     -0.106964
      1.73489      5.60612     14.26521         0.000682     -0.005830      0.012533
      5.20469      3.39227     10.21834         0.000021      0.001887     -0.107157
      5.20469      1.12020     14.26521         0.002291     -0.007614      0.006660
      5.20469      7.87819     10.21834        -0.000058      0.001750     -0.106959
      5.20469      5.60612     14.26521        -0.000707     -0.005828      0.012709
      0.00000      1.13548     11.37419         0.000077     -0.017325     -0.097322
      0.00000      3.37271     13.14262        -0.000001     -0.008537     -0.060297
      0.00000      5.62141     11.37419         0.000068     -0.017088     -0.096549
      0.00000      7.85864     13.14262         0.000044     -0.009443     -0.059001
      3.46979      1.13548     11.37419         0.000075     -0.017238     -0.097656
      3.46979      3.37271     13.14262        -0.000010     -0.007860     -0.060172
      3.46979      5.62141     11.37419         0.000043     -0.017221     -0.096420
      3.46979      7.85864     13.14262        -0.000026     -0.010128     -0.059127
      1.73489      1.09119     18.46079        -0.125826     -0.033800     -0.022720
      6.93937      3.33592     20.10149        -0.008742      0.003318     -0.075446
      1.76961      1.07747     21.74227        -0.020447      0.015959      0.044085
      6.92771      3.50000     23.40302        -0.001111     -0.142147      0.105294
      1.73489      5.57711     18.46079        -0.086829      0.024292     -0.058954
      6.93757      7.81220     20.13291        -0.001047      0.021776     -0.051350
      1.75747      5.58550     21.75957         0.026375     -0.001560     -0.006592
      6.92123      7.58162     23.62308         0.011943     -0.021666      0.070266
      5.20468      1.09119     18.46079         0.106896     -0.032107     -0.019058
      3.46788      3.33501     20.07643        -0.004330      0.002632     -0.051005
      5.15681      1.07857     21.73873         0.018406      0.016384      0.048919
      3.46324      3.33327     23.32152        -0.005287     -0.013197      0.081617
      5.20468      5.57711     18.46079         0.065619      0.022368     -0.059991
      3.46765      7.81492     20.08269        -0.001667      0.016273     -0.066112
      5.17288      5.58541     21.75405        -0.031909     -0.004792     -0.004196
      3.46168      7.82134     23.33264        -0.007127      0.014415      0.097580
      0.00000      1.25382      8.18809         0.000013     -0.012516     -0.078516
      0.00000      3.34131     16.35252        -0.000644      0.013884     -0.006145
      0.00000      5.73975      8.18809         0.000009     -0.012613     -0.078441
      0.00000      7.82723     16.35252        -0.000452     -0.015670      0.024573
      3.46979      1.25382      8.18809         0.000040     -0.012620     -0.078403
      3.46979      3.34131     16.35252         0.001139      0.008426     -0.023680
      3.46979      5.73975      8.18809         0.000043     -0.012620     -0.078235
      3.46979      7.82723     16.35252         0.001049     -0.009989     -0.010121
 -----------------------------------------------------------------------------------
    total drift:                               -0.002708     -0.085706     -0.137695
```

For CO alone:

```
  FREE ENERGIE OF THE ION-ELECTRON SYSTEM (eV)
  ---------------------------------------------------
  free  energy   TOTEN  =       -16.20059487 eV

  energy  without entropy=      -16.20059487  energy(sigma->0) =      -16.20059487
```

So E = −1034.2509 − (−1016.2810) − (−16.2006) = −1.769 eV, against PET-MAD's −1.593. The largest force on the molecule's atoms is 0.33 eV/Å.

### Result

| Molecule | PET-MAD (eV) | DFT at that geometry, where checked (eV) | Closest contacts (Å) |
| --- | --- | --- | --- |
| CO₂ | −2.15 | −2.02 | C–O 1.34, O–O 2.22 |
| H₂O, split | −1.90 | −1.84 | H–O 0.97, O–Cd 2.18 |
| CO | −1.59 | −1.77 | C–O 1.34, O–O 2.23 |
| NH₃ | −1.01 |  | H–O 1.64, N–Cd 2.25 |

DFT differs from PET-MAD by +0.13, +0.06 and −0.18 eV. The largest in size, 0.18 eV, is taken as PET-MAD's error bar for the molecules that were checked.

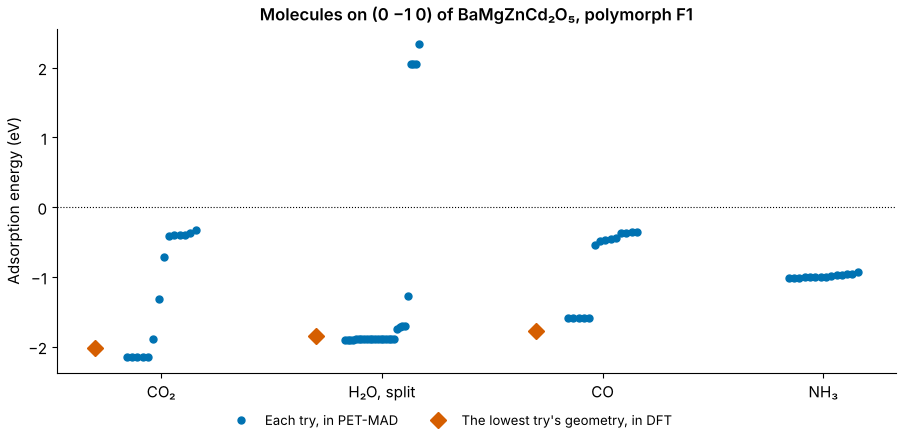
The adsorption energy at the end of each try that counts. Below zero the molecule is bound.

### Limits

These are static energies at 0 K for one molecule in each cell, with no zero-point energy or entropy. No barrier to splitting was calculated, and a search from random starts can miss the lowest site. Molecules with a spin, such as O₂, were left out, as PET-MAD has none.
